# Simulated properties of Ba3Sr2PbSe6O18, polymorph F1 (part 5 of 7)

The nominal charges in Ba3Sr2PbSe6O18 are Ba +2, Sr +2, Pb +2, Se +4 and O -2. A structure search gave the polymorphs and their orderings their names. “The learned potential” is the interatomic potential of that search. PET-MAD and PET-OMat are open learned potentials, and are named wherever they're used. Our DFT code, like VASP, is a plane-wave DFT code. These logs supplement a report on the compound, whose other calculations supply the inputs that aren't derived here.

F1-1, one ordering of polymorph F1, as relaxed in r²SCAN+rVV10 with no U, in fractional coordinates:
P1; a 8.670, b 10.691, c 11.109, α 107.1, β 92.4, γ 98.2
Ba 0.334 0.627 0.955
Ba 0.497 0.039 0.208
Ba 0.665 0.294 0.623
Ba 0.828 0.706 0.875
Ba 0.000 0.961 0.290
Ba 0.162 0.371 0.541
Sr 0.323 0.703 0.374
Sr 0.503 0.967 0.794
Sr 0.659 0.368 0.039
Sr 0.838 0.630 0.457
Pb 0.178 0.305 0.125
Pb 0.983 0.029 0.707
Se 0.009 0.609 0.151
Se 0.656 0.715 0.188
Se 0.179 0.947 0.974
Se 0.487 0.391 0.348
Se 0.341 0.276 0.818
Se 0.984 0.384 0.855
Se 0.509 0.615 0.639
Se 0.821 0.058 0.014
Se 0.674 0.942 0.483
Se 0.324 0.047 0.520
Se 0.840 0.284 0.310
Se 0.152 0.725 0.681
O 0.316 0.453 0.349
O 0.353 0.889 0.971
O 0.631 0.602 0.269
O 0.867 0.395 0.228
O 0.191 0.047 0.126
O 0.482 0.772 0.198
O 0.024 0.704 0.305
O 0.476 0.296 0.194
O 0.639 0.614 0.035
O 0.778 0.940 0.089
O 0.182 0.549 0.147
O 0.051 0.726 0.075
O 0.650 0.119 0.017
O 0.683 0.558 0.636
O 0.950 0.274 0.938
O 0.215 0.056 0.890
O 0.521 0.720 0.789
O 0.811 0.443 0.862
O 0.359 0.373 0.973
O 0.805 0.960 0.860
O 0.970 0.286 0.702
O 0.109 0.609 0.757
O 0.512 0.215 0.813
O 0.382 0.395 0.743
O 0.978 0.783 0.680
O 0.014 0.226 0.305
O 0.302 0.932 0.598
O 0.539 0.721 0.552
O 0.855 0.386 0.462
O 0.150 0.105 0.529
O 0.689 0.035 0.639
O 0.141 0.628 0.528
O 0.306 0.947 0.367
O 0.443 0.274 0.423
O 0.844 0.879 0.478
O 0.717 0.061 0.410
Ba has 9 O at 2.73–3.05 Å; Sr has 8 or 9 O at 2.58–3.05 Å; Pb has 7 O at 2.53–2.78 Å; Se has 3 O at 1.69–1.71 Å.
By those neighbours, the Ba polyhedra share corners and edges with one another and form sheets; the Sr polyhedra share corners and edges with one another and form sheets; no two Pb share an anion; no two Se share an anion. All the bonds between cations and anions together form a three-dimensional network.

F1-24, an ordering of polymorph F1, as relaxed in r²SCAN+rVV10 with no U, in fractional coordinates:
P1; a 8.680, b 10.696, c 11.106, α 107.2, β 92.5, γ 98.2
Ba 0.499 0.960 0.790
Ba 0.331 0.626 0.957
Ba 0.498 0.040 0.206
Ba 0.669 0.294 0.623
Ba 0.998 0.960 0.287
Ba 0.163 0.371 0.542
Sr 0.319 0.704 0.375
Sr 0.661 0.371 0.041
Sr 0.840 0.627 0.455
Sr 0.174 0.301 0.126
Pb 0.819 0.693 0.878
Pb 0.986 0.022 0.706
Se 0.008 0.610 0.151
Se 0.659 0.716 0.186
Se 0.170 0.948 0.978
Se 0.488 0.391 0.347
Se 0.344 0.278 0.817
Se 0.987 0.390 0.859
Se 0.513 0.612 0.644
Se 0.826 0.056 0.014
Se 0.676 0.942 0.480
Se 0.319 0.046 0.515
Se 0.842 0.285 0.309
Se 0.148 0.721 0.681
O 0.318 0.454 0.351
O 0.342 0.886 0.976
O 0.635 0.600 0.263
O 0.868 0.400 0.232
O 0.189 0.055 0.128
O 0.484 0.771 0.197
O 0.024 0.707 0.305
O 0.474 0.296 0.193
O 0.643 0.618 0.031
O 0.777 0.938 0.087
O 0.180 0.551 0.149
O 0.045 0.726 0.073
O 0.658 0.123 0.021
O 0.689 0.558 0.637
O 0.951 0.287 0.948
O 0.207 0.055 0.892
O 0.532 0.708 0.799
O 0.814 0.452 0.862
O 0.354 0.372 0.972
O 0.812 0.961 0.860
O 0.972 0.287 0.709
O 0.109 0.603 0.756
O 0.519 0.223 0.815
O 0.381 0.397 0.743
O 0.975 0.780 0.683
O 0.016 0.228 0.299
O 0.283 0.927 0.588
O 0.536 0.725 0.563
O 0.858 0.383 0.463
O 0.149 0.108 0.521
O 0.695 0.040 0.633
O 0.138 0.626 0.527
O 0.307 0.948 0.361
O 0.446 0.274 0.423
O 0.843 0.875 0.475
O 0.720 0.057 0.403
Ba has 9 O at 2.72–3.07 Å; Sr has 7 to 9 O at 2.58–2.96 Å; Pb has 7 or 8 O at 2.49–3.03 Å (uncounted ones from 3.05); Se has 3 O at 1.69–1.72 Å.
By those neighbours, the Ba polyhedra share corners and edges with one another and form a three-dimensional network; the Sr polyhedra share corners and edges with one another and form chains; the Pb polyhedra share edges with one another and form isolated groups; no two Se share an anion. All the bonds between cations and anions together form a three-dimensional network.

F1-209, an ordering of polymorph F1, as relaxed in r²SCAN+rVV10 with no U, in fractional coordinates:
P1; a 8.688, b 10.701, c 11.091, α 107.1, β 92.5, γ 98.1
Ba 0.502 0.962 0.786
Ba 0.333 0.626 0.957
Ba 0.497 0.037 0.209
Ba 0.829 0.704 0.874
Ba 0.996 0.958 0.291
Ba 0.169 0.292 0.123
Sr 0.657 0.369 0.039
Sr 0.833 0.633 0.462
Sr 0.673 0.298 0.621
Sr 0.995 0.037 0.706
Pb 0.318 0.691 0.376
Pb 0.151 0.364 0.541
Se 0.007 0.609 0.151
Se 0.657 0.714 0.189
Se 0.173 0.943 0.976
Se 0.495 0.391 0.354
Se 0.347 0.281 0.811
Se 0.985 0.381 0.843
Se 0.507 0.609 0.643
Se 0.822 0.058 0.016
Se 0.678 0.951 0.486
Se 0.317 0.056 0.521
Se 0.842 0.281 0.313
Se 0.149 0.720 0.679
O 0.321 0.449 0.360
O 0.346 0.886 0.972
O 0.632 0.600 0.269
O 0.875 0.387 0.224
O 0.186 0.041 0.129
O 0.484 0.772 0.196
O 0.016 0.702 0.306
O 0.482 0.296 0.200
O 0.642 0.614 0.037
O 0.777 0.941 0.090
O 0.183 0.554 0.151
O 0.045 0.726 0.076
O 0.653 0.122 0.018
O 0.679 0.547 0.636
O 0.959 0.260 0.914
O 0.206 0.057 0.896
O 0.524 0.708 0.796
O 0.810 0.436 0.854
O 0.365 0.375 0.966
O 0.816 0.962 0.862
O 0.968 0.289 0.687
O 0.106 0.608 0.759
O 0.522 0.227 0.802
O 0.374 0.399 0.735
O 0.981 0.785 0.682
O 0.016 0.225 0.317
O 0.270 0.948 0.604
O 0.547 0.725 0.565
O 0.852 0.385 0.463
O 0.147 0.122 0.526
O 0.702 0.055 0.637
O 0.132 0.621 0.525
O 0.302 0.955 0.369
O 0.464 0.273 0.429
O 0.844 0.883 0.481
O 0.720 0.062 0.404
Ba has 9 O at 2.71–3.07 Å; Sr has 8 or 9 O at 2.58–3.14 Å (uncounted ones from 3.21); Pb has 7 O at 2.53–2.87 Å; Se has 3 O at 1.69–1.72 Å.
By those neighbours, the Ba polyhedra share corners and edges with one another and form sheets; the Sr polyhedra share corners and edges with one another and form sheets; the Pb polyhedra share edges with one another and form isolated groups; no two Se share an anion. All the bonds between cations and anions together form a three-dimensional network.

S18, one ordering of polymorph F1, as relaxed in r²SCAN+rVV10 with no U, in fractional coordinates:
P-1; a 10.656, b 10.668, c 11.114, α 102.0, β 108.2, γ 117.2
Ba 2i 0.773 0.799 0.821
Ba 2i 0.270 0.960 0.481
Ba 2i 0.228 0.539 0.517
Sr 2i 0.274 0.625 0.150
Sr 2i 0.225 0.871 0.849
Pb 2i 0.723 0.714 0.181
Se 2i 0.949 0.534 0.234
Se 2i 0.046 0.790 0.088
Se 2i 0.457 0.708 0.916
Se 2i 0.547 0.967 0.765
Se 2i 0.959 0.876 0.580
Se 2i 0.545 0.628 0.418
O 2i 0.344 0.504 0.327
O 2i 0.943 0.758 0.439
O 2i 0.156 0.339 0.005
O 2i 0.575 0.400 0.990
O 2i 0.915 0.421 0.324
O 2i 0.573 0.084 0.912
O 2i 0.340 0.161 0.985
O 2i 0.920 0.412 0.087
O 2i 0.161 0.006 0.677
O 2i 0.583 0.082 0.677
O 2i 0.916 0.104 0.007
O 2i 0.569 0.753 0.559
O 2i 0.344 0.842 0.675
O 2i 0.446 0.593 0.776
O 2i 0.153 0.656 0.322
O 2i 0.579 0.734 0.322
O 2i 0.927 0.765 0.672
O 2i 0.064 0.917 0.225
Ba has 9 O at 2.74–3.09 Å; Sr has 7 or 9 O at 2.57–3.06 Å (uncounted ones from 3.11); Pb has 7 O at 2.53–2.88 Å; Se has 3 O at 1.69–1.72 Å.
By those neighbours, the Ba polyhedra share corners and edges with one another and form a three-dimensional network; the Sr polyhedra share corners and edges with one another and form isolated groups; the Pb polyhedra share edges with one another and form isolated groups; no two Se share an anion. All the bonds between cations and anions together form a three-dimensional network.

A calculation below may use another cell or other axes, or relax the structure again.

## Thermal expansion and heat capacity of polymorph F1

The phonons here are calculated in the learned interatomic potential that was used for the structure search.

A harmonic crystal doesn't expand. A real one does because its frequencies change with strain, so that straining it can lower the phonons' free energy at the cost of some elastic energy. Two routes are taken. The first expands to first order about the static structure, which gives every direction. The second finds the least of the free energy over several volumes, which also gives the bulk modulus against temperature, but it keeps the static shape of the cell at each volume. Neither includes the change of frequency that the phonons' own amplitudes bring.

Polymorph F1 is an ensemble of orderings. The values are for ordering F1-1 (P1, 60 atoms), ordering F1-24 (P1, 60 atoms), ordering F1-209 (P1, 60 atoms) and ordering S18 (P-1, 60 atoms), which stand for 42%, 29%, 22% and 7% of its weight at 300 K, each for itself and for any uncalculated orderings that are assigned to it. Its values are their averages with those weights, scaled to add up to one, at every temperature, and a spread is their weighted standard deviation. Each is a periodic ordering, so disorder within a crystal isn't included.

### Ordering F1-1

The ordering (P1, 60 atoms) was taken from DFT and relaxed again in the learned potential, since phonons need a structure at rest in the forces that are used. Its volume went from 16.171 to 16.064 Å³ per atom, a change of −0.7%, and the furthest that an atom moved within the cell was 0.019 Å. The conventional cell is then a = 8.659, b = 10.657 and c = 11.073 Å, with α = 107.0°, β = 92.4° and γ = 98.1°.

The force constants come from moving each of the 60 atoms of the primitive cell by ±0.02 Å along three axes, in a supercell of 2700 atoms whose shortest repeat is 36.5 Å. On a mesh of 8×6×6 wave vectors, which avoids Γ, the frequencies reach 25.46 THz and average 9.57 THz. The lowest is 0.15 THz, so none is imaginary.

The mesh's modes are spread as follows, per atom of the crystal. Each mode is divided among the elements by their shares of its kinetic energy.

| Frequency (THz) | All | O | Se | Sr | Ba | Pb |
| --- | --- | --- | --- | --- | --- | --- |
| 0.00 to 0.85 | 0.0112 | 0.0027 | 0.0031 | 0.0012 | 0.0024 | 0.0018 |
| 0.85 to 1.70 | 0.1292 | 0.0252 | 0.0224 | 0.0126 | 0.0193 | 0.0496 |
| 1.70 to 2.55 | 0.2500 | 0.0435 | 0.0566 | 0.0315 | 0.0864 | 0.0321 |
| 2.55 to 3.40 | 0.3291 | 0.0721 | 0.1106 | 0.0470 | 0.0904 | 0.0089 |
| 3.40 to 4.24 | 0.3020 | 0.0848 | 0.1170 | 0.0364 | 0.0605 | 0.0032 |
| 4.24 to 5.09 | 0.2735 | 0.1130 | 0.0831 | 0.0470 | 0.0279 | 0.0025 |
| 5.09 to 5.94 | 0.2326 | 0.1853 | 0.0232 | 0.0164 | 0.0069 | 0.0009 |
| 5.94 to 6.79 | 0.2080 | 0.1899 | 0.0091 | 0.0050 | 0.0037 | 0.0004 |
| 6.79 to 7.64 | 0.0645 | 0.0584 | 0.0025 | 0.0017 | 0.0015 | 0.0003 |
| 10.19 to 11.04 | 0.0600 | 0.0537 | 0.0060 | 0.0000 | 0.0001 | 0.0001 |
| 11.04 to 11.88 | 0.2074 | 0.1884 | 0.0185 | 0.0003 | 0.0002 | 0.0001 |
| 11.88 to 12.73 | 0.1321 | 0.1213 | 0.0103 | 0.0002 | 0.0002 | 0.0000 |
| 12.73 to 13.58 | 0.0259 | 0.0200 | 0.0059 | 0.0000 | 0.0000 | 0.0000 |
| 13.58 to 14.43 | 0.1557 | 0.1236 | 0.0315 | 0.0003 | 0.0002 | 0.0001 |
| 14.43 to 15.28 | 0.0190 | 0.0157 | 0.0031 | 0.0001 | 0.0001 | 0.0000 |
| 21.22 to 22.07 | 0.0334 | 0.0270 | 0.0065 | 0.0000 | 0.0000 | 0.0000 |
| 22.07 to 22.92 | 0.1931 | 0.1566 | 0.0364 | 0.0000 | 0.0000 | 0.0000 |
| 22.92 to 23.77 | 0.1300 | 0.1069 | 0.0230 | 0.0000 | 0.0000 | 0.0000 |
| 23.77 to 24.62 | 0.1260 | 0.1089 | 0.0171 | 0.0000 | 0.0000 | 0.0000 |
| 24.62 to 25.47 | 0.1175 | 0.1032 | 0.0142 | 0.0000 | 0.0000 | 0.0000 |

#### Heat capacity and entropy

With x = hν/kT, a mode adds k·x²eˣ/(eˣ − 1)² to the heat capacity, k[x/(eˣ − 1) − ln(1 − e⁻ˣ)] to the entropy, and hν/2 + kT ln(1 − e⁻ˣ) to the free energy. These are averaged over the mesh, and given per atom. The mean square frequency is 152.70 THz², which corresponds to a Debye temperature of (h/k)·√(5⟨ν²⟩/3) = 766 K.

| T (K) | Free energy (meV) | Energy (meV) | Entropy (k) | Cv (k) | Cv (J/(g K)) |
| --- | --- | --- | --- | --- | --- |
| 0 | 59.40 | 59.40 | 0.0000 | 0.0000 | 0.0000 |
| 30 | 59.31 | 59.64 | 0.1280 | 0.3053 | 0.0489 |
| 40 | 59.15 | 59.99 | 0.2435 | 0.5082 | 0.0814 |
| 50 | 58.88 | 60.51 | 0.3782 | 0.7034 | 0.1127 |
| 75 | 57.68 | 62.48 | 0.7427 | 1.0979 | 0.1760 |
| 100 | 55.69 | 65.16 | 1.0989 | 1.3773 | 0.2207 |
| 125 | 52.96 | 68.36 | 1.4299 | 1.5881 | 0.2545 |
| 150 | 49.55 | 71.97 | 1.7349 | 1.7576 | 0.2817 |
| 200 | 40.87 | 80.14 | 2.2787 | 2.0222 | 0.3241 |
| 250 | 30.01 | 89.31 | 2.7524 | 2.2220 | 0.3561 |
| 300 | 17.23 | 99.22 | 3.1716 | 2.3750 | 0.3807 |
| 350 | 2.74 | 109.72 | 3.5470 | 2.4924 | 0.3995 |
| 400 | −13.28 | 120.66 | 3.8859 | 2.5827 | 0.4140 |
| 450 | −30.70 | 131.95 | 4.1943 | 2.6527 | 0.4252 |
| 500 | −49.39 | 143.50 | 4.4768 | 2.7075 | 0.4340 |
| 600 | −90.18 | 167.20 | 4.9779 | 2.7858 | 0.4465 |
| 700 | −134.99 | 191.44 | 5.4114 | 2.8373 | 0.4548 |
| 800 | −183.29 | 216.05 | 5.7927 | 2.8727 | 0.4604 |
| 900 | −234.70 | 240.92 | 6.1326 | 2.8978 | 0.4645 |
| 1000 | −288.89 | 265.97 | 6.4389 | 2.9163 | 0.4674 |

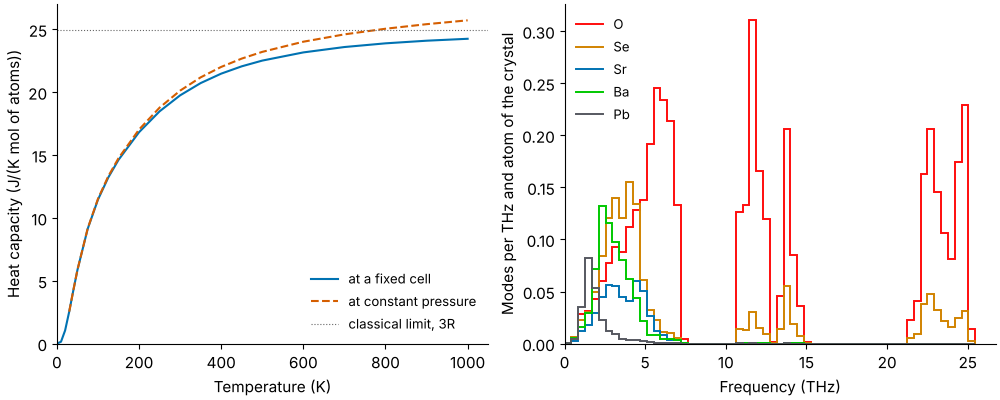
The lattice's heat capacity in ordering F1-1 (left), and the density of the phonons from which it comes, divided among the elements by their shares of each mode's kinetic energy (right).

#### Stiffness

The cell was strained by ±0.6% in each of the six Voigt directions, with shears as engineering strains, and its atoms were relaxed each time. x, y and z are the Cartesian axes in which the conventional cell's unit vectors are a = (1.000, 0.000, 0.000), b = (−0.142, 0.990, 0.000), c = (−0.041, −0.301, 0.953). Stresses are in GPa, and positive in tension.

| Strain | xx | yy | zz | yz | xz | xy | Energy (meV/atom) | Largest shift (Å) |
| --- | --- | --- | --- | --- | --- | --- | --- | --- |
| +xx | 0.407 | 0.240 | 0.273 | −0.016 | 0.006 | −0.035 | 0.124 | 0.067 |
| −xx | −0.435 | −0.246 | −0.290 | 0.013 | −0.004 | 0.032 | 0.130 | 0.095 |
| +yy | 0.235 | 0.660 | 0.196 | −0.032 | −0.036 | −0.069 | 0.201 | 0.015 |
| −yy | −0.250 | −0.700 | −0.202 | 0.038 | 0.039 | 0.072 | 0.208 | 0.027 |
| +zz | 0.274 | 0.197 | 0.626 | −0.090 | −0.030 | −0.006 | 0.190 | 0.029 |
| −zz | −0.291 | −0.201 | −0.641 | 0.097 | 0.031 | 0.002 | 0.192 | 0.044 |
| +yz | −0.019 | −0.032 | −0.092 | 0.160 | −0.009 | −0.023 | 0.049 | 0.027 |
| −yz | 0.011 | 0.037 | 0.094 | −0.156 | 0.011 | 0.020 | 0.047 | 0.046 |
| +xz | −0.001 | −0.040 | −0.034 | −0.011 | 0.248 | −0.021 | 0.075 | 0.020 |
| −xz | −0.009 | 0.036 | 0.026 | 0.009 | −0.245 | 0.020 | 0.074 | 0.023 |
| +xy | −0.036 | −0.073 | −0.007 | −0.023 | −0.020 | 0.190 | 0.058 | 0.007 |
| −xy | 0.032 | 0.070 | 0.003 | 0.021 | 0.020 | −0.191 | 0.058 | 0.007 |

Each column of the stiffness is the difference between two such stresses over 0.012. So C₁₁ = (0.407 − (−0.435))/0.012 = 70.1 GPa. Making the matrix symmetric and giving it the relaxed structure's symmetry changes no entry by more than 0.2 GPa.

| C (GPa) | xx | yy | zz | yz | xz | xy |
| --- | --- | --- | --- | --- | --- | --- |
| xx | 70.1 | 40.4 | 47.0 | −2.5 | 0.7 | −5.6 |
| yy | 40.4 | 113.3 | 33.1 | −5.7 | −6.3 | −11.8 |
| zz | 47.0 | 33.1 | 105.6 | −15.6 | −5.0 | −0.8 |
| yz | −2.5 | −5.7 | −15.6 | 26.3 | −1.7 | −3.6 |
| xz | 0.7 | −6.3 | −5.0 | −1.7 | 41.1 | −3.4 |
| xy | −5.6 | −11.8 | −0.8 | −3.6 | −3.4 | 31.7 |

Its least eigenvalue is 19.4 GPa, so it resists every strain. Its inverse is the compliance S, and one over the sum of S's upper left nine entries is the static bulk modulus under even pressure, 53.6 GPa.

#### Grüneisen parameters

The force constants were calculated again in each of the twelve strained cells. A mode with eigenvector e and angular frequency ω then has γᵢ = −⟨e|∂D/∂εᵢ|e⟩/(2ω²) = −∂ln ω/∂εᵢ, where D is the dynamical matrix, and its volume parameter is the mean of γ along x, y and z. The optical modes at Γ are these. Modes within 0.005 THz share their mean. No separate long-range electric term is added to the phonons, so the splitting of longitudinal from transverse optical modes is missing at Γ and rough near it.

| Mode | THz | Mostly | γ xx | γ yy | γ zz | γ volume |
| --- | --- | --- | --- | --- | --- | --- |
| 4 | 0.54 | O 56% | −51.20 | −19.59 | −18.17 | −29.65 |
| 5 | 1.19 | Pb 41% | 1.33 | 3.29 | 5.56 | 3.39 |
| 6 | 1.35 | Pb 36% | −11.17 | 0.10 | 1.42 | −3.21 |
| 7 | 1.47 | Pb 79% | 1.17 | 3.62 | 3.16 | 2.65 |
| 8 | 1.67 | Pb 60% | 1.56 | 3.27 | 3.31 | 2.71 |
| 9 | 1.67 | Pb 66% | 1.56 | 3.27 | 3.31 | 2.71 |
| 10 | 1.80 | Pb 36% | 2.94 | 1.20 | 1.38 | 1.84 |
| 11 | 1.90 | Ba 43% | 1.20 | 0.53 | 0.71 | 0.81 |
| 12 | 1.95 | Pb 48% | 2.62 | 2.06 | 1.38 | 2.02 |
| 13 | 1.98 | O 24% | 3.67 | 1.07 | 3.63 | 2.79 |
| 14 | 2.07 | Ba 50% | 1.77 | 1.28 | 1.78 | 1.61 |
| 15 | 2.15 | Se 26% | 2.41 | 1.60 | 1.98 | 2.00 |
| 16 | 2.18 | O 24% | −0.06 | 1.06 | 1.09 | 0.70 |
| 17 | 2.24 | Ba 39% | 0.36 | 1.06 | 0.87 | 0.76 |
| 18 | 2.24 | Ba 48% | 0.32 | 1.55 | 1.37 | 1.08 |
| 19 | 2.27 | Ba 39% | 1.62 | 0.24 | 0.26 | 0.71 |
| 20 | 2.31 | Ba 58% | 1.74 | 2.00 | 1.01 | 1.58 |
| 21 | 2.38 | Ba 49% | 0.64 | 0.76 | 0.58 | 0.66 |
| 22 | 2.43 | Ba 34% | 1.10 | 1.23 | 1.22 | 1.18 |
| 23 | 2.49 | Ba 40% | 1.51 | 1.39 | 1.94 | 1.61 |
| 24 | 2.53 | Se 39% | 1.25 | 1.33 | 1.02 | 1.20 |
| 25 | 2.54 | Sr 37% | 1.23 | 0.98 | 1.88 | 1.36 |
| 26 | 2.60 | Se 30% | 1.39 | 0.87 | 0.17 | 0.81 |
| 27 | 2.65 | Se 32% | 1.75 | 0.87 | 1.74 | 1.45 |
| 28 | 2.67 | Ba 30% | 1.44 | 0.51 | 1.05 | 1.00 |
| 29 | 2.74 | Ba 40% | 0.94 | 0.95 | 1.58 | 1.16 |
| 30 | 2.82 | Ba 40% | 0.95 | 1.37 | 1.76 | 1.36 |
| 31 | 2.86 | Se 41% | 1.40 | 1.32 | 1.63 | 1.45 |
| 32 | 2.91 | Ba 42% | 1.23 | 0.97 | 1.39 | 1.20 |
| 33 | 2.94 | Se 48% | 1.48 | 1.73 | 1.13 | 1.45 |
| 34 | 2.98 | Se 38% | 1.82 | 1.33 | 0.59 | 1.25 |
| 35 | 3.07 | O 37% | 3.45 | 2.57 | 2.75 | 2.92 |
| 36 | 3.12 | Sr 31% | 1.48 | 0.71 | 1.89 | 1.36 |
| 37 | 3.14 | Se 37% | 2.93 | 1.33 | 2.04 | 2.10 |
| 38 | 3.16 | Se 35% | 2.39 | 0.98 | 2.01 | 1.79 |
| 39 | 3.20 | Se 38% | 1.82 | 1.60 | 1.48 | 1.63 |
| 40 | 3.34 | O 31% | 3.06 | 2.01 | 1.79 | 2.29 |
| 41 | 3.37 | Sr 29% | 2.68 | 2.37 | 1.74 | 2.26 |
| 42 | 3.39 | Ba 46% | 1.55 | 2.69 | 1.46 | 1.90 |
| 43 | 3.42 | Se 37% | 1.97 | 1.65 | 2.34 | 1.99 |
| 44 | 3.44 | Se 32% | 0.68 | 2.32 | 1.61 | 1.54 |
| 45 | 3.47 | Se 46% | 1.62 | 2.35 | 1.42 | 1.80 |
| 46 | 3.49 | Se 37% | 1.68 | 1.90 | 1.66 | 1.75 |
| 47 | 3.50 | Ba 36% | 1.71 | 2.58 | 2.16 | 2.15 |
| 48 | 3.55 | Ba 36% | 1.81 | 3.18 | 1.59 | 2.19 |
| 49 | 3.64 | Se 40% | 1.26 | 3.89 | 1.31 | 2.15 |
| 50 | 3.69 | Ba 30% | 2.13 | 1.85 | 1.72 | 1.90 |
| 51 | 3.72 | Se 31% | 1.27 | 2.05 | 1.71 | 1.68 |
| 52 | 3.78 | Se 42% | 1.95 | 2.58 | 1.61 | 2.05 |
| 53 | 3.86 | Se 40% | 2.28 | 2.40 | 2.47 | 2.38 |
| 54 | 3.93 | Se 38% | 2.07 | 1.31 | 1.97 | 1.79 |
| 55 | 4.03 | Se 38% | 2.17 | 2.02 | 1.97 | 2.05 |
| 56 | 4.05 | Se 34% | 1.81 | 2.05 | 1.93 | 1.93 |
| 57 | 4.06 | Se 53% | 1.81 | 2.05 | 1.93 | 1.93 |
| 58 | 4.10 | Se 43% | 2.17 | 2.37 | 2.12 | 2.22 |
| 59 | 4.13 | Se 45% | 1.66 | 1.61 | 1.84 | 1.70 |
| 60 | 4.21 | Se 52% | 1.35 | 1.71 | 1.64 | 1.57 |
| 61 | 4.21 | Se 55% | 1.35 | 1.71 | 1.64 | 1.57 |
| 62 | 4.23 | O 57% | 2.47 | 2.86 | 2.72 | 2.68 |
| 63 | 4.32 | Se 42% | 2.36 | 1.67 | 2.50 | 2.18 |
| 64 | 4.33 | Se 49% | 1.35 | 2.63 | 1.73 | 1.90 |
| 65 | 4.36 | Se 40% | 1.59 | 1.52 | 1.72 | 1.61 |
| 66 | 4.39 | Sr 36% | 2.35 | 1.76 | 2.11 | 2.07 |
| 67 | 4.40 | Se 39% | 1.19 | 1.12 | 1.47 | 1.26 |
| 68 | 4.48 | Se 37% | 1.72 | 1.07 | 2.13 | 1.64 |
| 69 | 4.53 | Se 35% | 1.54 | 1.79 | 1.51 | 1.61 |
| 70 | 4.59 | Se 33% | 1.96 | 1.49 | 2.07 | 1.84 |
| 71 | 4.61 | Sr 34% | 1.62 | 1.08 | 2.25 | 1.65 |
| 72 | 4.63 | Se 55% | 1.01 | 2.38 | 0.99 | 1.46 |
| 73 | 4.68 | O 61% | 1.25 | 2.38 | 2.19 | 1.94 |
| 74 | 4.78 | O 49% | 1.25 | 2.49 | 2.19 | 1.98 |
| 75 | 4.88 | O 53% | 1.78 | 1.96 | 1.82 | 1.85 |
| 76 | 4.92 | O 74% | 1.05 | 2.84 | 2.00 | 1.96 |
| 77 | 4.99 | O 46% | 2.17 | 2.86 | 1.91 | 2.32 |
| 78 | 5.05 | O 65% | 0.86 | 2.14 | 1.77 | 1.59 |
| 79 | 5.14 | O 51% | 1.53 | 2.43 | 1.75 | 1.90 |
| 80 | 5.25 | O 75% | 1.49 | 3.00 | 1.70 | 2.06 |
| 81 | 5.35 | O 84% | 2.22 | 2.50 | 2.41 | 2.38 |
| 82 | 5.37 | O 83% | 1.70 | 2.25 | 1.73 | 1.89 |
| 83 | 5.42 | O 83% | 2.44 | 1.97 | 2.30 | 2.23 |
| 84 | 5.50 | O 84% | 2.38 | 2.02 | 2.27 | 2.22 |
| 85 | 5.58 | O 82% | 1.85 | 2.52 | 1.66 | 2.01 |
| 86 | 5.63 | O 81% | 1.86 | 1.63 | 2.56 | 2.02 |
| 87 | 5.67 | O 90% | 2.28 | 1.81 | 2.51 | 2.20 |
| 88 | 5.71 | O 81% | 2.58 | 1.96 | 2.42 | 2.32 |
| 89 | 5.77 | O 84% | 1.94 | 1.72 | 2.19 | 1.95 |
| 90 | 5.79 | O 85% | 1.99 | 1.84 | 2.29 | 2.04 |
| 91 | 5.81 | O 86% | 0.83 | 1.56 | 1.86 | 1.42 |
| 92 | 5.87 | O 90% | 2.12 | 1.83 | 1.80 | 1.92 |
| 93 | 5.89 | O 92% | 1.46 | 1.42 | 2.35 | 1.74 |
| 94 | 5.97 | O 92% | 1.78 | 1.72 | 1.39 | 1.63 |
| 95 | 6.07 | O 91% | 1.33 | 1.34 | 2.12 | 1.60 |
| 96 | 6.23 | O 88% | 1.83 | 2.08 | 1.98 | 1.96 |
| 97 | 6.26 | O 93% | 1.29 | 1.96 | 1.78 | 1.68 |
| 98 | 6.34 | O 94% | 0.77 | 2.14 | 1.63 | 1.52 |
| 99 | 6.35 | O 94% | 2.25 | 1.59 | 1.38 | 1.74 |
| 100 | 6.48 | O 92% | 1.54 | 1.27 | 1.83 | 1.54 |
| 101 | 6.50 | O 90% | 1.58 | 1.05 | 1.22 | 1.29 |
| 102 | 6.51 | O 93% | 1.51 | 1.23 | 1.38 | 1.37 |
| 103 | 6.63 | O 92% | 2.29 | 1.73 | 1.37 | 1.80 |
| 104 | 6.72 | O 93% | 1.14 | 1.23 | 0.80 | 1.06 |
| 105 | 6.79 | O 94% | 1.61 | 1.11 | 1.23 | 1.32 |
| 106 | 6.87 | O 94% | 1.31 | 1.30 | 1.63 | 1.41 |
| 107 | 6.88 | O 94% | 1.17 | 1.27 | 1.27 | 1.24 |
| 108 | 6.89 | O 93% | 0.97 | 1.63 | 1.57 | 1.39 |
| 109 | 10.75 | O 90% | 0.38 | 0.64 | 0.54 | 0.52 |
| 110 | 10.89 | O 89% | 0.21 | 0.57 | 0.58 | 0.45 |
| 111 | 10.98 | O 89% | 0.48 | 0.66 | 0.54 | 0.56 |
| 112 | 11.01 | O 89% | 0.22 | 0.61 | 0.58 | 0.47 |
| 113 | 11.23 | O 90% | 0.56 | 0.76 | 0.63 | 0.65 |
| 114 | 11.31 | O 91% | 0.48 | 0.69 | 0.65 | 0.61 |
| 115 | 11.35 | O 91% | 0.58 | 0.74 | 0.66 | 0.66 |
| 116 | 11.47 | O 91% | 0.49 | 0.78 | 0.76 | 0.68 |
| 117 | 11.54 | O 92% | 0.49 | 0.65 | 0.65 | 0.60 |
| 118 | 11.57 | O 90% | 0.46 | 0.61 | 0.54 | 0.54 |
| 119 | 11.60 | O 90% | 0.61 | 0.66 | 0.61 | 0.63 |
| 120 | 11.67 | O 91% | 0.33 | 0.71 | 0.50 | 0.51 |
| 121 | 11.76 | O 91% | 0.54 | 0.61 | 0.63 | 0.59 |
| 122 | 11.77 | O 91% | 0.47 | 0.62 | 0.59 | 0.56 |
| 123 | 11.82 | O 91% | 0.49 | 0.58 | 0.57 | 0.55 |
| 124 | 11.87 | O 91% | 0.37 | 0.59 | 0.55 | 0.50 |
| 125 | 11.92 | O 91% | 0.38 | 0.53 | 0.63 | 0.51 |
| 126 | 11.96 | O 90% | 0.52 | 0.59 | 0.54 | 0.55 |
| 127 | 12.11 | O 92% | 0.56 | 0.60 | 0.56 | 0.57 |
| 128 | 12.14 | O 92% | 0.52 | 0.56 | 0.54 | 0.54 |
| 129 | 12.16 | O 90% | 0.42 | 0.54 | 0.53 | 0.49 |
| 130 | 12.39 | O 93% | 0.47 | 0.67 | 0.63 | 0.59 |
| 131 | 12.41 | O 93% | 0.51 | 0.66 | 0.59 | 0.58 |
| 132 | 12.49 | O 91% | 0.58 | 0.63 | 0.65 | 0.62 |
| 133 | 13.30 | O 74% | 0.28 | 0.33 | 0.34 | 0.32 |
| 134 | 13.59 | O 78% | 0.30 | 0.39 | 0.40 | 0.36 |
| 135 | 13.65 | O 78% | 0.16 | 0.42 | 0.51 | 0.37 |
| 136 | 13.66 | O 79% | 0.31 | 0.40 | 0.35 | 0.35 |
| 137 | 13.71 | O 78% | 0.21 | 0.36 | 0.50 | 0.36 |
| 138 | 13.75 | O 78% | 0.26 | 0.45 | 0.49 | 0.40 |
| 139 | 13.80 | O 79% | 0.33 | 0.39 | 0.38 | 0.37 |
| 140 | 13.90 | O 80% | 0.23 | 0.45 | 0.48 | 0.38 |
| 141 | 14.01 | O 80% | 0.38 | 0.34 | 0.39 | 0.37 |
| 142 | 14.10 | O 80% | 0.41 | 0.31 | 0.39 | 0.37 |
| 143 | 14.15 | O 81% | 0.37 | 0.32 | 0.45 | 0.38 |
| 144 | 14.56 | O 84% | 0.38 | 0.45 | 0.54 | 0.46 |
| 145 | 21.55 | O 80% | 0.47 | 0.33 | 0.52 | 0.44 |
| 146 | 21.70 | O 81% | 0.33 | 0.33 | 0.47 | 0.38 |
| 147 | 22.06 | O 81% | 0.25 | 0.35 | 0.30 | 0.30 |
| 148 | 22.24 | O 81% | 0.38 | 0.36 | 0.37 | 0.37 |
| 149 | 22.29 | O 80% | 0.35 | 0.27 | 0.33 | 0.32 |
| 150 | 22.31 | O 81% | 0.21 | 0.24 | 0.25 | 0.23 |
| 151 | 22.39 | O 81% | 0.46 | 0.26 | 0.50 | 0.41 |
| 152 | 22.52 | O 81% | 0.33 | 0.22 | 0.32 | 0.29 |
| 153 | 22.55 | O 81% | 0.37 | 0.26 | 0.38 | 0.34 |
| 154 | 22.64 | O 81% | 0.23 | 0.21 | 0.31 | 0.25 |
| 155 | 22.67 | O 81% | 0.16 | 0.24 | 0.19 | 0.20 |
| 156 | 22.74 | O 81% | 0.38 | 0.29 | 0.36 | 0.34 |
| 157 | 22.79 | O 82% | 0.28 | 0.31 | 0.29 | 0.30 |
| 158 | 22.86 | O 82% | 0.30 | 0.33 | 0.35 | 0.33 |
| 159 | 22.93 | O 82% | 0.29 | 0.26 | 0.30 | 0.28 |
| 160 | 23.00 | O 82% | 0.26 | 0.23 | 0.31 | 0.27 |
| 161 | 23.17 | O 82% | 0.30 | 0.32 | 0.35 | 0.32 |
| 162 | 23.29 | O 82% | 0.36 | 0.25 | 0.40 | 0.33 |
| 163 | 23.33 | O 82% | 0.38 | 0.31 | 0.35 | 0.35 |
| 164 | 23.44 | O 82% | 0.46 | 0.22 | 0.41 | 0.36 |
| 165 | 23.48 | O 82% | 0.28 | 0.23 | 0.31 | 0.27 |
| 166 | 23.71 | O 84% | 0.24 | 0.22 | 0.25 | 0.24 |
| 167 | 23.86 | O 84% | 0.28 | 0.30 | 0.22 | 0.26 |
| 168 | 24.07 | O 84% | 0.36 | 0.23 | 0.36 | 0.32 |
| 169 | 24.26 | O 89% | 0.31 | 0.30 | 0.34 | 0.32 |
| 170 | 24.44 | O 88% | 0.25 | 0.32 | 0.27 | 0.28 |
| 171 | 24.46 | O 88% | 0.24 | 0.34 | 0.26 | 0.28 |
| 172 | 24.54 | O 88% | 0.27 | 0.32 | 0.33 | 0.31 |
| 173 | 24.55 | O 86% | 0.33 | 0.26 | 0.38 | 0.32 |
| 174 | 24.59 | O 87% | 0.27 | 0.28 | 0.31 | 0.29 |
| 175 | 24.65 | O 89% | 0.25 | 0.36 | 0.21 | 0.27 |
| 176 | 24.70 | O 88% | 0.22 | 0.33 | 0.26 | 0.27 |
| 177 | 24.82 | O 89% | 0.22 | 0.36 | 0.29 | 0.29 |
| 178 | 24.84 | O 88% | 0.18 | 0.33 | 0.28 | 0.26 |
| 179 | 24.95 | O 89% | 0.22 | 0.39 | 0.29 | 0.30 |
| 180 | 24.98 | O 87% | 0.13 | 0.37 | 0.16 | 0.22 |

Over the whole mesh, with the branches numbered by frequency at each wave vector:

| Branch | Range (THz) | Mean γ | Its standard deviation | Heat capacity at 300 K (k) | Mostly |
| --- | --- | --- | --- | --- | --- |
| 1 | 0.15 to 1.16 | −1.12 | 3.01 | 0.998 | O 29% |
| 2 | 0.28 to 1.25 | 0.21 | 2.66 | 0.998 | Pb 31% |
| 3 | 0.51 to 1.32 | −0.98 | 3.46 | 0.997 | Pb 29% |
| 4 | 0.65 to 1.42 | 0.56 | 3.32 | 0.997 | Pb 40% |
| 5 | 1.17 to 1.52 | 1.20 | 1.22 | 0.996 | Pb 39% |
| 6 | 1.36 to 1.57 | 1.38 | 1.39 | 0.995 | Pb 44% |
| 7 | 1.43 to 1.68 | 1.08 | 0.99 | 0.995 | Pb 45% |
| 8 | 1.48 to 1.73 | 1.58 | 0.79 | 0.994 | Pb 43% |
| 9 | 1.60 to 1.80 | 1.33 | 0.80 | 0.994 | Pb 38% |
| 10 | 1.66 to 1.86 | 1.38 | 0.66 | 0.993 | Pb 31% |
| 11 | 1.78 to 1.94 | 1.50 | 0.48 | 0.993 | Ba 26% |
| 12 | 1.87 to 2.00 | 1.46 | 0.61 | 0.992 | Ba 29% |
| 13 | 1.93 to 2.08 | 1.62 | 0.39 | 0.992 | Ba 33% |
| 14 | 1.97 to 2.13 | 1.47 | 0.40 | 0.991 | Ba 34% |
| 15 | 2.00 to 2.17 | 1.49 | 0.36 | 0.991 | Ba 39% |
| 16 | 2.10 to 2.23 | 1.45 | 0.33 | 0.990 | Ba 40% |
| 17 | 2.15 to 2.28 | 1.47 | 0.30 | 0.990 | Ba 42% |
| 18 | 2.18 to 2.33 | 1.40 | 0.29 | 0.989 | Ba 43% |
| 19 | 2.25 to 2.36 | 1.34 | 0.35 | 0.989 | Ba 41% |
| 20 | 2.30 to 2.42 | 1.25 | 0.32 | 0.988 | Ba 38% |
| 21 | 2.35 to 2.47 | 1.17 | 0.28 | 0.988 | Ba 37% |
| 22 | 2.40 to 2.52 | 1.24 | 0.28 | 0.987 | Ba 34% |
| 23 | 2.43 to 2.56 | 1.27 | 0.27 | 0.987 | Ba 35% |
| 24 | 2.49 to 2.65 | 1.29 | 0.22 | 0.986 | Ba 34% |
| 25 | 2.53 to 2.68 | 1.34 | 0.20 | 0.986 | Ba 33% |
| 26 | 2.58 to 2.71 | 1.32 | 0.24 | 0.985 | Ba 32% |
| 27 | 2.63 to 2.75 | 1.33 | 0.23 | 0.985 | Ba 32% |
| 28 | 2.65 to 2.79 | 1.32 | 0.23 | 0.984 | Ba 33% |
| 29 | 2.69 to 2.83 | 1.27 | 0.23 | 0.984 | Se 32% |
| 30 | 2.72 to 2.85 | 1.34 | 0.22 | 0.983 | Se 32% |
| 31 | 2.76 to 2.90 | 1.38 | 0.21 | 0.983 | Se 34% |
| 32 | 2.82 to 2.95 | 1.39 | 0.24 | 0.982 | Se 33% |
| 33 | 2.87 to 3.00 | 1.46 | 0.23 | 0.982 | Se 34% |
| 34 | 2.93 to 3.04 | 1.52 | 0.26 | 0.981 | Se 34% |
| 35 | 2.97 to 3.09 | 1.52 | 0.26 | 0.980 | Se 36% |
| 36 | 3.01 to 3.15 | 1.64 | 0.28 | 0.980 | Se 36% |
| 37 | 3.05 to 3.19 | 1.63 | 0.28 | 0.979 | Se 36% |
| 38 | 3.11 to 3.23 | 1.67 | 0.25 | 0.979 | Se 36% |
| 39 | 3.15 to 3.28 | 1.75 | 0.26 | 0.978 | Se 36% |
| 40 | 3.18 to 3.34 | 1.81 | 0.25 | 0.978 | Se 35% |
| 41 | 3.21 to 3.36 | 1.82 | 0.23 | 0.977 | Se 35% |
| 42 | 3.26 to 3.39 | 1.86 | 0.20 | 0.977 | Se 36% |
| 43 | 3.29 to 3.44 | 1.91 | 0.21 | 0.976 | Se 35% |
| 44 | 3.32 to 3.47 | 1.89 | 0.21 | 0.976 | Se 35% |
| 45 | 3.35 to 3.50 | 1.91 | 0.21 | 0.975 | Se 34% |
| 46 | 3.37 to 3.54 | 1.84 | 0.20 | 0.975 | Se 34% |
| 47 | 3.45 to 3.58 | 1.76 | 0.22 | 0.974 | Se 33% |
| 48 | 3.48 to 3.64 | 1.81 | 0.25 | 0.973 | Se 36% |
| 49 | 3.55 to 3.71 | 1.85 | 0.19 | 0.972 | Se 37% |
| 50 | 3.61 to 3.76 | 1.86 | 0.19 | 0.971 | Se 37% |
| 51 | 3.65 to 3.84 | 1.88 | 0.19 | 0.971 | Se 39% |
| 52 | 3.73 to 3.88 | 1.89 | 0.19 | 0.970 | Se 39% |
| 53 | 3.76 to 3.91 | 1.94 | 0.21 | 0.969 | Se 38% |
| 54 | 3.84 to 3.99 | 2.00 | 0.15 | 0.968 | Se 40% |
| 55 | 3.87 to 4.02 | 1.98 | 0.13 | 0.967 | Se 41% |
| 56 | 3.92 to 4.07 | 1.94 | 0.14 | 0.966 | Se 40% |
| 57 | 3.98 to 4.10 | 1.97 | 0.13 | 0.966 | Se 40% |
| 58 | 4.03 to 4.15 | 2.01 | 0.13 | 0.965 | Se 41% |
| 59 | 4.08 to 4.18 | 2.00 | 0.16 | 0.964 | Se 43% |
| 60 | 4.11 to 4.23 | 1.94 | 0.18 | 0.964 | Se 45% |
| 61 | 4.16 to 4.26 | 2.00 | 0.17 | 0.963 | Se 44% |
| 62 | 4.19 to 4.29 | 1.95 | 0.17 | 0.962 | Se 44% |
| 63 | 4.21 to 4.34 | 2.02 | 0.19 | 0.962 | Se 41% |
| 64 | 4.29 to 4.39 | 1.94 | 0.14 | 0.961 | Se 41% |
| 65 | 4.32 to 4.43 | 2.00 | 0.14 | 0.960 | Se 38% |
| 66 | 4.37 to 4.48 | 1.94 | 0.19 | 0.959 | Se 40% |
| 67 | 4.42 to 4.51 | 1.89 | 0.17 | 0.958 | O 35% |
| 68 | 4.46 to 4.58 | 1.81 | 0.20 | 0.958 | Se 35% |
| 69 | 4.51 to 4.64 | 1.78 | 0.14 | 0.957 | O 36% |
| 70 | 4.55 to 4.70 | 1.72 | 0.15 | 0.956 | O 38% |
| 71 | 4.59 to 4.75 | 1.73 | 0.15 | 0.955 | O 37% |
| 72 | 4.63 to 4.77 | 1.68 | 0.18 | 0.954 | O 39% |
| 73 | 4.68 to 4.82 | 1.79 | 0.15 | 0.953 | O 45% |
| 74 | 4.78 to 4.92 | 1.85 | 0.17 | 0.951 | O 52% |
| 75 | 4.84 to 4.97 | 1.83 | 0.18 | 0.950 | O 52% |
| 76 | 4.90 to 5.00 | 1.97 | 0.31 | 0.949 | O 57% |
| 77 | 4.94 to 5.11 | 1.87 | 0.29 | 0.948 | O 55% |
| 78 | 4.99 to 5.17 | 1.89 | 0.18 | 0.947 | O 57% |
| 79 | 5.08 to 5.22 | 1.92 | 0.19 | 0.945 | O 64% |
| 80 | 5.13 to 5.34 | 1.82 | 0.24 | 0.944 | O 70% |
| 81 | 5.20 to 5.37 | 2.04 | 0.18 | 0.943 | O 75% |
| 82 | 5.28 to 5.43 | 2.07 | 0.14 | 0.941 | O 77% |
| 83 | 5.34 to 5.48 | 2.09 | 0.14 | 0.940 | O 77% |
| 84 | 5.41 to 5.55 | 2.12 | 0.13 | 0.938 | O 82% |
| 85 | 5.47 to 5.60 | 2.14 | 0.13 | 0.937 | O 83% |
| 86 | 5.50 to 5.66 | 2.02 | 0.14 | 0.936 | O 83% |
| 87 | 5.57 to 5.70 | 2.07 | 0.11 | 0.935 | O 85% |
| 88 | 5.60 to 5.74 | 2.04 | 0.14 | 0.934 | O 85% |
| 89 | 5.65 to 5.79 | 2.01 | 0.13 | 0.933 | O 85% |
| 90 | 5.71 to 5.88 | 2.04 | 0.13 | 0.932 | O 85% |
| 91 | 5.75 to 5.94 | 1.97 | 0.14 | 0.930 | O 87% |
| 92 | 5.76 to 6.02 | 1.88 | 0.15 | 0.928 | O 88% |
| 93 | 5.91 to 6.10 | 1.82 | 0.17 | 0.926 | O 88% |
| 94 | 5.98 to 6.19 | 1.74 | 0.19 | 0.924 | O 90% |
| 95 | 6.08 to 6.24 | 1.69 | 0.14 | 0.923 | O 91% |
| 96 | 6.16 to 6.29 | 1.73 | 0.13 | 0.921 | O 91% |
| 97 | 6.20 to 6.35 | 1.66 | 0.17 | 0.920 | O 92% |
| 98 | 6.25 to 6.40 | 1.61 | 0.13 | 0.919 | O 92% |
| 99 | 6.31 to 6.47 | 1.53 | 0.12 | 0.917 | O 92% |
| 100 | 6.38 to 6.54 | 1.48 | 0.11 | 0.916 | O 92% |
| 101 | 6.44 to 6.62 | 1.42 | 0.11 | 0.914 | O 92% |
| 102 | 6.50 to 6.69 | 1.43 | 0.10 | 0.913 | O 92% |
| 103 | 6.53 to 6.81 | 1.42 | 0.11 | 0.911 | O 92% |
| 104 | 6.61 to 6.84 | 1.34 | 0.11 | 0.909 | O 93% |
| 105 | 6.64 to 6.93 | 1.35 | 0.08 | 0.907 | O 93% |
| 106 | 6.77 to 7.03 | 1.30 | 0.10 | 0.905 | O 92% |
| 107 | 6.86 to 7.09 | 1.34 | 0.12 | 0.903 | O 91% |
| 108 | 6.90 to 7.38 | 1.43 | 0.11 | 0.899 | O 88% |
| 109 | 10.75 to 10.85 | 0.51 | 0.02 | 0.785 | O 90% |
| 110 | 10.85 to 10.90 | 0.44 | 0.01 | 0.782 | O 90% |
| 111 | 10.94 to 11.01 | 0.55 | 0.02 | 0.778 | O 90% |
| 112 | 10.97 to 11.08 | 0.50 | 0.02 | 0.777 | O 90% |
| 113 | 11.22 to 11.30 | 0.65 | 0.02 | 0.769 | O 91% |
| 114 | 11.26 to 11.35 | 0.64 | 0.01 | 0.767 | O 91% |
| 115 | 11.34 to 11.47 | 0.64 | 0.02 | 0.763 | O 91% |
| 116 | 11.44 to 11.50 | 0.67 | 0.03 | 0.761 | O 91% |
| 117 | 11.47 to 11.57 | 0.60 | 0.02 | 0.759 | O 91% |
| 118 | 11.54 to 11.61 | 0.58 | 0.03 | 0.757 | O 91% |
| 119 | 11.58 to 11.67 | 0.57 | 0.05 | 0.756 | O 90% |
| 120 | 11.61 to 11.75 | 0.52 | 0.03 | 0.754 | O 91% |
| 121 | 11.74 to 11.82 | 0.55 | 0.02 | 0.750 | O 91% |
| 122 | 11.75 to 11.86 | 0.54 | 0.02 | 0.749 | O 91% |
| 123 | 11.80 to 11.89 | 0.53 | 0.02 | 0.748 | O 91% |
| 124 | 11.83 to 11.90 | 0.53 | 0.02 | 0.747 | O 91% |
| 125 | 11.87 to 11.91 | 0.53 | 0.02 | 0.746 | O 91% |
| 126 | 11.91 to 11.98 | 0.56 | 0.01 | 0.744 | O 90% |
| 127 | 11.99 to 12.25 | 0.54 | 0.02 | 0.739 | O 91% |
| 128 | 12.06 to 12.31 | 0.55 | 0.03 | 0.736 | O 92% |
| 129 | 12.17 to 12.41 | 0.58 | 0.03 | 0.731 | O 93% |
| 130 | 12.22 to 12.50 | 0.59 | 0.02 | 0.728 | O 93% |
| 131 | 12.41 to 12.57 | 0.61 | 0.02 | 0.724 | O 93% |
| 132 | 12.49 to 12.89 | 0.61 | 0.02 | 0.721 | O 93% |
| 133 | 13.32 to 13.57 | 0.36 | 0.02 | 0.688 | O 76% |
| 134 | 13.53 to 13.67 | 0.35 | 0.02 | 0.684 | O 78% |
| 135 | 13.57 to 13.69 | 0.36 | 0.02 | 0.682 | O 78% |
| 136 | 13.65 to 13.77 | 0.37 | 0.01 | 0.681 | O 78% |
| 137 | 13.68 to 13.85 | 0.37 | 0.01 | 0.679 | O 78% |
| 138 | 13.74 to 13.87 | 0.38 | 0.01 | 0.677 | O 79% |
| 139 | 13.79 to 13.96 | 0.36 | 0.02 | 0.674 | O 79% |
| 140 | 13.86 to 14.03 | 0.36 | 0.02 | 0.671 | O 80% |
| 141 | 13.94 to 14.20 | 0.38 | 0.02 | 0.668 | O 80% |
| 142 | 14.05 to 14.37 | 0.40 | 0.03 | 0.662 | O 81% |
| 143 | 14.14 to 14.59 | 0.43 | 0.03 | 0.656 | O 82% |
| 144 | 14.34 to 15.06 | 0.42 | 0.01 | 0.648 | O 83% |
| 145 | 21.55 to 21.69 | 0.42 | 0.02 | 0.401 | O 81% |
| 146 | 21.70 to 21.98 | 0.38 | 0.02 | 0.395 | O 81% |
| 147 | 22.07 to 22.21 | 0.33 | 0.02 | 0.385 | O 81% |
| 148 | 22.17 to 22.28 | 0.33 | 0.03 | 0.383 | O 81% |
| 149 | 22.23 to 22.35 | 0.31 | 0.03 | 0.381 | O 81% |
| 150 | 22.32 to 22.46 | 0.31 | 0.04 | 0.378 | O 81% |
| 151 | 22.39 to 22.52 | 0.32 | 0.04 | 0.376 | O 81% |
| 152 | 22.45 to 22.57 | 0.33 | 0.05 | 0.374 | O 81% |
| 153 | 22.51 to 22.61 | 0.32 | 0.04 | 0.372 | O 81% |
| 154 | 22.58 to 22.70 | 0.30 | 0.04 | 0.370 | O 81% |
| 155 | 22.64 to 22.77 | 0.30 | 0.03 | 0.368 | O 81% |
| 156 | 22.72 to 22.83 | 0.29 | 0.05 | 0.366 | O 82% |
| 157 | 22.79 to 22.92 | 0.27 | 0.03 | 0.364 | O 82% |
| 158 | 22.84 to 22.97 | 0.29 | 0.03 | 0.362 | O 82% |
| 159 | 22.91 to 23.07 | 0.29 | 0.03 | 0.360 | O 82% |
| 160 | 22.98 to 23.23 | 0.29 | 0.04 | 0.357 | O 82% |
| 161 | 23.11 to 23.34 | 0.29 | 0.04 | 0.353 | O 82% |
| 162 | 23.17 to 23.42 | 0.29 | 0.04 | 0.351 | O 82% |
| 163 | 23.21 to 23.56 | 0.31 | 0.04 | 0.348 | O 82% |
| 164 | 23.40 to 23.72 | 0.32 | 0.02 | 0.343 | O 83% |
| 165 | 23.50 to 23.86 | 0.31 | 0.03 | 0.340 | O 83% |
| 166 | 23.64 to 23.93 | 0.30 | 0.03 | 0.337 | O 83% |
| 167 | 23.70 to 24.15 | 0.30 | 0.03 | 0.333 | O 83% |
| 168 | 23.88 to 24.29 | 0.29 | 0.03 | 0.329 | O 85% |
| 169 | 24.26 to 24.43 | 0.30 | 0.01 | 0.321 | O 88% |
| 170 | 24.33 to 24.49 | 0.29 | 0.02 | 0.320 | O 87% |
| 171 | 24.41 to 24.54 | 0.30 | 0.02 | 0.318 | O 87% |
| 172 | 24.46 to 24.58 | 0.30 | 0.01 | 0.317 | O 88% |
| 173 | 24.52 to 24.65 | 0.29 | 0.02 | 0.315 | O 88% |
| 174 | 24.60 to 24.69 | 0.29 | 0.01 | 0.314 | O 88% |
| 175 | 24.62 to 24.73 | 0.28 | 0.02 | 0.312 | O 88% |
| 176 | 24.70 to 24.80 | 0.29 | 0.02 | 0.311 | O 88% |
| 177 | 24.78 to 24.86 | 0.28 | 0.02 | 0.309 | O 88% |
| 178 | 24.82 to 24.93 | 0.27 | 0.02 | 0.308 | O 88% |
| 179 | 24.93 to 25.00 | 0.27 | 0.02 | 0.305 | O 88% |
| 180 | 24.95 to 25.46 | 0.27 | 0.02 | 0.303 | O 87% |

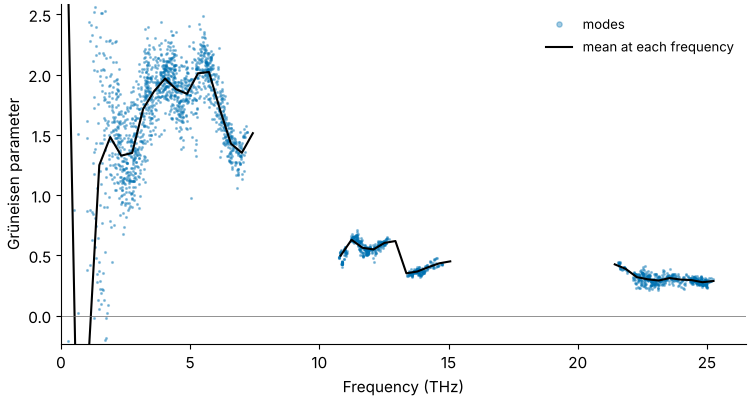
The volume Grüneisen parameters of 2,500 modes of ordering F1-1 picked at random from the mesh, of which 28 lie outside the plot. A positive one softens as the crystal swells. Modes with a negative one hold 1.6% of the heat capacity at 300 K.

#### Expansion to first order

Warming at a fixed cell builds up a thermal pressure, positive in compression, whose slope with temperature is Σ c·γᵢ/V over the modes, where c is a mode's heat capacity. Letting the cell yield turns that into α = S·Σ c·γ/V. At 300 K, Cv = 2.3750 k per atom and V = 16.064 Å³ per atom, so Cv/V = 2.0412 MPa/K.

| Direction | γ, weighted by heat capacity | Thermal pressure's slope (MPa/K) | α (10⁻⁶/K) |
| --- | --- | --- | --- |
| xx | 1.151 | 2.349 | 14.78 |
| yy | 1.354 | 2.765 | 17.13 |
| zz | 1.366 | 2.789 | 15.41 |
| yz | −0.183 | −0.374 | 3.03 |
| xz | 0.042 | 0.086 | 7.97 |
| xy | 0.120 | 0.245 | 18.30 |

The first three add up to a volume coefficient of 47.3×10⁻⁶/K, and the shears are engineering strains. The tensor's principal values are 6.3, 14.6, 26.5×10⁻⁶/K. Zero-point motion alone swells the static cell by 0.74% in volume. The heat capacity at constant pressure adds T·V·α·C·α, which is 0.0451 k per atom at 300 K.

| T (K) | γ = αBV/Cv | α along a (10⁻⁶/K) | along b | along c | α volume | Volume over the static one (%) | Cp (J/(K mol of atoms)) |
| --- | --- | --- | --- | --- | --- | --- | --- |
| 30 | 1.038 | −0.83 | 2.20 | 3.42 | 5.08 | 0.743 | 2.539 |
| 40 | 1.245 | 0.97 | 3.62 | 4.79 | 10.14 | 0.750 | 4.228 |
| 50 | 1.353 | 2.89 | 5.07 | 6.10 | 15.26 | 0.763 | 5.856 |
| 75 | 1.457 | 6.83 | 8.05 | 8.73 | 25.65 | 0.815 | 9.157 |
| 100 | 1.467 | 9.37 | 10.03 | 10.48 | 32.41 | 0.888 | 11.511 |
| 125 | 1.445 | 11.00 | 11.33 | 11.65 | 36.81 | 0.975 | 13.301 |
| 150 | 1.413 | 12.09 | 12.24 | 12.48 | 39.81 | 1.071 | 14.748 |
| 200 | 1.344 | 13.44 | 13.39 | 13.54 | 43.59 | 1.280 | 17.027 |
| 250 | 1.287 | 14.25 | 14.07 | 14.19 | 45.85 | 1.504 | 18.768 |
| 300 | 1.243 | 14.78 | 14.52 | 14.61 | 47.33 | 1.738 | 20.122 |
| 350 | 1.210 | 15.15 | 14.83 | 14.91 | 48.35 | 1.977 | 21.178 |
| 400 | 1.185 | 15.42 | 15.05 | 15.12 | 49.09 | 2.221 | 22.009 |
| 450 | 1.167 | 15.62 | 15.21 | 15.28 | 49.64 | 2.468 | 22.671 |
| 500 | 1.153 | 15.77 | 15.33 | 15.39 | 50.05 | 2.717 | 23.206 |
| 600 | 1.133 | 15.99 | 15.50 | 15.56 | 50.63 | 3.221 | 24.014 |
| 700 | 1.121 | 16.12 | 15.61 | 15.66 | 50.99 | 3.729 | 24.598 |
| 800 | 1.112 | 16.21 | 15.68 | 15.73 | 51.24 | 4.240 | 25.046 |
| 900 | 1.106 | 16.28 | 15.73 | 15.78 | 51.41 | 4.753 | 25.408 |
| 1000 | 1.102 | 16.32 | 15.77 | 15.82 | 51.54 | 5.268 | 25.715 |

Under 30 K the mesh is too coarse for the few modes that count.

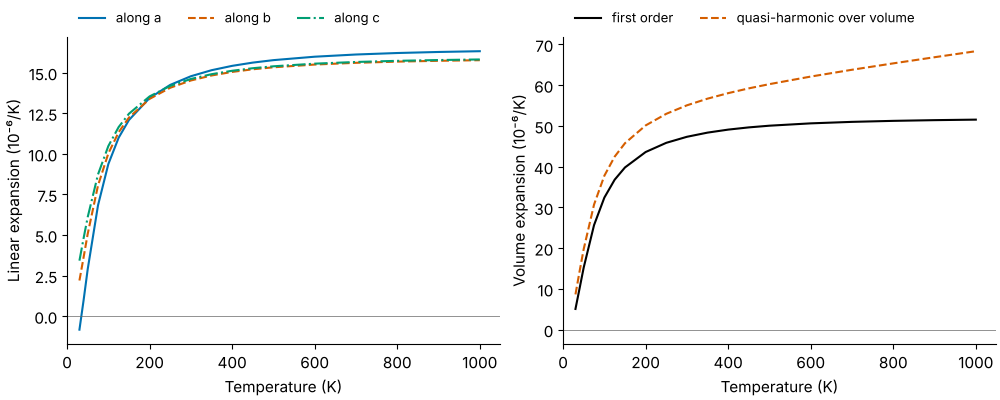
The coefficients of thermal expansion of ordering F1-1, along the conventional cell's axes to first order (left) and of its volume (right). The quasi-harmonic curve ends where its least free energy leaves the volumes in the fit, or at 1,000 K.

#### The quasi-harmonic approximation over volume

At each of these volumes the cell's shape and the atoms were relaxed in the static potential, and the phonons were calculated again. Energies are in meV per atom, the static one being measured from the static minimum.

| Change (%) | Volume (Å³/atom) | Static energy | Static pressure (GPa) | Lowest mode (THz) | Mean (THz) | Phonons' free energy at 0 K | 300 K | 600 K | 900 K | In the fit |
| --- | --- | --- | --- | --- | --- | --- | --- | --- | --- | --- |
| −3.5 | 15.502 | 3.63 | 2.157 | 0.19 | 9.824 | 60.94 | 21.10 | −82.96 | −224.04 | yes |
| −2.0 | 15.743 | 1.14 | 1.168 | 0.18 | 9.713 | 60.26 | 19.38 | −86.16 | −228.77 | yes |
| −1.0 | 15.904 | 0.28 | 0.559 | 0.16 | 9.642 | 59.81 | 18.23 | −88.32 | −231.95 | yes |
| 0.0 | 16.064 | 0.00 | 0.000 | 0.15 | 9.575 | 59.40 | 17.25 | −90.15 | −234.66 | yes |
| 1.0 | 16.225 | 0.26 | −0.518 | 0.13 | 9.510 | 59.00 | 16.23 | −92.06 | −237.48 | yes |
| 2.0 | 16.386 | 1.02 | −0.989 | 0.11 | 9.451 | 58.63 | 15.33 | −93.73 | −239.94 | yes |
| 3.5 | 16.627 | 3.01 | −1.639 | 0.12 | 9.365 | 58.10 | 14.04 | −96.12 | −243.47 | yes |
| 5.0 | 16.868 | 5.92 | −2.226 | 0.11 | 9.281 | 57.58 | 12.63 | −98.78 | −247.41 | yes |
| 7.0 | 17.189 | 11.08 | −2.896 | 0.10 | 9.179 | 56.94 | 10.85 | −102.12 | −252.37 | yes |
| 9.5 | 17.590 | 19.20 | −3.546 | 0.09 | 9.067 | 56.25 | 8.52 | −106.58 | −259.00 | yes |

The static energy is fitted by a third-order Birch–Murnaghan curve, which gives the calculated pressures within 0.04 GPa, and the phonons' free energy by a parabola, which misses it at 300 K by at most 0.133 meV per atom. Their sum F is least at the equilibrium volume. There B = V·∂²F/∂V², α = (∂s/∂V)/B with s the entropy, and Cp = Cv + T·V·B·α².

| T (K) | Volume (Å³/atom) | B (GPa) | α volume (10⁻⁶/K) | The same to first order | Cp (J/(K mol of atoms)) |
| --- | --- | --- | --- | --- | --- |
| 0 | 16.1866 | 52.7 | 0.0 | 0.0 | 0.000 |
| 50 | 16.1923 | 52.4 | 19.8 | 15.3 | 5.957 |
| 75 | 16.2027 | 52.2 | 30.7 | 25.7 | 9.273 |
| 100 | 16.2168 | 51.8 | 37.8 | 32.4 | 11.625 |
| 125 | 16.2330 | 51.5 | 42.5 | 36.8 | 13.412 |
| 150 | 16.2513 | 51.2 | 45.8 | 39.8 | 14.859 |
| 200 | 16.2899 | 50.5 | 50.1 | 43.6 | 17.142 |
| 250 | 16.3322 | 49.8 | 53.0 | 45.8 | 18.893 |
| 300 | 16.3766 | 49.0 | 55.1 | 47.3 | 20.258 |
| 350 | 16.4225 | 48.3 | 56.7 | 48.4 | 21.328 |
| 400 | 16.4695 | 47.6 | 58.0 | 49.1 | 22.173 |
| 450 | 16.5181 | 46.9 | 59.2 | 49.6 | 22.851 |
| 500 | 16.5672 | 46.2 | 60.3 | 50.1 | 23.403 |
| 600 | 16.6690 | 44.8 | 62.1 | 50.6 | 24.252 |
| 700 | 16.7744 | 43.4 | 63.8 | 51.0 | 24.882 |
| 800 | 16.8830 | 42.0 | 65.3 | 51.2 | 25.383 |
| 900 | 16.9947 | 40.7 | 66.9 | 51.4 | 25.803 |
| 1000 | 17.1101 | 39.4 | 68.3 | 51.5 | 26.173 |

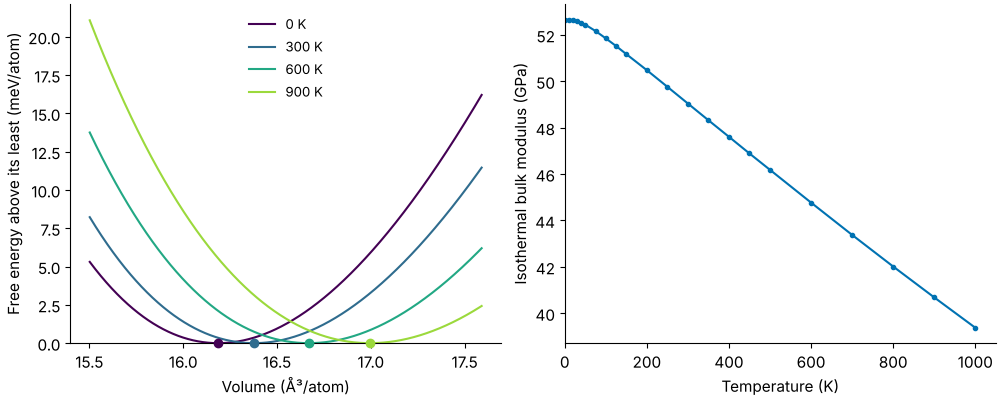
The fitted quasi-harmonic free energy of ordering F1-1 against volume, each curve measured from its own lowest value, with a dot on each minimum that lies inside the range (left). The bulk modulus is the curvature at the minimum (right).

#### Error bars

The first-order calculation was repeated with a supercell of 1140 atoms, a mesh of 6×4×4 and strains of ±1.0%. Its lowest mode is 0.26 THz. At 300 K the two runs give the following.

| Run | α along a (10⁻⁶/K) | along b | along c | α volume | γ = αBV/Cv | Static B (GPa) | Cp (J/(K mol of atoms)) | Entropy (J/(K mol of atoms)) |
| --- | --- | --- | --- | --- | --- | --- | --- | --- |
| Main | 14.78 | 14.52 | 14.61 | 47.33 | 1.24 | 53.60 | 20.12 | 26.37 |
| Repeated | 11.95 | 16.34 | 14.38 | 49.38 | 1.31 | 53.98 | 20.16 | 26.37 |

The fit over volume was repeated without an outer volume.

| Fit | B (GPa) | α volume (10⁻⁶/K) |
| --- | --- | --- |
| All volumes | 49.04 | 55.05 |
| Without the smallest | 48.41 | 54.41 |
| Without the largest | 50.37 | 52.82 |

The potential was tested against r²SCAN+rVV10 in a cell of 60 atoms of ordering F1-1, at rest and with every atom moved at random by about 0.06 Å along each axis, one way and then the opposite way. The part of the forces that changes sign is harmonic, and the part that keeps its sign is anharmonic.

| Part | DFT's rms force (eV/Å) | The potential's over DFT's, by least squares | Rms miss |
| --- | --- | --- | --- |
| Harmonic | 1.5162 | 0.98 | 3% |
| Anharmonic | 0.5306 | 0.99 | 2% |

Scaling each set of constants to match DFT gives a further row. The expansion goes as the cubic constants over the square of the harmonic ones, γ as their plain ratio, B as the harmonic ones, and the entropy as −1.5R times their logarithm.

| Value | Source | Arithmetic | Change |
| --- | --- | --- | --- |
| Volume expansion, first order (10⁻⁶/K) | supercell, mesh and strain | 49.38 − 47.33 | 2.05 |
| Volume expansion, first order (10⁻⁶/K) | the two theories | 55.05 − 47.33 | 7.72 |
| Volume expansion, first order (10⁻⁶/K) | the potential against DFT | 47.33 × (0.98²/0.99 − 1) | −1.42 |
| Volume expansion, quasi-harmonic over volume (10⁻⁶/K) | the two theories | 47.33 − 55.05 | −7.72 |
| Volume expansion, quasi-harmonic over volume (10⁻⁶/K) | the fit's range | 52.82 − 55.05 | −2.23 |
| Volume expansion, quasi-harmonic over volume (10⁻⁶/K) | the potential against DFT | 55.05 × (0.98²/0.99 − 1) | −1.65 |
| Grüneisen parameter, αBV/Cv | supercell, mesh and strain | 1.31 − 1.24 | 0.07 |
| Grüneisen parameter, αBV/Cv | the two theories | 7.72 × 0.0263, which is BV/Cv in 10⁶ K | 0.20 |
| Grüneisen parameter, αBV/Cv | the potential against DFT | 1.24 × (0.98/0.99 − 1) | −0.01 |
| Cp (J/(K mol of atoms)) | supercell, mesh and strain | 20.16 − 20.12 | 0.04 |
| Cp (J/(K mol of atoms)) | the expansion's bar | 2 × 8.11/47.33 × 0.37, which is Cp − Cv | 0.13 |
| Vibrational entropy (J/(K mol of atoms)) | supercell, mesh and strain | 26.37 − 26.37 | 0.00 |
| Vibrational entropy (J/(K mol of atoms)) | the potential against DFT | 1.5R × ln 0.98 | −0.25 |
| Static bulk modulus (GPa) | supercell, mesh and strain | 53.98 − 53.60 | 0.38 |
| Static bulk modulus (GPa) | the potential against DFT | 53.60 × (1/0.98 − 1) | 1.09 |
| Bulk modulus, quasi-harmonic over volume (GPa) | the fit's range | 50.37 − 49.04 | 1.33 |
| Bulk modulus, quasi-harmonic over volume (GPa) | the potential against DFT | 49.04 × (1/0.98 − 1) | 1.00 |

A value's bar is the root of the sum of the squares of its changes, and at least one in the last place that is printed.

### Ordering F1-24

The ordering (P1, 60 atoms) was taken from DFT and relaxed again in the learned potential, since phonons need a structure at rest in the forces that are used. Its volume went from 16.186 to 16.086 Å³ per atom, a change of −0.6%, and the furthest that an atom moved within the cell was 0.034 Å. The conventional cell is then a = 8.676, b = 10.657 and c = 11.069 Å, with α = 107.0°, β = 92.5° and γ = 98.1°.

The force constants come from moving each of the 60 atoms of the primitive cell by ±0.02 Å along three axes, in a supercell of 2700 atoms whose shortest repeat is 36.5 Å. On a mesh of 8×6×6 wave vectors, which avoids Γ, the frequencies reach 25.43 THz and average 9.58 THz. The lowest is 0.13 THz, so none is imaginary.

The mesh's modes are spread as follows, per atom of the crystal. Each mode is divided among the elements by their shares of its kinetic energy.

| Frequency (THz) | All | O | Se | Sr | Ba | Pb |
| --- | --- | --- | --- | --- | --- | --- |
| 0.00 to 0.85 | 0.0090 | 0.0016 | 0.0025 | 0.0010 | 0.0022 | 0.0017 |
| 0.85 to 1.70 | 0.1301 | 0.0221 | 0.0223 | 0.0123 | 0.0200 | 0.0533 |
| 1.70 to 2.54 | 0.2590 | 0.0486 | 0.0614 | 0.0319 | 0.0874 | 0.0297 |
| 2.54 to 3.39 | 0.3192 | 0.0728 | 0.1091 | 0.0457 | 0.0836 | 0.0080 |
| 3.39 to 4.24 | 0.2971 | 0.0810 | 0.1117 | 0.0437 | 0.0577 | 0.0029 |
| 4.24 to 5.09 | 0.2933 | 0.1261 | 0.0866 | 0.0442 | 0.0339 | 0.0026 |
| 5.09 to 5.94 | 0.2064 | 0.1627 | 0.0215 | 0.0140 | 0.0075 | 0.0007 |
| 5.94 to 6.78 | 0.2113 | 0.1922 | 0.0096 | 0.0044 | 0.0048 | 0.0003 |
| 6.78 to 7.63 | 0.0745 | 0.0678 | 0.0028 | 0.0017 | 0.0019 | 0.0003 |
| 10.17 to 11.02 | 0.0465 | 0.0417 | 0.0047 | 0.0001 | 0.0001 | 0.0001 |
| 11.02 to 11.87 | 0.2058 | 0.1868 | 0.0183 | 0.0003 | 0.0003 | 0.0001 |
| 11.87 to 12.72 | 0.1466 | 0.1344 | 0.0118 | 0.0002 | 0.0002 | 0.0001 |
| 12.72 to 13.57 | 0.0191 | 0.0148 | 0.0042 | 0.0000 | 0.0000 | 0.0000 |
| 13.57 to 14.41 | 0.1602 | 0.1270 | 0.0326 | 0.0003 | 0.0002 | 0.0001 |
| 14.41 to 15.26 | 0.0218 | 0.0180 | 0.0036 | 0.0001 | 0.0001 | 0.0000 |
| 21.20 to 22.05 | 0.0351 | 0.0283 | 0.0067 | 0.0000 | 0.0000 | 0.0000 |
| 22.05 to 22.89 | 0.1722 | 0.1397 | 0.0324 | 0.0000 | 0.0000 | 0.0000 |
| 22.89 to 23.74 | 0.1382 | 0.1132 | 0.0249 | 0.0001 | 0.0000 | 0.0000 |
| 23.74 to 24.59 | 0.1225 | 0.1054 | 0.0170 | 0.0000 | 0.0000 | 0.0000 |
| 24.59 to 25.44 | 0.1321 | 0.1158 | 0.0162 | 0.0000 | 0.0000 | 0.0000 |

#### Heat capacity and entropy

With x = hν/kT, a mode adds k·x²eˣ/(eˣ − 1)² to the heat capacity, k[x/(eˣ − 1) − ln(1 − e⁻ˣ)] to the entropy, and hν/2 + kT ln(1 − e⁻ˣ) to the free energy. These are averaged over the mesh, and given per atom. The mean square frequency is 152.81 THz², which corresponds to a Debye temperature of (h/k)·√(5⟨ν²⟩/3) = 766 K.

| T (K) | Free energy (meV) | Energy (meV) | Entropy (k) | Cv (k) | Cv (J/(g K)) |
| --- | --- | --- | --- | --- | --- |
| 0 | 59.42 | 59.42 | 0.0000 | 0.0000 | 0.0000 |
| 30 | 59.33 | 59.66 | 0.1279 | 0.3062 | 0.0491 |
| 40 | 59.17 | 60.01 | 0.2438 | 0.5093 | 0.0816 |
| 50 | 58.90 | 60.53 | 0.3787 | 0.7044 | 0.1129 |
| 75 | 57.69 | 62.50 | 0.7434 | 1.0980 | 0.1760 |
| 100 | 55.70 | 65.18 | 1.0996 | 1.3769 | 0.2207 |
| 125 | 52.97 | 68.38 | 1.4304 | 1.5877 | 0.2545 |
| 150 | 49.56 | 71.99 | 1.7354 | 1.7572 | 0.2816 |
| 200 | 40.88 | 80.16 | 2.2790 | 2.0218 | 0.3241 |
| 250 | 30.02 | 89.32 | 2.7526 | 2.2216 | 0.3561 |
| 300 | 17.24 | 99.24 | 3.1718 | 2.3747 | 0.3806 |
| 350 | 2.75 | 109.73 | 3.5471 | 2.4921 | 0.3994 |
| 400 | −13.27 | 120.68 | 3.8861 | 2.5825 | 0.4139 |
| 450 | −30.69 | 131.96 | 4.1944 | 2.6525 | 0.4251 |
| 500 | −49.38 | 143.51 | 4.4769 | 2.7074 | 0.4339 |
| 600 | −90.18 | 167.20 | 4.9779 | 2.7857 | 0.4465 |
| 700 | −134.98 | 191.45 | 5.4115 | 2.8372 | 0.4548 |
| 800 | −183.29 | 216.06 | 5.7928 | 2.8726 | 0.4604 |
| 900 | −234.70 | 240.92 | 6.1326 | 2.8977 | 0.4645 |
| 1000 | −288.89 | 265.98 | 6.4390 | 2.9162 | 0.4674 |

#### Stiffness

The cell was strained by ±0.6% in each of the six Voigt directions, with shears as engineering strains, and its atoms were relaxed each time. x, y and z are the Cartesian axes in which the conventional cell's unit vectors are a = (1.000, −0.001, 0.000), b = (−0.140, 0.990, 0.000), c = (−0.043, −0.301, 0.953). Stresses are in GPa, and positive in tension.

| Strain | xx | yy | zz | yz | xz | xy | Energy (meV/atom) | Largest shift (Å) |
| --- | --- | --- | --- | --- | --- | --- | --- | --- |
| +xx | 0.410 | 0.236 | 0.257 | −0.005 | 0.002 | −0.035 | 0.125 | 0.024 |
| −xx | −0.435 | −0.244 | −0.273 | 0.007 | −0.001 | 0.034 | 0.130 | 0.024 |
| +yy | 0.234 | 0.635 | 0.192 | −0.039 | −0.034 | −0.066 | 0.194 | 0.022 |
| −yy | −0.246 | −0.683 | −0.206 | 0.036 | 0.037 | 0.073 | 0.203 | 0.019 |
| +zz | 0.256 | 0.194 | 0.616 | −0.081 | −0.028 | −0.003 | 0.187 | 0.015 |
| −zz | −0.272 | −0.203 | −0.639 | 0.084 | 0.028 | 0.001 | 0.192 | 0.015 |
| +yz | −0.008 | −0.040 | −0.085 | 0.161 | −0.012 | −0.020 | 0.049 | 0.020 |
| −yz | 0.004 | 0.036 | 0.080 | −0.162 | 0.013 | 0.020 | 0.049 | 0.020 |
| +xz | −0.002 | −0.037 | −0.032 | −0.012 | 0.244 | −0.021 | 0.074 | 0.008 |
| −xz | −0.004 | 0.033 | 0.024 | 0.013 | −0.243 | 0.021 | 0.074 | 0.008 |
| +xy | −0.036 | −0.071 | −0.004 | −0.020 | −0.020 | 0.188 | 0.057 | 0.008 |
| −xy | 0.032 | 0.068 | −0.001 | 0.019 | 0.021 | −0.189 | 0.057 | 0.009 |

Each column of the stiffness is the difference between two such stresses over 0.012. So C₁₁ = (0.410 − (−0.435))/0.012 = 70.5 GPa. Making the matrix symmetric and giving it the relaxed structure's symmetry changes no entry by more than 0.2 GPa.

| C (GPa) | xx | yy | zz | yz | xz | xy |
| --- | --- | --- | --- | --- | --- | --- |
| xx | 70.5 | 40.0 | 44.0 | −1.0 | 0.3 | −5.7 |
| yy | 40.0 | 109.8 | 33.2 | −6.3 | −5.9 | −11.6 |
| zz | 44.0 | 33.2 | 104.5 | −13.7 | −4.7 | −0.3 |
| yz | −1.0 | −6.3 | −13.7 | 26.9 | −2.1 | −3.3 |
| xz | 0.3 | −5.9 | −4.7 | −2.1 | 40.5 | −3.5 |
| xy | −5.7 | −11.6 | −0.3 | −3.3 | −3.5 | 31.4 |

Its least eigenvalue is 20.3 GPa, so it resists every strain. Its inverse is the compliance S, and one over the sum of S's upper left nine entries is the static bulk modulus under even pressure, 53.2 GPa.

#### Grüneisen parameters

The force constants were calculated again in each of the twelve strained cells. A mode with eigenvector e and angular frequency ω then has γᵢ = −⟨e|∂D/∂εᵢ|e⟩/(2ω²) = −∂ln ω/∂εᵢ, where D is the dynamical matrix, and its volume parameter is the mean of γ along x, y and z. The optical modes at Γ are these. Modes within 0.005 THz share their mean. No separate long-range electric term is added to the phonons, so the splitting of longitudinal from transverse optical modes is missing at Γ and rough near it.

| Mode | THz | Mostly | γ xx | γ yy | γ zz | γ volume |
| --- | --- | --- | --- | --- | --- | --- |
| 4 | 0.97 | Pb 59% | −0.50 | 9.23 | 10.88 | 6.54 |
| 5 | 1.28 | Pb 58% | 1.52 | 5.09 | 9.64 | 5.42 |
| 6 | 1.39 | O 27% | 1.67 | 2.16 | 4.64 | 2.82 |
| 7 | 1.51 | Pb 55% | 1.64 | 4.05 | 3.45 | 3.05 |
| 8 | 1.58 | Pb 65% | 2.99 | 2.46 | 2.54 | 2.67 |
| 9 | 1.67 | Pb 57% | 0.44 | 1.20 | 2.02 | 1.22 |
| 10 | 1.78 | Pb 46% | 2.73 | 2.95 | 2.80 | 2.83 |
| 11 | 1.88 | Ba 28% | −0.65 | 2.09 | 3.80 | 1.75 |
| 12 | 1.93 | Pb 32% | 0.77 | 2.56 | 2.31 | 1.88 |
| 13 | 1.95 | Ba 37% | 0.91 | 1.39 | 1.37 | 1.23 |
| 14 | 2.06 | Ba 37% | 1.31 | 2.23 | 1.72 | 1.75 |
| 15 | 2.13 | Ba 37% | 1.50 | 1.21 | 1.86 | 1.52 |
| 16 | 2.16 | Ba 32% | 1.23 | 0.85 | 1.37 | 1.15 |
| 17 | 2.24 | Ba 28% | 0.97 | 1.41 | 2.91 | 1.76 |
| 18 | 2.26 | Ba 37% | 1.85 | 0.67 | 0.63 | 1.05 |
| 19 | 2.30 | Se 31% | 0.96 | 1.49 | 0.84 | 1.09 |
| 20 | 2.34 | Ba 43% | 1.38 | 1.42 | 0.80 | 1.20 |
| 21 | 2.39 | Ba 49% | 1.28 | 1.17 | 0.99 | 1.15 |
| 22 | 2.44 | Se 33% | −0.43 | 1.74 | 1.02 | 0.78 |
| 23 | 2.47 | Ba 34% | 1.73 | 1.14 | 1.20 | 1.36 |
| 24 | 2.52 | Ba 54% | 1.18 | 1.60 | 0.97 | 1.25 |
| 25 | 2.53 | Ba 31% | 1.75 | 1.18 | 1.23 | 1.39 |
| 26 | 2.57 | Sr 30% | 2.16 | 1.08 | 2.02 | 1.75 |
| 27 | 2.60 | Se 32% | 2.24 | 0.99 | 1.39 | 1.54 |
| 28 | 2.66 | Ba 28% | 1.31 | 1.38 | 1.57 | 1.42 |
| 29 | 2.70 | Ba 35% | 1.53 | 0.95 | 1.66 | 1.38 |
| 30 | 2.74 | Ba 41% | 0.73 | 1.28 | 1.58 | 1.19 |
| 31 | 2.85 | Se 33% | 0.17 | 2.15 | 1.93 | 1.42 |
| 32 | 2.87 | Se 45% | 1.29 | 1.37 | 1.60 | 1.42 |
| 33 | 2.92 | Se 36% | 1.78 | 1.46 | 1.87 | 1.70 |
| 34 | 3.03 | Se 46% | 1.72 | 1.97 | 0.61 | 1.44 |
| 35 | 3.04 | Se 35% | 1.52 | 0.86 | 1.57 | 1.32 |
| 36 | 3.07 | Ba 31% | 2.92 | 0.94 | 1.83 | 1.90 |
| 37 | 3.11 | Se 33% | 2.44 | 0.76 | 2.08 | 1.76 |
| 38 | 3.15 | Ba 33% | 1.94 | 1.89 | 1.53 | 1.79 |
| 39 | 3.18 | Se 31% | 1.75 | 1.02 | 1.36 | 1.38 |
| 40 | 3.26 | Se 34% | 1.48 | 1.50 | 1.75 | 1.58 |
| 41 | 3.31 | Se 33% | 1.88 | 1.84 | 1.03 | 1.58 |
| 42 | 3.35 | Sr 29% | 2.72 | 1.98 | 1.54 | 2.08 |
| 43 | 3.42 | Se 37% | 1.88 | 2.05 | 2.09 | 2.01 |
| 44 | 3.46 | Ba 34% | 1.91 | 2.13 | 1.53 | 1.86 |
| 45 | 3.47 | Se 43% | 1.75 | 2.51 | 1.32 | 1.86 |
| 46 | 3.53 | Ba 33% | 0.97 | 2.00 | 2.11 | 1.69 |
| 47 | 3.57 | Ba 33% | 1.28 | 2.19 | 2.10 | 1.86 |
| 48 | 3.62 | Se 43% | 1.29 | 3.16 | 1.45 | 1.97 |
| 49 | 3.68 | Se 41% | 1.43 | 2.99 | 1.64 | 2.02 |
| 50 | 3.69 | Ba 33% | 1.34 | 2.33 | 1.26 | 1.64 |
| 51 | 3.78 | Ba 33% | 2.15 | 1.87 | 2.03 | 2.02 |
| 52 | 3.78 | Se 32% | 2.15 | 1.87 | 2.03 | 2.02 |
| 53 | 3.86 | Se 33% | 1.35 | 2.79 | 1.79 | 1.98 |
| 54 | 3.90 | Se 42% | 1.89 | 1.68 | 2.30 | 1.96 |
| 55 | 3.98 | Se 45% | 1.85 | 2.11 | 2.00 | 1.99 |
| 56 | 4.05 | Se 36% | 1.82 | 2.05 | 1.95 | 1.94 |
| 57 | 4.05 | Se 36% | 1.67 | 2.23 | 2.16 | 2.02 |
| 58 | 4.07 | Se 38% | 2.07 | 1.49 | 2.27 | 1.94 |
| 59 | 4.11 | Se 48% | 1.82 | 1.92 | 1.86 | 1.87 |
| 60 | 4.18 | Se 49% | 1.28 | 2.42 | 1.57 | 1.75 |
| 61 | 4.20 | Se 48% | 1.92 | 2.45 | 1.57 | 1.98 |
| 62 | 4.23 | Se 57% | 1.46 | 1.59 | 1.33 | 1.46 |
| 63 | 4.33 | Se 44% | 1.57 | 2.15 | 1.80 | 1.84 |
| 64 | 4.36 | Se 36% | 1.81 | 1.72 | 2.39 | 1.97 |
| 65 | 4.38 | Se 38% | 1.59 | 1.58 | 1.75 | 1.64 |
| 66 | 4.40 | O 32% | 1.82 | 1.24 | 1.90 | 1.66 |
| 67 | 4.43 | Se 32% | 1.71 | 1.94 | 1.88 | 1.84 |
| 68 | 4.50 | Se 37% | 1.90 | 0.93 | 2.34 | 1.72 |
| 69 | 4.52 | Se 48% | 1.40 | 2.33 | 1.38 | 1.70 |
| 70 | 4.54 | O 38% | 1.91 | 1.64 | 1.86 | 1.80 |
| 71 | 4.58 | Se 38% | 1.72 | 1.29 | 1.96 | 1.66 |
| 72 | 4.66 | Se 38% | 1.67 | 1.57 | 1.70 | 1.65 |
| 73 | 4.70 | O 55% | 1.26 | 2.82 | 1.63 | 1.90 |
| 74 | 4.75 | O 57% | 1.89 | 2.35 | 2.16 | 2.13 |
| 75 | 4.81 | O 59% | 1.72 | 2.73 | 2.42 | 2.29 |
| 76 | 4.86 | O 69% | 1.91 | 2.69 | 2.39 | 2.33 |
| 77 | 4.99 | O 39% | 1.38 | 1.85 | 2.06 | 1.76 |
| 78 | 5.01 | O 43% | 1.41 | 2.52 | 1.34 | 1.76 |
| 79 | 5.01 | O 70% | 1.41 | 2.52 | 1.34 | 1.76 |
| 80 | 5.13 | O 77% | 1.57 | 2.67 | 2.01 | 2.08 |
| 81 | 5.27 | O 75% | 1.57 | 2.46 | 2.12 | 2.05 |
| 82 | 5.34 | O 83% | 2.25 | 2.07 | 2.27 | 2.20 |
| 83 | 5.42 | O 81% | 2.24 | 2.17 | 2.08 | 2.16 |
| 84 | 5.51 | O 82% | 1.70 | 2.50 | 1.65 | 1.95 |
| 85 | 5.58 | O 88% | 1.99 | 1.88 | 2.08 | 1.98 |
| 86 | 5.62 | O 83% | 1.80 | 1.87 | 2.23 | 1.97 |
| 87 | 5.68 | O 86% | 2.05 | 1.87 | 2.50 | 2.14 |
| 88 | 5.72 | O 82% | 1.97 | 2.12 | 2.04 | 2.04 |
| 89 | 5.80 | O 88% | 2.18 | 1.79 | 1.95 | 1.98 |
| 90 | 5.83 | O 80% | 1.64 | 1.90 | 2.48 | 2.01 |
| 91 | 5.90 | O 82% | 1.73 | 1.79 | 1.96 | 1.83 |
| 92 | 5.99 | O 94% | 1.64 | 1.08 | 1.46 | 1.39 |
| 93 | 6.05 | O 90% | 1.57 | 1.78 | 1.83 | 1.73 |
| 94 | 6.09 | O 89% | 1.70 | 1.95 | 2.05 | 1.90 |
| 95 | 6.11 | O 93% | 1.93 | 1.46 | 2.09 | 1.83 |
| 96 | 6.18 | O 87% | 1.93 | 1.62 | 1.75 | 1.76 |
| 97 | 6.21 | O 93% | 1.91 | 1.76 | 1.78 | 1.82 |
| 98 | 6.31 | O 94% | 1.61 | 1.60 | 1.12 | 1.45 |
| 99 | 6.42 | O 93% | 1.15 | 2.24 | 1.79 | 1.73 |
| 100 | 6.46 | O 91% | 1.45 | 1.59 | 1.76 | 1.60 |
| 101 | 6.57 | O 94% | 1.89 | 1.16 | 1.32 | 1.46 |
| 102 | 6.59 | O 91% | 1.46 | 1.53 | 1.66 | 1.55 |
| 103 | 6.65 | O 93% | 1.68 | 1.54 | 1.02 | 1.42 |
| 104 | 6.82 | O 93% | 1.37 | 0.67 | 1.12 | 1.05 |
| 105 | 6.85 | O 94% | 1.58 | 1.14 | 1.09 | 1.27 |
| 106 | 6.87 | O 92% | 1.37 | 1.49 | 1.44 | 1.43 |
| 107 | 6.93 | O 92% | 1.43 | 1.36 | 1.40 | 1.40 |
| 108 | 7.02 | O 95% | 1.10 | 1.07 | 1.31 | 1.16 |
| 109 | 10.81 | O 90% | 0.47 | 0.44 | 0.53 | 0.48 |
| 110 | 10.96 | O 89% | 0.42 | 0.72 | 0.51 | 0.55 |
| 111 | 11.00 | O 89% | 0.50 | 0.64 | 0.61 | 0.58 |
| 112 | 11.08 | O 91% | 0.49 | 0.73 | 0.57 | 0.60 |
| 113 | 11.14 | O 90% | 0.49 | 0.74 | 0.56 | 0.59 |
| 114 | 11.29 | O 90% | 0.43 | 0.76 | 0.55 | 0.58 |
| 115 | 11.35 | O 91% | 0.46 | 0.76 | 0.65 | 0.62 |
| 116 | 11.40 | O 91% | 0.53 | 0.81 | 0.65 | 0.66 |
| 117 | 11.45 | O 91% | 0.48 | 0.68 | 0.56 | 0.57 |
| 118 | 11.52 | O 90% | 0.47 | 0.77 | 0.61 | 0.61 |
| 119 | 11.59 | O 91% | 0.53 | 0.64 | 0.62 | 0.60 |
| 120 | 11.61 | O 90% | 0.49 | 0.62 | 0.65 | 0.59 |
| 121 | 11.68 | O 91% | 0.44 | 0.68 | 0.61 | 0.58 |
| 122 | 11.75 | O 91% | 0.46 | 0.59 | 0.58 | 0.54 |
| 123 | 11.81 | O 91% | 0.35 | 0.66 | 0.63 | 0.55 |
| 124 | 11.89 | O 91% | 0.48 | 0.57 | 0.59 | 0.55 |
| 125 | 11.95 | O 91% | 0.27 | 0.59 | 0.49 | 0.45 |
| 126 | 11.97 | O 91% | 0.54 | 0.68 | 0.65 | 0.62 |
| 127 | 12.02 | O 91% | 0.47 | 0.60 | 0.51 | 0.53 |
| 128 | 12.10 | O 92% | 0.45 | 0.68 | 0.61 | 0.58 |
| 129 | 12.21 | O 91% | 0.46 | 0.51 | 0.53 | 0.50 |
| 130 | 12.34 | O 92% | 0.49 | 0.76 | 0.65 | 0.63 |
| 131 | 12.44 | O 93% | 0.50 | 0.63 | 0.58 | 0.57 |
| 132 | 12.57 | O 92% | 0.50 | 0.63 | 0.61 | 0.58 |
| 133 | 13.35 | O 74% | 0.25 | 0.29 | 0.31 | 0.28 |
| 134 | 13.55 | O 78% | 0.33 | 0.37 | 0.41 | 0.37 |
| 135 | 13.67 | O 78% | 0.22 | 0.38 | 0.34 | 0.31 |
| 136 | 13.73 | O 78% | 0.31 | 0.25 | 0.48 | 0.35 |
| 137 | 13.74 | O 78% | 0.22 | 0.45 | 0.39 | 0.35 |
| 138 | 13.80 | O 79% | 0.22 | 0.28 | 0.42 | 0.31 |
| 139 | 13.86 | O 79% | 0.29 | 0.38 | 0.42 | 0.36 |
| 140 | 13.99 | O 80% | 0.30 | 0.37 | 0.35 | 0.34 |
| 141 | 14.00 | O 80% | 0.25 | 0.37 | 0.41 | 0.34 |
| 142 | 14.12 | O 80% | 0.27 | 0.32 | 0.36 | 0.32 |
| 143 | 14.15 | O 81% | 0.40 | 0.26 | 0.45 | 0.37 |
| 144 | 14.58 | O 84% | 0.33 | 0.40 | 0.49 | 0.41 |
| 145 | 21.26 | O 81% | 0.63 | 0.56 | 0.58 | 0.59 |
| 146 | 21.67 | O 81% | 0.47 | 0.31 | 0.53 | 0.44 |
| 147 | 22.06 | O 81% | 0.35 | 0.34 | 0.40 | 0.37 |
| 148 | 22.14 | O 81% | 0.36 | 0.28 | 0.40 | 0.35 |
| 149 | 22.23 | O 81% | 0.38 | 0.14 | 0.43 | 0.32 |
| 150 | 22.27 | O 81% | 0.12 | 0.30 | 0.23 | 0.22 |
| 151 | 22.33 | O 81% | 0.44 | 0.33 | 0.46 | 0.41 |
| 152 | 22.43 | O 81% | 0.25 | 0.26 | 0.27 | 0.26 |
| 153 | 22.54 | O 81% | 0.27 | 0.30 | 0.26 | 0.28 |
| 154 | 22.58 | O 81% | 0.14 | 0.29 | 0.30 | 0.24 |
| 155 | 22.68 | O 81% | 0.29 | 0.32 | 0.29 | 0.30 |
| 156 | 22.75 | O 81% | 0.22 | 0.25 | 0.22 | 0.23 |
| 157 | 22.85 | O 81% | 0.21 | 0.19 | 0.34 | 0.25 |
| 158 | 22.91 | O 81% | 0.37 | 0.31 | 0.35 | 0.35 |
| 159 | 23.06 | O 81% | 0.23 | 0.20 | 0.17 | 0.20 |
| 160 | 23.12 | O 82% | 0.34 | 0.25 | 0.31 | 0.30 |
| 161 | 23.16 | O 82% | 0.33 | 0.15 | 0.42 | 0.30 |
| 162 | 23.26 | O 82% | 0.29 | 0.28 | 0.24 | 0.27 |
| 163 | 23.37 | O 82% | 0.36 | 0.33 | 0.29 | 0.33 |
| 164 | 23.50 | O 83% | 0.28 | 0.23 | 0.40 | 0.30 |
| 165 | 23.63 | O 82% | 0.31 | 0.19 | 0.33 | 0.28 |
| 166 | 23.75 | O 83% | 0.28 | 0.30 | 0.19 | 0.26 |
| 167 | 23.93 | O 84% | 0.27 | 0.25 | 0.17 | 0.23 |
| 168 | 24.09 | O 84% | 0.36 | 0.20 | 0.32 | 0.29 |
| 169 | 24.31 | O 89% | 0.31 | 0.25 | 0.32 | 0.30 |
| 170 | 24.47 | O 88% | 0.24 | 0.34 | 0.24 | 0.27 |
| 171 | 24.49 | O 88% | 0.26 | 0.33 | 0.24 | 0.28 |
| 172 | 24.53 | O 88% | 0.22 | 0.29 | 0.26 | 0.26 |
| 173 | 24.55 | O 88% | 0.28 | 0.26 | 0.35 | 0.29 |
| 174 | 24.64 | O 88% | 0.21 | 0.30 | 0.25 | 0.25 |
| 175 | 24.71 | O 88% | 0.28 | 0.30 | 0.29 | 0.29 |
| 176 | 24.74 | O 87% | 0.23 | 0.22 | 0.29 | 0.25 |
| 177 | 24.76 | O 87% | 0.26 | 0.29 | 0.28 | 0.27 |
| 178 | 24.84 | O 88% | 0.11 | 0.40 | 0.25 | 0.25 |
| 179 | 24.91 | O 89% | 0.10 | 0.35 | 0.20 | 0.22 |
| 180 | 25.01 | O 87% | 0.00 | 0.40 | 0.18 | 0.19 |

Over the whole mesh, with the branches numbered by frequency at each wave vector:

| Branch | Range (THz) | Mean γ | Its standard deviation | Heat capacity at 300 K (k) | Mostly |
| --- | --- | --- | --- | --- | --- |
| 1 | 0.13 to 1.06 | 3.82 | 1.62 | 0.998 | Pb 40% |
| 2 | 0.27 to 1.27 | 2.91 | 0.95 | 0.998 | Pb 34% |
| 3 | 0.50 to 1.35 | 3.31 | 1.03 | 0.997 | Pb 47% |
| 4 | 0.98 to 1.40 | 3.01 | 1.01 | 0.997 | Pb 43% |
| 5 | 1.15 to 1.49 | 2.82 | 0.84 | 0.996 | Pb 43% |
| 6 | 1.36 to 1.54 | 2.62 | 0.66 | 0.996 | Pb 42% |
| 7 | 1.43 to 1.65 | 2.31 | 0.43 | 0.995 | Pb 38% |
| 8 | 1.48 to 1.73 | 2.06 | 0.38 | 0.994 | Pb 32% |
| 9 | 1.56 to 1.80 | 1.95 | 0.33 | 0.994 | Pb 30% |
| 10 | 1.69 to 1.84 | 1.88 | 0.31 | 0.993 | Pb 28% |
| 11 | 1.77 to 1.95 | 1.77 | 0.22 | 0.993 | Ba 27% |
| 12 | 1.86 to 2.03 | 1.64 | 0.20 | 0.992 | Ba 29% |
| 13 | 1.92 to 2.06 | 1.60 | 0.22 | 0.992 | Ba 31% |
| 14 | 1.97 to 2.11 | 1.58 | 0.20 | 0.991 | Ba 35% |
| 15 | 2.05 to 2.17 | 1.54 | 0.16 | 0.990 | Ba 39% |
| 16 | 2.12 to 2.24 | 1.50 | 0.19 | 0.990 | Ba 38% |
| 17 | 2.18 to 2.30 | 1.53 | 0.20 | 0.989 | Ba 37% |
| 18 | 2.24 to 2.35 | 1.45 | 0.20 | 0.989 | Ba 37% |
| 19 | 2.27 to 2.39 | 1.42 | 0.19 | 0.989 | Ba 37% |
| 20 | 2.31 to 2.42 | 1.39 | 0.15 | 0.988 | Ba 37% |
| 21 | 2.35 to 2.47 | 1.39 | 0.16 | 0.988 | Ba 37% |
| 22 | 2.38 to 2.51 | 1.35 | 0.16 | 0.987 | Ba 35% |
| 23 | 2.42 to 2.54 | 1.40 | 0.15 | 0.987 | Ba 35% |
| 24 | 2.47 to 2.61 | 1.40 | 0.17 | 0.986 | Ba 34% |
| 25 | 2.50 to 2.65 | 1.46 | 0.18 | 0.986 | Ba 33% |
| 26 | 2.53 to 2.68 | 1.43 | 0.17 | 0.986 | Ba 32% |
| 27 | 2.58 to 2.72 | 1.40 | 0.16 | 0.985 | Ba 33% |
| 28 | 2.63 to 2.76 | 1.42 | 0.14 | 0.985 | Ba 33% |
| 29 | 2.66 to 2.81 | 1.39 | 0.14 | 0.984 | Ba 34% |
| 30 | 2.72 to 2.85 | 1.39 | 0.15 | 0.984 | Ba 32% |
| 31 | 2.77 to 2.90 | 1.37 | 0.16 | 0.983 | Se 33% |
| 32 | 2.82 to 2.94 | 1.42 | 0.14 | 0.982 | Se 34% |
| 33 | 2.85 to 2.98 | 1.43 | 0.12 | 0.982 | Se 36% |
| 34 | 2.91 to 3.04 | 1.45 | 0.15 | 0.981 | Se 36% |
| 35 | 2.97 to 3.07 | 1.44 | 0.16 | 0.981 | Se 37% |
| 36 | 3.01 to 3.13 | 1.49 | 0.14 | 0.980 | Se 36% |
| 37 | 3.06 to 3.16 | 1.53 | 0.15 | 0.980 | Se 36% |
| 38 | 3.10 to 3.21 | 1.53 | 0.14 | 0.979 | Se 38% |
| 39 | 3.14 to 3.26 | 1.54 | 0.14 | 0.978 | Se 38% |
| 40 | 3.19 to 3.28 | 1.56 | 0.15 | 0.978 | Se 38% |
| 41 | 3.23 to 3.32 | 1.58 | 0.14 | 0.977 | Se 37% |
| 42 | 3.26 to 3.38 | 1.64 | 0.15 | 0.977 | Se 36% |
| 43 | 3.29 to 3.42 | 1.70 | 0.14 | 0.976 | Se 35% |
| 44 | 3.32 to 3.47 | 1.70 | 0.17 | 0.976 | Se 35% |
| 45 | 3.38 to 3.52 | 1.76 | 0.16 | 0.975 | Se 34% |
| 46 | 3.42 to 3.57 | 1.75 | 0.13 | 0.974 | Se 34% |
| 47 | 3.46 to 3.61 | 1.78 | 0.14 | 0.974 | Se 32% |
| 48 | 3.50 to 3.66 | 1.78 | 0.17 | 0.973 | Se 33% |
| 49 | 3.59 to 3.72 | 1.83 | 0.13 | 0.972 | Se 35% |
| 50 | 3.61 to 3.74 | 1.85 | 0.11 | 0.971 | Se 36% |
| 51 | 3.66 to 3.80 | 1.87 | 0.11 | 0.971 | Se 37% |
| 52 | 3.74 to 3.85 | 1.88 | 0.14 | 0.970 | Se 37% |
| 53 | 3.78 to 3.94 | 1.85 | 0.14 | 0.969 | Se 38% |
| 54 | 3.83 to 3.98 | 1.82 | 0.13 | 0.968 | Se 39% |
| 55 | 3.88 to 4.02 | 1.85 | 0.11 | 0.967 | Se 40% |
| 56 | 3.93 to 4.06 | 1.90 | 0.11 | 0.967 | Se 40% |
| 57 | 3.97 to 4.09 | 1.88 | 0.11 | 0.966 | Se 40% |
| 58 | 4.02 to 4.13 | 1.89 | 0.11 | 0.965 | Se 41% |
| 59 | 4.07 to 4.18 | 1.87 | 0.13 | 0.965 | Se 41% |
| 60 | 4.11 to 4.24 | 1.86 | 0.14 | 0.963 | Se 43% |
| 61 | 4.17 to 4.28 | 1.90 | 0.15 | 0.963 | Se 42% |
| 62 | 4.21 to 4.32 | 1.84 | 0.12 | 0.962 | Se 42% |
| 63 | 4.27 to 4.37 | 1.88 | 0.12 | 0.961 | Se 40% |
| 64 | 4.29 to 4.41 | 1.86 | 0.10 | 0.960 | Se 39% |
| 65 | 4.35 to 4.44 | 1.85 | 0.10 | 0.960 | Se 38% |
| 66 | 4.39 to 4.48 | 1.90 | 0.10 | 0.959 | Se 37% |
| 67 | 4.43 to 4.53 | 1.90 | 0.12 | 0.958 | Se 35% |
| 68 | 4.47 to 4.57 | 1.88 | 0.12 | 0.958 | O 37% |
| 69 | 4.51 to 4.61 | 1.88 | 0.12 | 0.957 | O 38% |
| 70 | 4.54 to 4.64 | 1.90 | 0.11 | 0.956 | O 40% |
| 71 | 4.58 to 4.70 | 1.94 | 0.15 | 0.955 | O 45% |
| 72 | 4.63 to 4.74 | 1.92 | 0.14 | 0.954 | O 45% |
| 73 | 4.68 to 4.81 | 1.94 | 0.12 | 0.953 | O 49% |
| 74 | 4.74 to 4.84 | 1.97 | 0.15 | 0.952 | O 51% |
| 75 | 4.81 to 4.91 | 1.99 | 0.20 | 0.951 | O 57% |
| 76 | 4.84 to 4.98 | 1.79 | 0.23 | 0.950 | O 53% |
| 77 | 4.89 to 5.03 | 1.84 | 0.17 | 0.949 | O 58% |
| 78 | 4.96 to 5.09 | 1.81 | 0.18 | 0.948 | O 54% |
| 79 | 5.02 to 5.15 | 1.85 | 0.19 | 0.947 | O 59% |
| 80 | 5.09 to 5.30 | 1.78 | 0.20 | 0.945 | O 61% |
| 81 | 5.21 to 5.33 | 1.99 | 0.12 | 0.943 | O 74% |
| 82 | 5.26 to 5.42 | 1.94 | 0.21 | 0.942 | O 71% |
| 83 | 5.33 to 5.45 | 2.05 | 0.11 | 0.940 | O 77% |
| 84 | 5.40 to 5.53 | 2.07 | 0.09 | 0.939 | O 80% |
| 85 | 5.46 to 5.60 | 2.09 | 0.09 | 0.937 | O 82% |
| 86 | 5.53 to 5.67 | 2.04 | 0.07 | 0.936 | O 84% |
| 87 | 5.58 to 5.72 | 2.03 | 0.07 | 0.935 | O 84% |
| 88 | 5.62 to 5.77 | 2.01 | 0.06 | 0.933 | O 85% |
| 89 | 5.65 to 5.82 | 2.01 | 0.06 | 0.932 | O 85% |
| 90 | 5.73 to 5.89 | 1.97 | 0.06 | 0.931 | O 86% |
| 91 | 5.77 to 6.00 | 1.91 | 0.08 | 0.929 | O 87% |
| 92 | 5.87 to 6.07 | 1.86 | 0.14 | 0.927 | O 89% |
| 93 | 5.97 to 6.13 | 1.75 | 0.16 | 0.925 | O 89% |
| 94 | 6.07 to 6.18 | 1.71 | 0.13 | 0.924 | O 89% |
| 95 | 6.13 to 6.25 | 1.71 | 0.14 | 0.922 | O 90% |
| 96 | 6.19 to 6.32 | 1.63 | 0.12 | 0.921 | O 91% |
| 97 | 6.22 to 6.37 | 1.64 | 0.11 | 0.920 | O 91% |
| 98 | 6.27 to 6.44 | 1.59 | 0.09 | 0.918 | O 92% |
| 99 | 6.33 to 6.51 | 1.61 | 0.11 | 0.917 | O 92% |
| 100 | 6.43 to 6.56 | 1.52 | 0.08 | 0.915 | O 92% |
| 101 | 6.50 to 6.63 | 1.49 | 0.07 | 0.913 | O 92% |
| 102 | 6.54 to 6.76 | 1.47 | 0.09 | 0.911 | O 92% |
| 103 | 6.62 to 6.82 | 1.38 | 0.09 | 0.909 | O 92% |
| 104 | 6.68 to 6.90 | 1.33 | 0.11 | 0.907 | O 92% |
| 105 | 6.74 to 6.98 | 1.36 | 0.10 | 0.905 | O 92% |
| 106 | 6.83 to 7.13 | 1.31 | 0.11 | 0.903 | O 91% |
| 107 | 6.92 to 7.17 | 1.31 | 0.13 | 0.901 | O 91% |
| 108 | 7.01 to 7.44 | 1.24 | 0.14 | 0.897 | O 89% |
| 109 | 10.77 to 10.85 | 0.50 | 0.02 | 0.784 | O 90% |
| 110 | 10.90 to 11.02 | 0.55 | 0.01 | 0.779 | O 89% |
| 111 | 10.96 to 11.05 | 0.56 | 0.02 | 0.777 | O 90% |
| 112 | 11.05 to 11.13 | 0.61 | 0.01 | 0.774 | O 91% |
| 113 | 11.16 to 11.24 | 0.59 | 0.01 | 0.771 | O 90% |
| 114 | 11.25 to 11.35 | 0.59 | 0.01 | 0.767 | O 90% |
| 115 | 11.34 to 11.42 | 0.61 | 0.02 | 0.764 | O 91% |
| 116 | 11.37 to 11.48 | 0.61 | 0.02 | 0.763 | O 91% |
| 117 | 11.43 to 11.50 | 0.60 | 0.02 | 0.761 | O 91% |
| 118 | 11.46 to 11.53 | 0.62 | 0.02 | 0.760 | O 91% |
| 119 | 11.53 to 11.60 | 0.59 | 0.02 | 0.757 | O 91% |
| 120 | 11.58 to 11.66 | 0.58 | 0.01 | 0.756 | O 91% |
| 121 | 11.65 to 11.74 | 0.58 | 0.02 | 0.753 | O 91% |
| 122 | 11.75 to 11.85 | 0.54 | 0.02 | 0.749 | O 91% |
| 123 | 11.81 to 11.90 | 0.54 | 0.04 | 0.748 | O 91% |
| 124 | 11.86 to 11.93 | 0.54 | 0.04 | 0.746 | O 91% |
| 125 | 11.88 to 11.95 | 0.53 | 0.03 | 0.745 | O 91% |
| 126 | 11.94 to 12.01 | 0.54 | 0.02 | 0.743 | O 91% |
| 127 | 12.00 to 12.20 | 0.56 | 0.03 | 0.740 | O 91% |
| 128 | 12.04 to 12.25 | 0.58 | 0.03 | 0.737 | O 92% |
| 129 | 12.15 to 12.33 | 0.60 | 0.04 | 0.733 | O 92% |
| 130 | 12.22 to 12.49 | 0.60 | 0.02 | 0.728 | O 92% |
| 131 | 12.40 to 12.63 | 0.58 | 0.02 | 0.724 | O 93% |
| 132 | 12.57 to 12.88 | 0.59 | 0.02 | 0.719 | O 93% |
| 133 | 13.37 to 13.56 | 0.36 | 0.02 | 0.688 | O 77% |
| 134 | 13.55 to 13.67 | 0.34 | 0.02 | 0.683 | O 77% |
| 135 | 13.63 to 13.74 | 0.33 | 0.02 | 0.681 | O 78% |
| 136 | 13.69 to 13.79 | 0.32 | 0.02 | 0.679 | O 78% |
| 137 | 13.74 to 13.83 | 0.33 | 0.02 | 0.677 | O 78% |
| 138 | 13.78 to 13.92 | 0.33 | 0.02 | 0.675 | O 79% |
| 139 | 13.84 to 13.99 | 0.34 | 0.02 | 0.673 | O 79% |
| 140 | 13.86 to 14.07 | 0.34 | 0.02 | 0.670 | O 80% |
| 141 | 13.93 to 14.28 | 0.35 | 0.03 | 0.667 | O 80% |
| 142 | 14.09 to 14.43 | 0.37 | 0.02 | 0.661 | O 82% |
| 143 | 14.13 to 14.67 | 0.39 | 0.02 | 0.654 | O 82% |
| 144 | 14.33 to 15.05 | 0.40 | 0.02 | 0.648 | O 83% |
| 145 | 21.28 to 21.42 | 0.60 | 0.00 | 0.410 | O 81% |
| 146 | 21.68 to 21.83 | 0.42 | 0.01 | 0.398 | O 81% |
| 147 | 22.03 to 22.10 | 0.39 | 0.05 | 0.387 | O 81% |
| 148 | 22.09 to 22.21 | 0.30 | 0.06 | 0.385 | O 81% |
| 149 | 22.18 to 22.30 | 0.34 | 0.02 | 0.382 | O 81% |
| 150 | 22.29 to 22.39 | 0.29 | 0.03 | 0.379 | O 81% |
| 151 | 22.33 to 22.45 | 0.26 | 0.03 | 0.377 | O 81% |
| 152 | 22.42 to 22.54 | 0.27 | 0.02 | 0.374 | O 81% |
| 153 | 22.49 to 22.64 | 0.28 | 0.03 | 0.372 | O 81% |
| 154 | 22.58 to 22.71 | 0.29 | 0.03 | 0.370 | O 81% |
| 155 | 22.67 to 22.81 | 0.29 | 0.03 | 0.367 | O 81% |
| 156 | 22.75 to 22.87 | 0.28 | 0.03 | 0.365 | O 81% |
| 157 | 22.84 to 22.98 | 0.28 | 0.02 | 0.363 | O 81% |
| 158 | 22.89 to 23.03 | 0.26 | 0.03 | 0.361 | O 81% |
| 159 | 22.97 to 23.08 | 0.26 | 0.03 | 0.358 | O 81% |
| 160 | 23.05 to 23.21 | 0.29 | 0.03 | 0.356 | O 82% |
| 161 | 23.15 to 23.32 | 0.28 | 0.04 | 0.353 | O 82% |
| 162 | 23.21 to 23.43 | 0.28 | 0.04 | 0.350 | O 82% |
| 163 | 23.34 to 23.55 | 0.29 | 0.03 | 0.347 | O 82% |
| 164 | 23.45 to 23.72 | 0.29 | 0.02 | 0.343 | O 83% |
| 165 | 23.61 to 23.86 | 0.27 | 0.02 | 0.339 | O 83% |
| 166 | 23.69 to 23.99 | 0.28 | 0.03 | 0.336 | O 83% |
| 167 | 23.81 to 24.17 | 0.27 | 0.03 | 0.332 | O 84% |
| 168 | 24.01 to 24.35 | 0.27 | 0.03 | 0.326 | O 85% |
| 169 | 24.31 to 24.45 | 0.28 | 0.01 | 0.320 | O 88% |
| 170 | 24.35 to 24.49 | 0.28 | 0.01 | 0.319 | O 88% |
| 171 | 24.47 to 24.55 | 0.28 | 0.01 | 0.317 | O 88% |
| 172 | 24.52 to 24.62 | 0.27 | 0.01 | 0.316 | O 88% |
| 173 | 24.55 to 24.65 | 0.27 | 0.01 | 0.315 | O 88% |
| 174 | 24.61 to 24.70 | 0.27 | 0.01 | 0.313 | O 88% |
| 175 | 24.67 to 24.75 | 0.26 | 0.02 | 0.312 | O 88% |
| 176 | 24.72 to 24.80 | 0.25 | 0.02 | 0.311 | O 88% |
| 177 | 24.75 to 24.86 | 0.26 | 0.02 | 0.309 | O 88% |
| 178 | 24.82 to 24.92 | 0.26 | 0.02 | 0.308 | O 88% |
| 179 | 24.89 to 25.01 | 0.21 | 0.02 | 0.306 | O 87% |
| 180 | 25.00 to 25.43 | 0.24 | 0.02 | 0.302 | O 87% |

#### Expansion to first order

Warming at a fixed cell builds up a thermal pressure, positive in compression, whose slope with temperature is Σ c·γᵢ/V over the modes, where c is a mode's heat capacity. Letting the cell yield turns that into α = S·Σ c·γ/V. At 300 K, Cv = 2.3747 k per atom and V = 16.086 Å³ per atom, so Cv/V = 2.0383 MPa/K.

| Direction | γ, weighted by heat capacity | Thermal pressure's slope (MPa/K) | α (10⁻⁶/K) |
| --- | --- | --- | --- |
| xx | 1.253 | 2.554 | 12.68 |
| yy | 1.488 | 3.034 | 19.98 |
| zz | 1.519 | 3.096 | 21.73 |
| yz | 0.065 | 0.133 | 23.84 |
| xz | 0.130 | 0.266 | 14.24 |
| xy | −0.009 | −0.019 | 13.33 |

The first three add up to a volume coefficient of 54.4×10⁻⁶/K, and the shears are engineering strains. The tensor's principal values are 8.7, 8.9, 36.8×10⁻⁶/K. Zero-point motion alone swells the static cell by 0.76% in volume. The heat capacity at constant pressure adds T·V·α·C·α, which is 0.0584 k per atom at 300 K.

| T (K) | γ = αBV/Cv | α along a (10⁻⁶/K) | along b | along c | α volume | Volume over the static one (%) | Cp (J/(K mol of atoms)) |
| --- | --- | --- | --- | --- | --- | --- | --- |
| 30 | 2.066 | −1.21 | 4.14 | 3.26 | 10.21 | 0.766 | 2.549 |
| 40 | 1.946 | 0.07 | 6.03 | 4.65 | 15.99 | 0.779 | 4.242 |
| 50 | 1.891 | 1.61 | 7.77 | 5.96 | 21.49 | 0.798 | 5.871 |
| 75 | 1.823 | 5.06 | 11.13 | 8.57 | 32.29 | 0.866 | 9.175 |
| 100 | 1.765 | 7.42 | 13.26 | 10.28 | 39.22 | 0.956 | 11.536 |
| 125 | 1.706 | 8.98 | 14.64 | 11.41 | 43.72 | 1.060 | 13.334 |
| 150 | 1.650 | 10.03 | 15.59 | 12.21 | 46.78 | 1.173 | 14.793 |
| 200 | 1.552 | 11.36 | 16.80 | 13.25 | 50.62 | 1.418 | 17.093 |
| 250 | 1.476 | 12.14 | 17.51 | 13.89 | 52.90 | 1.677 | 18.855 |
| 300 | 1.419 | 12.66 | 17.98 | 14.31 | 54.39 | 1.946 | 20.230 |
| 350 | 1.378 | 13.02 | 18.30 | 14.61 | 55.41 | 2.220 | 21.307 |
| 400 | 1.347 | 13.28 | 18.53 | 14.82 | 56.15 | 2.499 | 22.159 |
| 450 | 1.324 | 13.47 | 18.69 | 14.97 | 56.69 | 2.781 | 22.841 |
| 500 | 1.307 | 13.61 | 18.82 | 15.09 | 57.10 | 3.066 | 23.397 |
| 600 | 1.283 | 13.82 | 19.00 | 15.26 | 57.67 | 3.640 | 24.246 |
| 700 | 1.267 | 13.94 | 19.11 | 15.36 | 58.03 | 4.219 | 24.870 |
| 800 | 1.257 | 14.03 | 19.18 | 15.43 | 58.27 | 4.800 | 25.359 |

Under 30 K the mesh is too coarse for the few modes that count. By 900 K the strain from warming has passed 1.7% in the mean or 3% in one direction, and a theory of first order gives no value.

#### The quasi-harmonic approximation over volume

At each of these volumes the cell's shape and the atoms were relaxed in the static potential, and the phonons were calculated again. Energies are in meV per atom, the static one being measured from the static minimum.

| Change (%) | Volume (Å³/atom) | Static energy | Static pressure (GPa) | Lowest mode (THz) | Mean (THz) | Phonons' free energy at 0 K | 300 K | 600 K | 900 K | In the fit |
| --- | --- | --- | --- | --- | --- | --- | --- | --- | --- | --- |
| −3.5 | 15.523 | 3.55 | 2.108 | 0.18 | 9.821 | 60.92 | 21.04 | −83.08 | −224.21 | yes |
| −2.0 | 15.764 | 1.12 | 1.141 | 0.17 | 9.713 | 60.25 | 19.38 | −86.17 | −228.77 | yes |
| −1.0 | 15.925 | 0.27 | 0.551 | 0.16 | 9.644 | 59.83 | 18.30 | −88.20 | −231.78 | yes |
| 0.0 | 16.086 | 0.00 | 0.000 | 0.14 | 9.578 | 59.42 | 17.24 | −90.18 | −234.70 | yes |
| 1.0 | 16.246 | 0.26 | −0.513 | 0.13 | 9.514 | 59.02 | 16.22 | −92.08 | −237.52 | yes |
| 2.0 | 16.407 | 1.02 | −0.993 | 0.10 | 9.451 | 58.63 | 15.17 | −94.06 | −240.44 | yes |
| 3.5 | 16.649 | 3.02 | −1.649 | 0.05 | 9.360 | 58.06 | 13.55 | −97.11 | −244.97 | yes |
| 5.0 | 16.890 | 5.94 | −2.226 | 0.04 | 9.278 | 57.56 | 12.17 | −99.71 | −248.82 | no |
| 7.0 | 17.212 | 11.10 | −2.897 | 0.03i | 9.176 | 56.93 | 10.39 | −103.08 | −253.82 | no |
| 9.5 | 17.614 | 19.18 | −3.535 | 0.03 | 9.068 | 56.25 | 8.57 | −106.48 | −258.83 | no |

Modes that are imaginary or under 0.1 THz are left out of the sums, and take their entropy with them. So the fit uses the longest run of volumes round the static one in which a real lowest mode keeps a third of its frequency, the share that is left out changes by under 0.05%, the cell relaxed, and the results lie on smooth curves.

The static energy is fitted by a third-order Birch–Murnaghan curve, which gives the calculated pressures within 0.01 GPa, and the phonons' free energy by a parabola, which misses it at 300 K by at most 0.030 meV per atom. Their sum F is least at the equilibrium volume. There B = V·∂²F/∂V², α = (∂s/∂V)/B with s the entropy, and Cp = Cv + T·V·B·α².

| T (K) | Volume (Å³/atom) | B (GPa) | α volume (10⁻⁶/K) | The same to first order | Cp (J/(K mol of atoms)) |
| --- | --- | --- | --- | --- | --- |
| 0 | 16.2089 | 52.0 | 0.0 | 0.0 | 0.000 |
| 50 | 16.2167 | 51.7 | 24.0 | 21.5 | 5.981 |
| 75 | 16.2291 | 51.4 | 35.4 | 32.3 | 9.295 |
| 100 | 16.2449 | 51.0 | 42.9 | 39.2 | 11.651 |
| 125 | 16.2635 | 50.6 | 47.9 | 43.7 | 13.446 |
| 150 | 16.2837 | 50.2 | 51.5 | 46.8 | 14.902 |
| 200 | 16.3279 | 49.3 | 56.4 | 50.6 | 17.205 |
| 250 | 16.3755 | 48.5 | 59.8 | 52.9 | 18.979 |
| 300 | 16.4256 | 47.6 | 62.4 | 54.4 | 20.371 |
| 350 | 16.4777 | 46.7 | 64.6 | 55.4 | 21.470 |
| 400 | 16.5320 | 45.8 | 66.6 | 56.1 | 22.348 |
| 450 | 16.5880 | 44.9 | 68.5 | 56.7 | 23.063 |
| 500 | 16.6455 | 43.9 | 70.3 | 57.1 | 23.657 |

By 600 K the least free energy has left the volumes in the fit, and no value is given.

#### Error bars

The first-order calculation was repeated with a supercell of 1140 atoms, a mesh of 6×4×4 and strains of ±1.0%. Its lowest mode is 0.27 THz. At 300 K the two runs give the following.

| Run | α along a (10⁻⁶/K) | along b | along c | α volume | γ = αBV/Cv | Static B (GPa) | Cp (J/(K mol of atoms)) | Entropy (J/(K mol of atoms)) |
| --- | --- | --- | --- | --- | --- | --- | --- | --- |
| Main | 12.66 | 17.98 | 14.31 | 54.39 | 1.42 | 53.19 | 20.23 | 26.37 |
| Repeated | 15.80 | 16.70 | 13.99 | 55.36 | 1.45 | 53.26 | 20.24 | 26.38 |

The fit over volume was repeated without an outer volume.

| Fit | B (GPa) | α volume (10⁻⁶/K) |
| --- | --- | --- |
| All volumes | 47.58 | 62.41 |
| Without the smallest | 46.66 | 64.21 |

The potential was tested against r²SCAN+rVV10 in a cell of 60 atoms of ordering F1-24, at rest and with every atom moved at random by about 0.06 Å along each axis, one way and then the opposite way. The part of the forces that changes sign is harmonic, and the part that keeps its sign is anharmonic.

| Part | DFT's rms force (eV/Å) | The potential's over DFT's, by least squares | Rms miss |
| --- | --- | --- | --- |
| Harmonic | 1.5064 | 0.98 | 3% |
| Anharmonic | 0.5159 | 0.99 | 2% |

Scaling each set of constants to match DFT gives a further row. The expansion goes as the cubic constants over the square of the harmonic ones, γ as their plain ratio, B as the harmonic ones, and the entropy as −1.5R times their logarithm.

| Value | Source | Arithmetic | Change |
| --- | --- | --- | --- |
| Volume expansion, first order (10⁻⁶/K) | supercell, mesh and strain | 55.36 − 54.39 | 0.97 |
| Volume expansion, first order (10⁻⁶/K) | the two theories | 62.41 − 54.39 | 8.02 |
| Volume expansion, first order (10⁻⁶/K) | the potential against DFT | 54.39 × (0.98²/0.99 − 1) | −1.63 |
| Volume expansion, quasi-harmonic over volume (10⁻⁶/K) | the two theories | 54.39 − 62.41 | −8.02 |
| Volume expansion, quasi-harmonic over volume (10⁻⁶/K) | the fit's range | 64.21 − 62.41 | 1.80 |
| Volume expansion, quasi-harmonic over volume (10⁻⁶/K) | the potential against DFT | 62.41 × (0.98²/0.99 − 1) | −1.87 |
| Grüneisen parameter, αBV/Cv | supercell, mesh and strain | 1.45 − 1.42 | 0.03 |
| Grüneisen parameter, αBV/Cv | the two theories | 8.02 × 0.0261, which is BV/Cv in 10⁶ K | 0.21 |
| Grüneisen parameter, αBV/Cv | the potential against DFT | 1.42 × (0.98/0.99 − 1) | −0.01 |
| Cp (J/(K mol of atoms)) | supercell, mesh and strain | 20.24 − 20.23 | 0.01 |
| Cp (J/(K mol of atoms)) | the expansion's bar | 2 × 8.24/54.39 × 0.49, which is Cp − Cv | 0.15 |
| Vibrational entropy (J/(K mol of atoms)) | supercell, mesh and strain | 26.38 − 26.37 | 0.01 |
| Vibrational entropy (J/(K mol of atoms)) | the potential against DFT | 1.5R × ln 0.98 | −0.25 |
| Static bulk modulus (GPa) | supercell, mesh and strain | 53.26 − 53.19 | 0.07 |
| Static bulk modulus (GPa) | the potential against DFT | 53.19 × (1/0.98 − 1) | 1.09 |
| Bulk modulus, quasi-harmonic over volume (GPa) | the fit's range | 46.66 − 47.58 | −0.92 |
| Bulk modulus, quasi-harmonic over volume (GPa) | the potential against DFT | 47.58 × (1/0.98 − 1) | 0.97 |

A value's bar is the root of the sum of the squares of its changes, and at least one in the last place that is printed.

### Ordering F1-209

The ordering (P1, 60 atoms) was taken from DFT and relaxed again in the learned potential, since phonons need a structure at rest in the forces that are used. Its volume went from 16.192 to 16.099 Å³ per atom, a change of −0.6%, and the furthest that an atom moved within the cell was 0.058 Å. The conventional cell is then a = 8.683, b = 10.663 and c = 11.055 Å, with α = 106.9°, β = 92.4° and γ = 98.0°.

The force constants come from moving each of the 60 atoms of the primitive cell by ±0.02 Å along three axes, in a supercell of 2700 atoms whose shortest repeat is 36.5 Å. On a mesh of 8×6×6 wave vectors, which avoids Γ, the frequencies reach 25.39 THz and average 9.57 THz. The lowest is 0.13 THz, so none is imaginary.

The mesh's modes are spread as follows, per atom of the crystal. Each mode is divided among the elements by their shares of its kinetic energy.

| Frequency (THz) | All | O | Se | Pb | Ba | Sr |
| --- | --- | --- | --- | --- | --- | --- |
| 0.00 to 0.85 | 0.0084 | 0.0015 | 0.0024 | 0.0015 | 0.0021 | 0.0009 |
| 0.85 to 1.69 | 0.1244 | 0.0185 | 0.0210 | 0.0539 | 0.0203 | 0.0108 |
| 1.69 to 2.54 | 0.2601 | 0.0513 | 0.0622 | 0.0288 | 0.0832 | 0.0346 |
| 2.54 to 3.39 | 0.3296 | 0.0754 | 0.1114 | 0.0086 | 0.0869 | 0.0474 |
| 3.39 to 4.23 | 0.3043 | 0.0856 | 0.1126 | 0.0028 | 0.0575 | 0.0458 |
| 4.23 to 5.08 | 0.2756 | 0.1169 | 0.0821 | 0.0024 | 0.0332 | 0.0409 |
| 5.08 to 5.92 | 0.2079 | 0.1630 | 0.0228 | 0.0009 | 0.0083 | 0.0127 |
| 5.92 to 6.77 | 0.2086 | 0.1886 | 0.0101 | 0.0004 | 0.0053 | 0.0042 |
| 6.77 to 7.62 | 0.0811 | 0.0739 | 0.0032 | 0.0004 | 0.0022 | 0.0016 |
| 10.16 to 11.00 | 0.0383 | 0.0344 | 0.0037 | 0.0000 | 0.0000 | 0.0001 |
| 11.00 to 11.85 | 0.2117 | 0.1919 | 0.0191 | 0.0001 | 0.0003 | 0.0003 |
| 11.85 to 12.69 | 0.1486 | 0.1362 | 0.0119 | 0.0000 | 0.0002 | 0.0002 |
| 12.69 to 13.54 | 0.0161 | 0.0125 | 0.0035 | 0.0000 | 0.0000 | 0.0000 |
| 13.54 to 14.39 | 0.1600 | 0.1267 | 0.0327 | 0.0001 | 0.0002 | 0.0002 |
| 14.39 to 15.23 | 0.0253 | 0.0209 | 0.0042 | 0.0000 | 0.0001 | 0.0001 |
| 21.16 to 22.00 | 0.0333 | 0.0269 | 0.0064 | 0.0000 | 0.0000 | 0.0000 |
| 22.00 to 22.85 | 0.1671 | 0.1355 | 0.0316 | 0.0000 | 0.0000 | 0.0000 |
| 22.85 to 23.70 | 0.1411 | 0.1155 | 0.0255 | 0.0000 | 0.0000 | 0.0000 |
| 23.70 to 24.54 | 0.1153 | 0.0987 | 0.0165 | 0.0000 | 0.0000 | 0.0000 |
| 24.54 to 25.39 | 0.1432 | 0.1258 | 0.0173 | 0.0000 | 0.0000 | 0.0000 |

#### Heat capacity and entropy

With x = hν/kT, a mode adds k·x²eˣ/(eˣ − 1)² to the heat capacity, k[x/(eˣ − 1) − ln(1 − e⁻ˣ)] to the entropy, and hν/2 + kT ln(1 − e⁻ˣ) to the free energy. These are averaged over the mesh, and given per atom. The mean square frequency is 152.68 THz², which corresponds to a Debye temperature of (h/k)·√(5⟨ν²⟩/3) = 766 K.

| T (K) | Free energy (meV) | Energy (meV) | Entropy (k) | Cv (k) | Cv (J/(g K)) |
| --- | --- | --- | --- | --- | --- |
| 0 | 59.39 | 59.39 | 0.0000 | 0.0000 | 0.0000 |
| 30 | 59.30 | 59.63 | 0.1250 | 0.3053 | 0.0489 |
| 40 | 59.15 | 59.98 | 0.2407 | 0.5098 | 0.0817 |
| 50 | 58.88 | 60.50 | 0.3758 | 0.7055 | 0.1131 |
| 75 | 57.68 | 62.47 | 0.7411 | 1.0993 | 0.1762 |
| 100 | 55.70 | 65.16 | 1.0976 | 1.3779 | 0.2209 |
| 125 | 52.97 | 68.36 | 1.4286 | 1.5884 | 0.2546 |
| 150 | 49.56 | 71.97 | 1.7337 | 1.7578 | 0.2817 |
| 200 | 40.89 | 80.14 | 2.2775 | 2.0222 | 0.3241 |
| 250 | 30.03 | 89.30 | 2.7512 | 2.2220 | 0.3561 |
| 300 | 17.26 | 99.22 | 3.1705 | 2.3751 | 0.3807 |
| 350 | 2.78 | 109.72 | 3.5458 | 2.4924 | 0.3995 |
| 400 | −13.24 | 120.66 | 3.8848 | 2.5827 | 0.4140 |
| 450 | −30.66 | 131.95 | 4.1932 | 2.6527 | 0.4252 |
| 500 | −49.34 | 143.50 | 4.4756 | 2.7075 | 0.4340 |
| 600 | −90.12 | 167.19 | 4.9767 | 2.7859 | 0.4465 |
| 700 | −134.92 | 191.44 | 5.4103 | 2.8373 | 0.4548 |
| 800 | −183.22 | 216.05 | 5.7916 | 2.8727 | 0.4604 |
| 900 | −234.62 | 240.92 | 6.1315 | 2.8978 | 0.4645 |
| 1000 | −288.79 | 265.97 | 6.4378 | 2.9163 | 0.4674 |

#### Stiffness

The cell was strained by ±0.6% in each of the six Voigt directions, with shears as engineering strains, and its atoms were relaxed each time. x, y and z are the Cartesian axes in which the conventional cell's unit vectors are a = (1.000, 0.000, 0.000), b = (−0.139, 0.990, 0.001), c = (−0.043, −0.300, 0.953). Stresses are in GPa, and positive in tension.

| Strain | xx | yy | zz | yz | xz | xy | Energy (meV/atom) | Largest shift (Å) |
| --- | --- | --- | --- | --- | --- | --- | --- | --- |
| +xx | 0.412 | 0.235 | 0.255 | −0.015 | 0.000 | −0.034 | 0.125 | 0.031 |
| −xx | −0.422 | −0.248 | −0.269 | 0.013 | −0.003 | 0.035 | 0.127 | 0.046 |
| +yy | 0.232 | 0.632 | 0.187 | −0.035 | −0.037 | −0.065 | 0.193 | 0.020 |
| −yy | −0.245 | −0.678 | −0.200 | 0.034 | 0.040 | 0.071 | 0.203 | 0.019 |
| +zz | 0.255 | 0.189 | 0.618 | −0.083 | −0.029 | 0.000 | 0.187 | 0.014 |
| −zz | −0.270 | −0.199 | −0.638 | 0.086 | 0.029 | −0.002 | 0.192 | 0.014 |
| +yz | −0.018 | −0.036 | −0.086 | 0.161 | −0.012 | −0.020 | 0.049 | 0.019 |
| −yz | 0.013 | 0.034 | 0.083 | −0.161 | 0.014 | 0.020 | 0.049 | 0.020 |
| +xz | −0.005 | −0.041 | −0.034 | −0.012 | 0.239 | −0.020 | 0.073 | 0.011 |
| −xz | −0.004 | 0.037 | 0.025 | 0.014 | −0.238 | 0.019 | 0.072 | 0.010 |
| +xy | −0.036 | −0.070 | −0.001 | −0.020 | −0.019 | 0.187 | 0.057 | 0.008 |
| −xy | 0.032 | 0.066 | −0.003 | 0.020 | 0.019 | −0.187 | 0.057 | 0.007 |

Each column of the stiffness is the difference between two such stresses over 0.012. So C₁₁ = (0.412 − (−0.422))/0.012 = 69.5 GPa. Making the matrix symmetric and giving it the relaxed structure's symmetry changes no entry by more than 0.3 GPa.

| C (GPa) | xx | yy | zz | yz | xz | xy |
| --- | --- | --- | --- | --- | --- | --- |
| xx | 69.5 | 40.0 | 43.7 | −2.4 | 0.1 | −5.7 |
| yy | 40.0 | 109.2 | 32.3 | −5.8 | −6.5 | −11.3 |
| zz | 43.7 | 32.3 | 104.6 | −14.1 | −4.9 | 0.2 |
| yz | −2.4 | −5.8 | −14.1 | 26.9 | −2.2 | −3.3 |
| xz | 0.1 | −6.5 | −4.9 | −2.2 | 39.8 | −3.2 |
| xy | −5.7 | −11.3 | 0.2 | −3.3 | −3.2 | 31.2 |

Its least eigenvalue is 20.7 GPa, so it resists every strain. Its inverse is the compliance S, and one over the sum of S's upper left nine entries is the static bulk modulus under even pressure, 52.4 GPa.

#### Grüneisen parameters

The force constants were calculated again in each of the twelve strained cells. A mode with eigenvector e and angular frequency ω then has γᵢ = −⟨e|∂D/∂εᵢ|e⟩/(2ω²) = −∂ln ω/∂εᵢ, where D is the dynamical matrix, and its volume parameter is the mean of γ along x, y and z. The optical modes at Γ are these. Modes within 0.005 THz share their mean. No separate long-range electric term is added to the phonons, so the splitting of longitudinal from transverse optical modes is missing at Γ and rough near it.

| Mode | THz | Mostly | γ xx | γ yy | γ zz | γ volume |
| --- | --- | --- | --- | --- | --- | --- |
| 4 | 1.08 | Pb 58% | 0.17 | 9.55 | 3.74 | 4.49 |
| 5 | 1.37 | Pb 50% | 0.97 | 3.95 | 6.82 | 3.91 |
| 6 | 1.41 | Pb 55% | 0.85 | 5.23 | 3.68 | 3.25 |
| 7 | 1.49 | Pb 51% | 0.95 | 7.02 | 4.59 | 4.19 |
| 8 | 1.60 | Pb 54% | 2.37 | 1.91 | 0.71 | 1.66 |
| 9 | 1.67 | Pb 48% | 1.54 | 2.74 | 3.10 | 2.46 |
| 10 | 1.75 | Pb 31% | 0.71 | 3.42 | 4.26 | 2.80 |
| 11 | 1.85 | Pb 34% | 1.84 | 1.36 | 2.48 | 1.90 |
| 12 | 1.91 | Ba 28% | −0.14 | 2.74 | 1.81 | 1.47 |
| 13 | 1.98 | Ba 39% | 0.86 | 1.78 | 1.59 | 1.41 |
| 14 | 2.07 | Ba 34% | 1.86 | 1.57 | 2.09 | 1.84 |
| 15 | 2.11 | Se 36% | 0.39 | 1.71 | 1.34 | 1.15 |
| 16 | 2.14 | Se 28% | 1.69 | 1.51 | 1.38 | 1.53 |
| 17 | 2.25 | Ba 36% | 0.75 | 1.48 | 1.45 | 1.23 |
| 18 | 2.27 | Ba 44% | 1.01 | 0.73 | 0.80 | 0.85 |
| 19 | 2.31 | Ba 37% | 0.42 | 1.20 | 1.14 | 0.92 |
| 20 | 2.32 | Ba 37% | 1.15 | 1.46 | 1.08 | 1.23 |
| 21 | 2.39 | Se 36% | 0.61 | 1.43 | 0.65 | 0.90 |
| 22 | 2.42 | Ba 36% | 1.37 | 1.22 | 1.31 | 1.30 |
| 23 | 2.48 | Ba 38% | 1.65 | 1.53 | 1.51 | 1.56 |
| 24 | 2.52 | Ba 44% | 1.70 | 0.75 | 1.33 | 1.26 |
| 25 | 2.54 | Se 33% | 2.12 | 1.50 | 1.60 | 1.74 |
| 26 | 2.58 | Se 29% | 2.14 | 0.89 | 1.16 | 1.40 |
| 27 | 2.64 | Ba 45% | 2.60 | 1.27 | 1.93 | 1.93 |
| 28 | 2.66 | Se 28% | 1.23 | 1.65 | 1.30 | 1.39 |
| 29 | 2.70 | Se 37% | −0.37 | 1.79 | 0.69 | 0.70 |
| 30 | 2.78 | Ba 49% | 1.10 | 1.34 | 1.25 | 1.23 |
| 31 | 2.83 | Se 26% | 0.69 | 1.33 | 1.34 | 1.12 |
| 32 | 2.86 | Se 35% | −0.05 | 1.25 | 1.43 | 0.88 |
| 33 | 2.93 | Se 42% | 2.10 | 1.80 | 1.16 | 1.69 |
| 34 | 2.96 | Se 45% | 2.32 | 1.21 | 1.91 | 1.81 |
| 35 | 3.02 | Se 37% | 2.32 | 1.53 | 1.90 | 1.92 |
| 36 | 3.05 | Se 30% | 1.14 | 0.98 | 1.30 | 1.14 |
| 37 | 3.08 | Se 36% | 0.89 | 1.34 | 1.29 | 1.17 |
| 38 | 3.16 | Se 31% | 2.44 | 1.17 | 1.40 | 1.67 |
| 39 | 3.17 | Ba 33% | 1.52 | 1.11 | 2.34 | 1.66 |
| 40 | 3.26 | Se 35% | 2.09 | 1.96 | 1.21 | 1.76 |
| 41 | 3.29 | Sr 28% | 2.44 | 2.05 | 1.24 | 1.91 |
| 42 | 3.35 | Se 41% | 1.96 | 2.59 | 1.33 | 1.96 |
| 43 | 3.39 | Se 40% | 2.11 | 2.21 | 1.24 | 1.85 |
| 44 | 3.44 | Se 43% | 1.97 | 2.19 | 1.31 | 1.82 |
| 45 | 3.50 | Ba 44% | 2.47 | 2.67 | 1.58 | 2.24 |
| 46 | 3.54 | Se 33% | 1.40 | 2.18 | 1.63 | 1.74 |
| 47 | 3.56 | Se 34% | 1.47 | 2.62 | 1.46 | 1.85 |
| 48 | 3.60 | Se 34% | 1.92 | 1.77 | 2.41 | 2.03 |
| 49 | 3.64 | Ba 38% | 1.88 | 2.75 | 1.80 | 2.14 |
| 50 | 3.67 | Ba 32% | 1.74 | 2.34 | 2.11 | 2.06 |
| 51 | 3.70 | Ba 30% | 1.28 | 2.57 | 1.82 | 1.89 |
| 52 | 3.80 | Se 31% | 2.21 | 2.04 | 2.18 | 2.14 |
| 53 | 3.88 | O 35% | 2.10 | 2.40 | 1.55 | 2.02 |
| 54 | 3.92 | O 32% | 2.02 | 2.11 | 1.82 | 1.98 |
| 55 | 3.94 | Se 48% | 1.78 | 1.83 | 2.17 | 1.93 |
| 56 | 3.98 | Se 36% | 1.18 | 2.85 | 1.56 | 1.86 |
| 57 | 4.01 | Se 44% | 2.18 | 2.35 | 2.00 | 2.18 |
| 58 | 4.08 | Se 47% | 1.70 | 1.81 | 1.99 | 1.83 |
| 59 | 4.10 | Se 34% | 2.12 | 1.80 | 2.07 | 2.00 |
| 60 | 4.13 | Se 47% | 1.64 | 1.92 | 1.68 | 1.75 |
| 61 | 4.19 | Se 49% | 1.53 | 1.84 | 1.91 | 1.76 |
| 62 | 4.21 | Se 41% | 1.95 | 1.91 | 2.19 | 2.02 |
| 63 | 4.29 | Se 45% | 1.75 | 1.63 | 1.44 | 1.61 |
| 64 | 4.32 | Se 38% | 1.97 | 1.49 | 2.19 | 1.88 |
| 65 | 4.33 | Se 38% | 1.97 | 1.50 | 2.34 | 1.94 |
| 66 | 4.39 | Se 45% | 1.27 | 1.83 | 1.68 | 1.59 |
| 67 | 4.42 | Se 39% | 1.64 | 1.24 | 1.89 | 1.59 |
| 68 | 4.48 | O 32% | 1.70 | 2.26 | 1.97 | 1.98 |
| 69 | 4.50 | Se 31% | 1.78 | 1.28 | 2.06 | 1.71 |
| 70 | 4.57 | Se 40% | 1.83 | 1.18 | 2.20 | 1.73 |
| 71 | 4.61 | Se 33% | 1.84 | 1.17 | 2.09 | 1.70 |
| 72 | 4.62 | Se 39% | 1.54 | 2.36 | 2.04 | 1.98 |
| 73 | 4.68 | O 57% | 1.97 | 2.27 | 2.16 | 2.13 |
| 74 | 4.79 | O 52% | 1.95 | 2.02 | 2.35 | 2.11 |
| 75 | 4.83 | O 52% | 1.28 | 2.78 | 1.40 | 1.82 |
| 76 | 4.90 | O 73% | 1.54 | 2.82 | 1.83 | 2.06 |
| 77 | 4.94 | O 47% | 1.51 | 2.36 | 1.12 | 1.66 |
| 78 | 5.00 | O 51% | 1.60 | 1.96 | 1.92 | 1.83 |
| 79 | 5.03 | O 73% | 1.26 | 2.36 | 2.01 | 1.88 |
| 80 | 5.17 | O 74% | 1.90 | 1.72 | 2.26 | 1.96 |
| 81 | 5.23 | O 80% | 1.69 | 2.51 | 1.95 | 2.05 |
| 82 | 5.34 | O 81% | 1.39 | 2.41 | 1.94 | 1.92 |
| 83 | 5.38 | O 78% | 1.83 | 2.06 | 2.42 | 2.10 |
| 84 | 5.45 | O 79% | 2.14 | 1.84 | 2.22 | 2.07 |
| 85 | 5.53 | O 85% | 2.66 | 1.81 | 2.29 | 2.25 |
| 86 | 5.60 | O 84% | 1.71 | 1.72 | 1.87 | 1.77 |
| 87 | 5.69 | O 87% | 1.84 | 1.79 | 2.16 | 1.93 |
| 88 | 5.75 | O 88% | 1.45 | 2.25 | 2.24 | 1.98 |
| 89 | 5.79 | O 87% | 2.27 | 1.71 | 2.14 | 2.04 |
| 90 | 5.82 | O 80% | 2.14 | 2.10 | 1.94 | 2.06 |
| 91 | 5.89 | O 85% | 2.11 | 1.62 | 1.83 | 1.85 |
| 92 | 5.99 | O 86% | 1.62 | 1.92 | 1.80 | 1.78 |
| 93 | 6.01 | O 91% | 1.71 | 1.22 | 1.78 | 1.57 |
| 94 | 6.07 | O 92% | 2.44 | 1.46 | 1.98 | 1.96 |
| 95 | 6.15 | O 87% | 1.44 | 2.03 | 1.67 | 1.71 |
| 96 | 6.22 | O 90% | 1.63 | 1.64 | 1.87 | 1.71 |
| 97 | 6.25 | O 92% | 1.59 | 1.62 | 1.66 | 1.62 |
| 98 | 6.36 | O 93% | 1.37 | 1.59 | 1.51 | 1.49 |
| 99 | 6.40 | O 91% | 1.62 | 1.47 | 1.26 | 1.45 |
| 100 | 6.41 | O 93% | 1.41 | 1.70 | 1.40 | 1.50 |
| 101 | 6.46 | O 93% | 1.33 | 1.93 | 1.54 | 1.60 |
| 102 | 6.54 | O 92% | 1.36 | 1.32 | 1.62 | 1.43 |
| 103 | 6.65 | O 93% | 1.86 | 1.34 | 1.24 | 1.48 |
| 104 | 6.86 | O 92% | 1.39 | 0.85 | 1.09 | 1.11 |
| 105 | 6.91 | O 93% | 1.35 | 1.11 | 1.28 | 1.25 |
| 106 | 6.95 | O 94% | 1.33 | 1.66 | 1.52 | 1.51 |
| 107 | 6.97 | O 91% | 0.54 | 1.33 | 1.56 | 1.15 |
| 108 | 7.07 | O 95% | 1.35 | 1.14 | 1.18 | 1.23 |
| 109 | 10.76 | O 90% | 0.50 | 0.55 | 0.50 | 0.52 |
| 110 | 10.85 | O 90% | 0.67 | 0.67 | 0.53 | 0.62 |
| 111 | 11.05 | O 90% | 0.20 | 0.72 | 0.61 | 0.51 |
| 112 | 11.11 | O 90% | 0.28 | 0.70 | 0.70 | 0.56 |
| 113 | 11.19 | O 90% | 0.45 | 0.65 | 0.59 | 0.56 |
| 114 | 11.25 | O 89% | 0.49 | 0.72 | 0.51 | 0.57 |
| 115 | 11.35 | O 91% | 0.51 | 0.71 | 0.58 | 0.60 |
| 116 | 11.38 | O 90% | 0.64 | 0.62 | 0.64 | 0.63 |
| 117 | 11.47 | O 91% | 0.50 | 0.67 | 0.55 | 0.57 |
| 118 | 11.56 | O 91% | 0.59 | 0.63 | 0.61 | 0.61 |
| 119 | 11.63 | O 91% | 0.60 | 0.61 | 0.58 | 0.60 |
| 120 | 11.66 | O 91% | 0.52 | 0.62 | 0.56 | 0.57 |
| 121 | 11.71 | O 91% | 0.53 | 0.59 | 0.60 | 0.58 |
| 122 | 11.75 | O 91% | 0.42 | 0.65 | 0.52 | 0.53 |
| 123 | 11.79 | O 91% | 0.37 | 0.59 | 0.57 | 0.51 |
| 124 | 11.87 | O 91% | 0.37 | 0.58 | 0.55 | 0.50 |
| 125 | 11.93 | O 90% | 0.46 | 0.60 | 0.56 | 0.54 |
| 126 | 11.99 | O 91% | 0.38 | 0.61 | 0.54 | 0.51 |
| 127 | 12.02 | O 92% | 0.58 | 0.59 | 0.53 | 0.57 |
| 128 | 12.09 | O 92% | 0.55 | 0.62 | 0.54 | 0.57 |
| 129 | 12.21 | O 91% | 0.50 | 0.56 | 0.54 | 0.53 |
| 130 | 12.32 | O 92% | 0.47 | 0.64 | 0.57 | 0.56 |
| 131 | 12.44 | O 93% | 0.49 | 0.66 | 0.59 | 0.58 |
| 132 | 12.59 | O 92% | 0.53 | 0.66 | 0.57 | 0.59 |
| 133 | 13.33 | O 74% | 0.19 | 0.35 | 0.36 | 0.30 |
| 134 | 13.59 | O 78% | 0.28 | 0.41 | 0.40 | 0.36 |
| 135 | 13.67 | O 78% | 0.28 | 0.43 | 0.40 | 0.37 |
| 136 | 13.68 | O 79% | 0.22 | 0.38 | 0.45 | 0.35 |
| 137 | 13.73 | O 78% | 0.21 | 0.31 | 0.47 | 0.33 |
| 138 | 13.80 | O 79% | 0.18 | 0.31 | 0.48 | 0.33 |
| 139 | 13.82 | O 78% | 0.26 | 0.40 | 0.43 | 0.36 |
| 140 | 13.96 | O 80% | 0.30 | 0.36 | 0.37 | 0.35 |
| 141 | 14.02 | O 80% | 0.29 | 0.42 | 0.34 | 0.35 |
| 142 | 14.06 | O 80% | 0.36 | 0.24 | 0.43 | 0.34 |
| 143 | 14.16 | O 81% | 0.39 | 0.26 | 0.40 | 0.35 |
| 144 | 14.59 | O 84% | 0.34 | 0.38 | 0.50 | 0.41 |
| 145 | 21.37 | O 81% | 0.57 | 0.42 | 0.53 | 0.51 |
| 146 | 21.64 | O 81% | 0.59 | 0.50 | 0.49 | 0.53 |
| 147 | 22.10 | O 81% | 0.34 | 0.24 | 0.36 | 0.31 |
| 148 | 22.19 | O 81% | 0.41 | 0.24 | 0.40 | 0.35 |
| 149 | 22.25 | O 81% | 0.44 | 0.32 | 0.39 | 0.39 |
| 150 | 22.32 | O 81% | 0.49 | 0.29 | 0.42 | 0.40 |
| 151 | 22.34 | O 81% | 0.22 | 0.33 | 0.15 | 0.24 |
| 152 | 22.46 | O 81% | 0.35 | 0.22 | 0.30 | 0.29 |
| 153 | 22.56 | O 81% | 0.23 | 0.25 | 0.30 | 0.26 |
| 154 | 22.61 | O 81% | 0.28 | 0.26 | 0.27 | 0.27 |
| 155 | 22.66 | O 81% | 0.32 | 0.23 | 0.29 | 0.28 |
| 156 | 22.71 | O 81% | 0.32 | 0.28 | 0.31 | 0.30 |
| 157 | 22.83 | O 82% | 0.23 | 0.30 | 0.26 | 0.26 |
| 158 | 22.91 | O 81% | 0.19 | 0.22 | 0.28 | 0.23 |
| 159 | 22.97 | O 81% | 0.30 | 0.14 | 0.29 | 0.24 |
| 160 | 23.06 | O 82% | 0.32 | 0.27 | 0.35 | 0.31 |
| 161 | 23.14 | O 81% | 0.21 | 0.30 | 0.29 | 0.27 |
| 162 | 23.31 | O 82% | 0.39 | 0.22 | 0.42 | 0.34 |
| 163 | 23.33 | O 82% | 0.30 | 0.23 | 0.37 | 0.30 |
| 164 | 23.52 | O 82% | 0.35 | 0.23 | 0.39 | 0.32 |
| 165 | 23.61 | O 82% | 0.24 | 0.24 | 0.33 | 0.27 |
| 166 | 23.72 | O 84% | 0.25 | 0.26 | 0.18 | 0.23 |
| 167 | 23.91 | O 84% | 0.23 | 0.24 | 0.18 | 0.22 |
| 168 | 24.06 | O 84% | 0.36 | 0.19 | 0.35 | 0.30 |
| 169 | 24.25 | O 88% | 0.30 | 0.26 | 0.26 | 0.27 |
| 170 | 24.37 | O 89% | 0.23 | 0.31 | 0.29 | 0.28 |
| 171 | 24.50 | O 88% | 0.25 | 0.26 | 0.28 | 0.27 |
| 172 | 24.52 | O 88% | 0.24 | 0.32 | 0.28 | 0.28 |
| 173 | 24.61 | O 88% | 0.27 | 0.24 | 0.38 | 0.30 |
| 174 | 24.64 | O 88% | 0.19 | 0.31 | 0.25 | 0.25 |
| 175 | 24.69 | O 88% | 0.25 | 0.31 | 0.29 | 0.28 |
| 176 | 24.73 | O 88% | 0.28 | 0.32 | 0.27 | 0.29 |
| 177 | 24.77 | O 87% | 0.23 | 0.22 | 0.30 | 0.25 |
| 178 | 24.78 | O 88% | 0.12 | 0.36 | 0.20 | 0.23 |
| 179 | 24.82 | O 88% | 0.19 | 0.34 | 0.26 | 0.26 |
| 180 | 24.95 | O 88% | 0.09 | 0.35 | 0.19 | 0.21 |

Over the whole mesh, with the branches numbered by frequency at each wave vector:

| Branch | Range (THz) | Mean γ | Its standard deviation | Heat capacity at 300 K (k) | Mostly |
| --- | --- | --- | --- | --- | --- |
| 1 | 0.13 to 1.14 | 2.94 | 1.30 | 0.998 | Pb 33% |
| 2 | 0.27 to 1.26 | 2.94 | 1.12 | 0.998 | Pb 40% |
| 3 | 0.50 to 1.45 | 3.31 | 1.21 | 0.997 | Pb 50% |
| 4 | 1.08 to 1.47 | 2.93 | 0.88 | 0.996 | Pb 48% |
| 5 | 1.23 to 1.52 | 2.69 | 0.54 | 0.996 | Pb 45% |
| 6 | 1.43 to 1.62 | 2.61 | 0.64 | 0.995 | Pb 47% |
| 7 | 1.46 to 1.69 | 2.40 | 0.61 | 0.995 | Pb 38% |
| 8 | 1.54 to 1.75 | 2.20 | 0.49 | 0.994 | Pb 29% |
| 9 | 1.61 to 1.81 | 2.10 | 0.38 | 0.994 | Pb 26% |
| 10 | 1.71 to 1.89 | 2.03 | 0.43 | 0.993 | Ba 25% |
| 11 | 1.77 to 1.95 | 1.91 | 0.30 | 0.993 | Ba 25% |
| 12 | 1.85 to 1.99 | 1.72 | 0.27 | 0.992 | Ba 27% |
| 13 | 1.91 to 2.06 | 1.61 | 0.27 | 0.992 | Ba 29% |
| 14 | 1.97 to 2.11 | 1.59 | 0.27 | 0.991 | Ba 30% |
| 15 | 2.05 to 2.17 | 1.45 | 0.23 | 0.991 | Ba 33% |
| 16 | 2.12 to 2.22 | 1.46 | 0.19 | 0.990 | Ba 33% |
| 17 | 2.16 to 2.28 | 1.34 | 0.21 | 0.990 | Ba 35% |
| 18 | 2.21 to 2.33 | 1.31 | 0.18 | 0.989 | Ba 35% |
| 19 | 2.26 to 2.37 | 1.37 | 0.18 | 0.989 | Ba 35% |
| 20 | 2.31 to 2.42 | 1.34 | 0.18 | 0.988 | Ba 37% |
| 21 | 2.36 to 2.47 | 1.32 | 0.20 | 0.988 | Ba 37% |
| 22 | 2.39 to 2.51 | 1.33 | 0.21 | 0.987 | Ba 37% |
| 23 | 2.43 to 2.54 | 1.30 | 0.20 | 0.987 | Ba 38% |
| 24 | 2.47 to 2.60 | 1.36 | 0.21 | 0.986 | Ba 34% |
| 25 | 2.49 to 2.64 | 1.39 | 0.20 | 0.986 | Ba 34% |
| 26 | 2.52 to 2.69 | 1.39 | 0.17 | 0.985 | Ba 32% |
| 27 | 2.58 to 2.73 | 1.38 | 0.18 | 0.985 | Ba 33% |
| 28 | 2.62 to 2.79 | 1.33 | 0.19 | 0.985 | Se 31% |
| 29 | 2.67 to 2.82 | 1.32 | 0.19 | 0.984 | Se 31% |
| 30 | 2.71 to 2.87 | 1.34 | 0.16 | 0.984 | Se 31% |
| 31 | 2.76 to 2.89 | 1.35 | 0.16 | 0.983 | Se 33% |
| 32 | 2.81 to 2.94 | 1.44 | 0.20 | 0.983 | Se 33% |
| 33 | 2.87 to 2.97 | 1.49 | 0.19 | 0.982 | Se 34% |
| 34 | 2.89 to 3.01 | 1.51 | 0.19 | 0.981 | Se 35% |
| 35 | 2.93 to 3.07 | 1.48 | 0.17 | 0.981 | Se 36% |
| 36 | 3.01 to 3.11 | 1.50 | 0.16 | 0.980 | Se 36% |
| 37 | 3.03 to 3.14 | 1.49 | 0.15 | 0.980 | Se 37% |
| 38 | 3.07 to 3.19 | 1.51 | 0.15 | 0.979 | Se 36% |
| 39 | 3.13 to 3.23 | 1.50 | 0.16 | 0.979 | Se 36% |
| 40 | 3.15 to 3.28 | 1.56 | 0.15 | 0.978 | Se 37% |
| 41 | 3.19 to 3.33 | 1.60 | 0.19 | 0.978 | Se 36% |
| 42 | 3.23 to 3.36 | 1.62 | 0.19 | 0.977 | Se 38% |
| 43 | 3.28 to 3.43 | 1.68 | 0.18 | 0.976 | Se 36% |
| 44 | 3.33 to 3.47 | 1.73 | 0.17 | 0.976 | Se 35% |
| 45 | 3.37 to 3.51 | 1.76 | 0.18 | 0.975 | Se 33% |
| 46 | 3.42 to 3.56 | 1.80 | 0.18 | 0.974 | Se 33% |
| 47 | 3.46 to 3.60 | 1.82 | 0.17 | 0.974 | Se 33% |
| 48 | 3.52 to 3.66 | 1.82 | 0.17 | 0.973 | Se 32% |
| 49 | 3.54 to 3.71 | 1.85 | 0.17 | 0.972 | Se 33% |
| 50 | 3.61 to 3.77 | 1.87 | 0.17 | 0.972 | Se 34% |
| 51 | 3.67 to 3.81 | 1.91 | 0.14 | 0.971 | Se 36% |
| 52 | 3.71 to 3.84 | 1.94 | 0.12 | 0.970 | Se 36% |
| 53 | 3.76 to 3.90 | 1.94 | 0.14 | 0.969 | Se 37% |
| 54 | 3.82 to 3.96 | 1.93 | 0.14 | 0.968 | Se 37% |
| 55 | 3.89 to 3.99 | 1.98 | 0.14 | 0.968 | Se 39% |
| 56 | 3.92 to 4.03 | 2.00 | 0.16 | 0.967 | Se 39% |
| 57 | 3.98 to 4.06 | 1.99 | 0.13 | 0.966 | Se 40% |
| 58 | 4.01 to 4.11 | 2.00 | 0.17 | 0.966 | Se 41% |
| 59 | 4.05 to 4.16 | 1.96 | 0.13 | 0.965 | Se 41% |
| 60 | 4.09 to 4.18 | 1.93 | 0.16 | 0.964 | Se 42% |
| 61 | 4.12 to 4.24 | 1.92 | 0.11 | 0.963 | Se 43% |
| 62 | 4.17 to 4.28 | 1.90 | 0.12 | 0.963 | Se 41% |
| 63 | 4.21 to 4.33 | 1.88 | 0.12 | 0.962 | Se 40% |
| 64 | 4.27 to 4.36 | 1.88 | 0.11 | 0.961 | Se 40% |
| 65 | 4.31 to 4.39 | 1.90 | 0.09 | 0.961 | Se 39% |
| 66 | 4.36 to 4.44 | 1.87 | 0.10 | 0.960 | Se 38% |
| 67 | 4.41 to 4.49 | 1.90 | 0.09 | 0.959 | Se 36% |
| 68 | 4.45 to 4.53 | 1.91 | 0.12 | 0.958 | Se 35% |
| 69 | 4.48 to 4.62 | 1.87 | 0.18 | 0.957 | O 37% |
| 70 | 4.54 to 4.65 | 1.84 | 0.14 | 0.956 | O 36% |
| 71 | 4.57 to 4.71 | 1.94 | 0.17 | 0.956 | O 43% |
| 72 | 4.62 to 4.77 | 1.93 | 0.13 | 0.955 | O 48% |
| 73 | 4.68 to 4.84 | 1.94 | 0.14 | 0.953 | O 51% |
| 74 | 4.77 to 4.86 | 1.88 | 0.11 | 0.952 | O 52% |
| 75 | 4.81 to 4.92 | 1.84 | 0.15 | 0.951 | O 56% |
| 76 | 4.86 to 4.96 | 1.80 | 0.14 | 0.950 | O 54% |
| 77 | 4.90 to 5.00 | 1.77 | 0.12 | 0.949 | O 56% |
| 78 | 4.97 to 5.09 | 1.74 | 0.15 | 0.948 | O 58% |
| 79 | 5.05 to 5.15 | 1.80 | 0.17 | 0.946 | O 64% |
| 80 | 5.10 to 5.26 | 1.84 | 0.17 | 0.945 | O 64% |
| 81 | 5.17 to 5.30 | 1.92 | 0.13 | 0.943 | O 68% |
| 82 | 5.22 to 5.36 | 1.99 | 0.11 | 0.942 | O 79% |
| 83 | 5.31 to 5.43 | 2.00 | 0.11 | 0.941 | O 74% |
| 84 | 5.39 to 5.50 | 2.00 | 0.12 | 0.939 | O 77% |
| 85 | 5.45 to 5.56 | 2.06 | 0.12 | 0.938 | O 79% |
| 86 | 5.52 to 5.63 | 2.01 | 0.12 | 0.936 | O 84% |
| 87 | 5.57 to 5.73 | 1.97 | 0.10 | 0.934 | O 86% |
| 88 | 5.64 to 5.78 | 1.99 | 0.08 | 0.933 | O 86% |
| 89 | 5.71 to 5.84 | 1.97 | 0.08 | 0.932 | O 86% |
| 90 | 5.75 to 5.91 | 1.97 | 0.09 | 0.930 | O 86% |
| 91 | 5.83 to 5.98 | 1.89 | 0.08 | 0.929 | O 87% |
| 92 | 5.91 to 6.05 | 1.83 | 0.10 | 0.927 | O 88% |
| 93 | 6.01 to 6.11 | 1.74 | 0.11 | 0.925 | O 89% |
| 94 | 6.06 to 6.16 | 1.74 | 0.09 | 0.924 | O 89% |
| 95 | 6.12 to 6.23 | 1.72 | 0.10 | 0.923 | O 90% |
| 96 | 6.18 to 6.27 | 1.69 | 0.08 | 0.921 | O 89% |
| 97 | 6.23 to 6.33 | 1.68 | 0.07 | 0.920 | O 90% |
| 98 | 6.29 to 6.41 | 1.57 | 0.09 | 0.918 | O 91% |
| 99 | 6.34 to 6.50 | 1.48 | 0.08 | 0.917 | O 92% |
| 100 | 6.42 to 6.53 | 1.46 | 0.07 | 0.915 | O 92% |
| 101 | 6.46 to 6.62 | 1.45 | 0.07 | 0.914 | O 92% |
| 102 | 6.55 to 6.74 | 1.40 | 0.08 | 0.911 | O 92% |
| 103 | 6.61 to 6.83 | 1.38 | 0.07 | 0.909 | O 92% |
| 104 | 6.71 to 6.93 | 1.31 | 0.08 | 0.907 | O 91% |
| 105 | 6.80 to 7.01 | 1.30 | 0.11 | 0.904 | O 91% |
| 106 | 6.86 to 7.12 | 1.25 | 0.09 | 0.902 | O 91% |
| 107 | 6.97 to 7.21 | 1.32 | 0.11 | 0.900 | O 91% |
| 108 | 7.04 to 7.46 | 1.26 | 0.12 | 0.896 | O 90% |
| 109 | 10.74 to 10.84 | 0.54 | 0.03 | 0.785 | O 90% |
| 110 | 10.83 to 10.92 | 0.62 | 0.03 | 0.782 | O 90% |
| 111 | 10.97 to 11.08 | 0.55 | 0.01 | 0.777 | O 90% |
| 112 | 11.10 to 11.17 | 0.54 | 0.01 | 0.773 | O 91% |
| 113 | 11.19 to 11.24 | 0.56 | 0.02 | 0.770 | O 90% |
| 114 | 11.25 to 11.30 | 0.59 | 0.02 | 0.768 | O 90% |
| 115 | 11.32 to 11.38 | 0.60 | 0.01 | 0.765 | O 91% |
| 116 | 11.37 to 11.47 | 0.62 | 0.01 | 0.763 | O 91% |
| 117 | 11.45 to 11.54 | 0.58 | 0.01 | 0.760 | O 91% |
| 118 | 11.49 to 11.59 | 0.58 | 0.02 | 0.759 | O 91% |
| 119 | 11.55 to 11.65 | 0.57 | 0.02 | 0.756 | O 91% |
| 120 | 11.63 to 11.71 | 0.58 | 0.03 | 0.754 | O 91% |
| 121 | 11.69 to 11.78 | 0.54 | 0.02 | 0.751 | O 91% |
| 122 | 11.74 to 11.83 | 0.54 | 0.02 | 0.750 | O 91% |
| 123 | 11.79 to 11.87 | 0.55 | 0.02 | 0.748 | O 91% |
| 124 | 11.84 to 11.92 | 0.54 | 0.02 | 0.747 | O 91% |
| 125 | 11.87 to 11.95 | 0.53 | 0.02 | 0.745 | O 91% |
| 126 | 11.93 to 12.01 | 0.53 | 0.01 | 0.743 | O 91% |
| 127 | 11.98 to 12.19 | 0.54 | 0.03 | 0.740 | O 91% |
| 128 | 12.05 to 12.26 | 0.56 | 0.03 | 0.737 | O 92% |
| 129 | 12.16 to 12.32 | 0.59 | 0.03 | 0.733 | O 92% |
| 130 | 12.24 to 12.48 | 0.57 | 0.03 | 0.728 | O 92% |
| 131 | 12.42 to 12.64 | 0.58 | 0.02 | 0.724 | O 92% |
| 132 | 12.56 to 12.89 | 0.60 | 0.01 | 0.719 | O 93% |
| 133 | 13.35 to 13.56 | 0.35 | 0.02 | 0.688 | O 77% |
| 134 | 13.58 to 13.65 | 0.36 | 0.01 | 0.684 | O 77% |
| 135 | 13.61 to 13.73 | 0.35 | 0.02 | 0.682 | O 78% |
| 136 | 13.66 to 13.75 | 0.34 | 0.02 | 0.680 | O 78% |
| 137 | 13.70 to 13.84 | 0.33 | 0.02 | 0.678 | O 79% |
| 138 | 13.77 to 13.89 | 0.34 | 0.02 | 0.675 | O 79% |
| 139 | 13.82 to 13.99 | 0.34 | 0.02 | 0.673 | O 79% |
| 140 | 13.85 to 14.06 | 0.34 | 0.02 | 0.671 | O 80% |
| 141 | 13.93 to 14.28 | 0.35 | 0.03 | 0.667 | O 80% |
| 142 | 14.05 to 14.40 | 0.39 | 0.02 | 0.661 | O 82% |
| 143 | 14.15 to 14.72 | 0.39 | 0.02 | 0.654 | O 82% |
| 144 | 14.39 to 15.05 | 0.39 | 0.02 | 0.648 | O 83% |
| 145 | 21.39 to 21.59 | 0.51 | 0.01 | 0.406 | O 81% |
| 146 | 21.60 to 21.82 | 0.52 | 0.01 | 0.400 | O 81% |
| 147 | 22.03 to 22.12 | 0.36 | 0.02 | 0.387 | O 81% |
| 148 | 22.14 to 22.26 | 0.34 | 0.03 | 0.383 | O 81% |
| 149 | 22.20 to 22.33 | 0.33 | 0.04 | 0.381 | O 81% |
| 150 | 22.26 to 22.39 | 0.32 | 0.04 | 0.379 | O 81% |
| 151 | 22.35 to 22.48 | 0.30 | 0.02 | 0.377 | O 81% |
| 152 | 22.44 to 22.56 | 0.29 | 0.02 | 0.374 | O 81% |
| 153 | 22.53 to 22.64 | 0.28 | 0.02 | 0.372 | O 81% |
| 154 | 22.57 to 22.72 | 0.29 | 0.02 | 0.370 | O 81% |
| 155 | 22.67 to 22.84 | 0.29 | 0.03 | 0.367 | O 81% |
| 156 | 22.72 to 22.89 | 0.27 | 0.02 | 0.365 | O 81% |
| 157 | 22.81 to 22.94 | 0.28 | 0.03 | 0.363 | O 81% |
| 158 | 22.90 to 23.02 | 0.25 | 0.03 | 0.361 | O 82% |
| 159 | 22.95 to 23.12 | 0.26 | 0.03 | 0.359 | O 81% |
| 160 | 23.04 to 23.23 | 0.30 | 0.04 | 0.356 | O 82% |
| 161 | 23.14 to 23.33 | 0.29 | 0.03 | 0.353 | O 82% |
| 162 | 23.23 to 23.44 | 0.28 | 0.04 | 0.350 | O 82% |
| 163 | 23.32 to 23.54 | 0.28 | 0.04 | 0.347 | O 82% |
| 164 | 23.44 to 23.69 | 0.28 | 0.03 | 0.343 | O 83% |
| 165 | 23.58 to 23.86 | 0.28 | 0.03 | 0.339 | O 83% |
| 166 | 23.66 to 23.97 | 0.28 | 0.03 | 0.336 | O 83% |
| 167 | 23.80 to 24.16 | 0.27 | 0.04 | 0.332 | O 83% |
| 168 | 23.99 to 24.26 | 0.25 | 0.03 | 0.327 | O 85% |
| 169 | 24.24 to 24.39 | 0.27 | 0.01 | 0.323 | O 87% |
| 170 | 24.33 to 24.48 | 0.28 | 0.01 | 0.320 | O 87% |
| 171 | 24.45 to 24.54 | 0.27 | 0.01 | 0.318 | O 88% |
| 172 | 24.50 to 24.61 | 0.28 | 0.01 | 0.316 | O 88% |
| 173 | 24.58 to 24.65 | 0.27 | 0.01 | 0.314 | O 88% |
| 174 | 24.62 to 24.69 | 0.28 | 0.01 | 0.313 | O 88% |
| 175 | 24.68 to 24.74 | 0.26 | 0.02 | 0.312 | O 88% |
| 176 | 24.72 to 24.76 | 0.26 | 0.01 | 0.311 | O 88% |
| 177 | 24.74 to 24.84 | 0.25 | 0.02 | 0.310 | O 88% |
| 178 | 24.78 to 24.87 | 0.25 | 0.01 | 0.309 | O 88% |
| 179 | 24.81 to 24.95 | 0.28 | 0.03 | 0.308 | O 87% |
| 180 | 24.91 to 25.39 | 0.25 | 0.02 | 0.304 | O 87% |

#### Expansion to first order

Warming at a fixed cell builds up a thermal pressure, positive in compression, whose slope with temperature is Σ c·γᵢ/V over the modes, where c is a mode's heat capacity. Letting the cell yield turns that into α = S·Σ c·γ/V. At 300 K, Cv = 2.3751 k per atom and V = 16.099 Å³ per atom, so Cv/V = 2.0369 MPa/K.

| Direction | γ, weighted by heat capacity | Thermal pressure's slope (MPa/K) | α (10⁻⁶/K) |
| --- | --- | --- | --- |
| xx | 1.264 | 2.575 | 16.07 |
| yy | 1.522 | 3.100 | 19.99 |
| zz | 1.448 | 2.950 | 17.32 |
| yz | −0.087 | −0.177 | 10.81 |
| xz | 0.098 | 0.201 | 12.02 |
| xy | 0.006 | 0.011 | 12.86 |

The first three add up to a volume coefficient of 53.4×10⁻⁶/K, and the shears are engineering strains. The tensor's principal values are 10.3, 13.2, 29.8×10⁻⁶/K. Zero-point motion alone swells the static cell by 0.76% in volume. The heat capacity at constant pressure adds T·V·α·C·α, which is 0.0542 k per atom at 300 K.

| T (K) | γ = αBV/Cv | α along a (10⁻⁶/K) | along b | along c | α volume | Volume over the static one (%) | Cp (J/(K mol of atoms)) |
| --- | --- | --- | --- | --- | --- | --- | --- |
| 30 | 1.890 | 0.41 | 4.47 | 2.96 | 9.44 | 0.766 | 2.540 |
| 40 | 1.816 | 2.05 | 6.45 | 4.36 | 15.15 | 0.779 | 4.244 |
| 50 | 1.785 | 3.88 | 8.21 | 5.69 | 20.61 | 0.796 | 5.878 |
| 75 | 1.743 | 7.78 | 11.51 | 8.35 | 31.35 | 0.862 | 9.180 |
| 100 | 1.696 | 10.37 | 13.58 | 10.08 | 38.24 | 0.950 | 11.535 |
| 125 | 1.644 | 12.05 | 14.93 | 11.24 | 42.71 | 1.052 | 13.328 |
| 150 | 1.591 | 13.19 | 15.85 | 12.05 | 45.77 | 1.162 | 14.782 |
| 200 | 1.499 | 14.63 | 17.01 | 13.09 | 49.60 | 1.402 | 17.074 |
| 250 | 1.427 | 15.49 | 17.70 | 13.72 | 51.88 | 1.656 | 18.830 |
| 300 | 1.374 | 16.06 | 18.14 | 14.14 | 53.37 | 1.919 | 20.198 |
| 350 | 1.334 | 16.46 | 18.44 | 14.43 | 54.41 | 2.189 | 21.269 |
| 400 | 1.305 | 16.75 | 18.66 | 14.63 | 55.15 | 2.463 | 22.115 |
| 450 | 1.283 | 16.96 | 18.82 | 14.79 | 55.69 | 2.740 | 22.791 |
| 500 | 1.267 | 17.13 | 18.94 | 14.90 | 56.11 | 3.019 | 23.340 |
| 600 | 1.244 | 17.35 | 19.10 | 15.06 | 56.68 | 3.584 | 24.177 |
| 700 | 1.229 | 17.50 | 19.20 | 15.17 | 57.05 | 4.152 | 24.789 |
| 800 | 1.219 | 17.60 | 19.27 | 15.24 | 57.30 | 4.724 | 25.266 |
| 900 | 1.212 | 17.66 | 19.32 | 15.28 | 57.47 | 5.298 | 25.656 |

Under 30 K the mesh is too coarse for the few modes that count. By 1000 K the strain from warming has passed 1.7% in the mean or 3% in one direction, and a theory of first order gives no value.

#### The quasi-harmonic approximation over volume

At each of these volumes the cell's shape and the atoms were relaxed in the static potential, and the phonons were calculated again. Energies are in meV per atom, the static one being measured from the static minimum.

| Change (%) | Volume (Å³/atom) | Static energy | Static pressure (GPa) | Lowest mode (THz) | Mean (THz) | Phonons' free energy at 0 K | 300 K | 600 K | 900 K | In the fit |
| --- | --- | --- | --- | --- | --- | --- | --- | --- | --- | --- |
| −3.5 | 15.535 | 3.50 | 2.077 | 0.18 | 9.812 | 60.87 | 20.91 | −83.32 | −224.57 | yes |
| −2.0 | 15.777 | 1.10 | 1.124 | 0.16 | 9.706 | 60.21 | 19.29 | −86.35 | −229.04 | yes |
| −1.0 | 15.938 | 0.27 | 0.541 | 0.14 | 9.637 | 59.78 | 18.21 | −88.37 | −232.02 | yes |
| 0.0 | 16.099 | 0.00 | 0.000 | 0.13 | 9.574 | 59.39 | 17.26 | −90.12 | −234.62 | yes |
| 1.0 | 16.260 | 0.26 | −0.508 | 0.12 | 9.511 | 59.00 | 16.27 | −91.97 | −237.35 | yes |
| 2.0 | 16.421 | 1.01 | −0.979 | 0.12 | 9.448 | 58.61 | 15.22 | −93.95 | −240.27 | yes |
| 3.5 | 16.662 | 2.98 | −1.631 | 0.10 | 9.360 | 58.07 | 13.80 | −96.60 | −244.20 | yes |
| 5.0 | 16.903 | 5.89 | −2.209 | 0.07 | 9.275 | 57.54 | 12.28 | −99.47 | −248.45 | yes |
| 7.0 | 17.225 | 11.02 | −2.886 | 0.02 | 9.169 | 56.88 | 10.31 | −103.22 | −254.02 | no |
| 9.5 | 17.628 | 19.16 | −3.553 | 0.05i | 9.058 | 56.19 | 8.17 | −107.30 | −260.07 | no |

Modes that are imaginary or under 0.1 THz are left out of the sums, and take their entropy with them. So the fit uses the longest run of volumes round the static one in which a real lowest mode keeps a third of its frequency, the share that is left out changes by under 0.05%, the cell relaxed, and the results lie on smooth curves.

The static energy is fitted by a third-order Birch–Murnaghan curve, which gives the calculated pressures within 0.01 GPa, and the phonons' free energy by a parabola, which misses it at 300 K by at most 0.063 meV per atom. Their sum F is least at the equilibrium volume. There B = V·∂²F/∂V², α = (∂s/∂V)/B with s the entropy, and Cp = Cv + T·V·B·α².

| T (K) | Volume (Å³/atom) | B (GPa) | α volume (10⁻⁶/K) | The same to first order | Cp (J/(K mol of atoms)) |
| --- | --- | --- | --- | --- | --- |
| 0 | 16.2210 | 51.4 | 0.0 | 0.0 | 0.000 |
| 50 | 16.2278 | 51.2 | 21.8 | 20.6 | 5.986 |
| 75 | 16.2391 | 50.9 | 32.9 | 31.3 | 9.295 |
| 100 | 16.2538 | 50.6 | 40.2 | 38.2 | 11.643 |
| 125 | 16.2713 | 50.3 | 45.0 | 42.7 | 13.430 |
| 150 | 16.2904 | 49.9 | 48.4 | 45.8 | 14.878 |
| 200 | 16.3318 | 49.2 | 52.9 | 49.6 | 17.168 |
| 250 | 16.3763 | 48.5 | 55.9 | 51.9 | 18.926 |
| 300 | 16.4232 | 47.8 | 58.2 | 53.4 | 20.300 |
| 350 | 16.4717 | 47.0 | 60.0 | 54.4 | 21.380 |
| 400 | 16.5220 | 46.3 | 61.6 | 55.1 | 22.237 |
| 450 | 16.5737 | 45.6 | 63.0 | 55.7 | 22.927 |
| 500 | 16.6264 | 44.8 | 64.2 | 56.1 | 23.494 |
| 600 | 16.7355 | 43.4 | 66.6 | 56.7 | 24.375 |
| 700 | 16.8491 | 41.9 | 68.8 | 57.1 | 25.044 |

By 800 K the least free energy has left the volumes in the fit, and no value is given.

#### Error bars

The first-order calculation was repeated with a supercell of 1140 atoms, a mesh of 6×4×4 and strains of ±1.0%. Its lowest mode is 0.29 THz. At 300 K the two runs give the following.

| Run | α along a (10⁻⁶/K) | along b | along c | α volume | γ = αBV/Cv | Static B (GPa) | Cp (J/(K mol of atoms)) | Entropy (J/(K mol of atoms)) |
| --- | --- | --- | --- | --- | --- | --- | --- | --- |
| Main | 16.06 | 18.14 | 14.14 | 53.37 | 1.37 | 52.42 | 20.20 | 26.36 |
| Repeated | 19.11 | 17.03 | 12.38 | 54.49 | 1.40 | 52.50 | 20.21 | 26.36 |

The fit over volume was repeated without an outer volume.

| Fit | B (GPa) | α volume (10⁻⁶/K) |
| --- | --- | --- |
| All volumes | 47.77 | 58.20 |
| Without the smallest | 47.01 | 59.15 |
| Without the largest | 48.65 | 55.98 |

The potential was tested against r²SCAN+rVV10 in a cell of 60 atoms of ordering F1-209, at rest and with every atom moved at random by about 0.06 Å along each axis, one way and then the opposite way. The part of the forces that changes sign is harmonic, and the part that keeps its sign is anharmonic.

| Part | DFT's rms force (eV/Å) | The potential's over DFT's, by least squares | Rms miss |
| --- | --- | --- | --- |
| Harmonic | 1.5057 | 0.98 | 3% |
| Anharmonic | 0.5275 | 0.99 | 2% |

Scaling each set of constants to match DFT gives a further row. The expansion goes as the cubic constants over the square of the harmonic ones, γ as their plain ratio, B as the harmonic ones, and the entropy as −1.5R times their logarithm.

| Value | Source | Arithmetic | Change |
| --- | --- | --- | --- |
| Volume expansion, first order (10⁻⁶/K) | supercell, mesh and strain | 54.49 − 53.37 | 1.12 |
| Volume expansion, first order (10⁻⁶/K) | the two theories | 58.20 − 53.37 | 4.83 |
| Volume expansion, first order (10⁻⁶/K) | the potential against DFT | 53.37 × (0.98²/0.99 − 1) | −1.60 |
| Volume expansion, quasi-harmonic over volume (10⁻⁶/K) | the two theories | 53.37 − 58.20 | −4.83 |
| Volume expansion, quasi-harmonic over volume (10⁻⁶/K) | the fit's range | 55.98 − 58.20 | −2.22 |
| Volume expansion, quasi-harmonic over volume (10⁻⁶/K) | the potential against DFT | 58.20 × (0.98²/0.99 − 1) | −1.74 |
| Grüneisen parameter, αBV/Cv | supercell, mesh and strain | 1.40 − 1.37 | 0.03 |
| Grüneisen parameter, αBV/Cv | the two theories | 4.83 × 0.0257, which is BV/Cv in 10⁶ K | 0.12 |
| Grüneisen parameter, αBV/Cv | the potential against DFT | 1.37 × (0.98/0.99 − 1) | −0.01 |
| Cp (J/(K mol of atoms)) | supercell, mesh and strain | 20.21 − 20.20 | 0.01 |
| Cp (J/(K mol of atoms)) | the expansion's bar | 2 × 5.21/53.37 × 0.45, which is Cp − Cv | 0.09 |
| Vibrational entropy (J/(K mol of atoms)) | supercell, mesh and strain | 26.36 − 26.36 | 0.00 |
| Vibrational entropy (J/(K mol of atoms)) | the potential against DFT | 1.5R × ln 0.98 | −0.25 |
| Static bulk modulus (GPa) | supercell, mesh and strain | 52.50 − 52.42 | 0.08 |
| Static bulk modulus (GPa) | the potential against DFT | 52.42 × (1/0.98 − 1) | 1.07 |
| Bulk modulus, quasi-harmonic over volume (GPa) | the fit's range | 48.65 − 47.77 | 0.88 |
| Bulk modulus, quasi-harmonic over volume (GPa) | the potential against DFT | 47.77 × (1/0.98 − 1) | 0.97 |

A value's bar is the root of the sum of the squares of its changes, and at least one in the last place that is printed.

### Ordering S18

The ordering (P-1, 60 atoms) was taken from DFT and relaxed again in the learned potential, since phonons need a structure at rest in the forces that are used. Its volume went from 16.181 to 16.093 Å³ per atom, a change of −0.5%, and the furthest that an atom moved within the cell was 0.041 Å. The conventional cell is then a = 10.642, b = 10.663 and c = 11.082 Å, with α = 102.2°, β = 108.0° and γ = 117.3°.

The force constants come from moving each of the 60 atoms of the primitive cell by ±0.02 Å along three axes, in a supercell of 2520 atoms whose shortest repeat is 36.3 Å. On a mesh of 6×6×6 wave vectors, which avoids Γ, the frequencies reach 25.32 THz and average 9.57 THz. As interpolated, the lowest is imaginary, at 0.82i THz, and the 0.13% of the modes that are imaginary or under 0.1 THz are left out of every sum.

The softest interpolated modes were calculated again in supercells that hold their wave vectors, which are given in the conventional cell's reciprocal axes.

| q | Atoms in the supercell | Lowest mode as interpolated (THz) | Calculated directly (THz) |
| --- | --- | --- | --- |
| (1/2, 1/2, 0) | 120 | 0.88i | 0.80i |

The mesh's modes are spread as follows, per atom of the crystal. Each mode is divided among the elements by their shares of its kinetic energy.

| Frequency (THz) | All | O | Se | Sr | Ba | Pb |
| --- | --- | --- | --- | --- | --- | --- |
| 0.00 to 0.84 | 0.0165 | 0.0052 | 0.0041 | 0.0019 | 0.0028 | 0.0025 |
| 0.84 to 1.69 | 0.1299 | 0.0239 | 0.0218 | 0.0151 | 0.0200 | 0.0491 |
| 1.69 to 2.53 | 0.2460 | 0.0424 | 0.0574 | 0.0312 | 0.0818 | 0.0331 |
| 2.53 to 3.38 | 0.3207 | 0.0711 | 0.1110 | 0.0429 | 0.0891 | 0.0067 |
| 3.38 to 4.22 | 0.2873 | 0.0773 | 0.1093 | 0.0380 | 0.0596 | 0.0031 |
| 4.22 to 5.06 | 0.2829 | 0.1158 | 0.0871 | 0.0453 | 0.0319 | 0.0027 |
| 5.06 to 5.91 | 0.2381 | 0.1872 | 0.0244 | 0.0175 | 0.0079 | 0.0012 |
| 5.91 to 6.75 | 0.1989 | 0.1804 | 0.0093 | 0.0047 | 0.0040 | 0.0006 |
| 6.75 to 7.60 | 0.0761 | 0.0693 | 0.0027 | 0.0019 | 0.0018 | 0.0004 |
| 10.13 to 10.97 | 0.0333 | 0.0298 | 0.0034 | 0.0001 | 0.0000 | 0.0001 |
| 10.97 to 11.82 | 0.1951 | 0.1769 | 0.0175 | 0.0003 | 0.0003 | 0.0001 |
| 11.82 to 12.66 | 0.1699 | 0.1557 | 0.0137 | 0.0002 | 0.0002 | 0.0001 |
| 12.66 to 13.50 | 0.0054 | 0.0044 | 0.0010 | 0.0000 | 0.0000 | 0.0000 |
| 13.50 to 14.35 | 0.1698 | 0.1340 | 0.0352 | 0.0003 | 0.0002 | 0.0001 |
| 14.35 to 15.19 | 0.0265 | 0.0219 | 0.0044 | 0.0001 | 0.0001 | 0.0000 |
| 21.10 to 21.95 | 0.0319 | 0.0259 | 0.0061 | 0.0000 | 0.0000 | 0.0000 |
| 21.95 to 22.79 | 0.1634 | 0.1326 | 0.0307 | 0.0000 | 0.0000 | 0.0000 |
| 22.79 to 23.63 | 0.1431 | 0.1171 | 0.0259 | 0.0000 | 0.0000 | 0.0000 |
| 23.63 to 24.48 | 0.1006 | 0.0858 | 0.0148 | 0.0000 | 0.0000 | 0.0000 |
| 24.48 to 25.32 | 0.1610 | 0.1413 | 0.0195 | 0.0000 | 0.0000 | 0.0000 |

#### Heat capacity and entropy

With x = hν/kT, a mode adds k·x²eˣ/(eˣ − 1)² to the heat capacity, k[x/(eˣ − 1) − ln(1 − e⁻ˣ)] to the entropy, and hν/2 + kT ln(1 − e⁻ˣ) to the free energy. These are averaged over the mesh, and given per atom. The mean square frequency is 152.77 THz², which corresponds to a Debye temperature of (h/k)·√(5⟨ν²⟩/3) = 766 K.

| T (K) | Free energy (meV) | Energy (meV) | Entropy (k) | Cv (k) | Cv (J/(g K)) |
| --- | --- | --- | --- | --- | --- |
| 0 | 59.39 | 59.39 | 0.0000 | 0.0000 | 0.0000 |
| 30 | 59.28 | 59.64 | 0.1362 | 0.3087 | 0.0495 |
| 40 | 59.12 | 59.99 | 0.2523 | 0.5090 | 0.0816 |
| 50 | 58.84 | 60.51 | 0.3870 | 0.7024 | 0.1126 |
| 75 | 57.62 | 62.47 | 0.7505 | 1.0946 | 0.1754 |
| 100 | 55.62 | 65.14 | 1.1056 | 1.3732 | 0.2201 |
| 125 | 52.87 | 68.34 | 1.4356 | 1.5838 | 0.2538 |
| 150 | 49.45 | 71.94 | 1.7399 | 1.7532 | 0.2810 |
| 200 | 40.76 | 80.09 | 2.2824 | 2.0178 | 0.3234 |
| 250 | 29.88 | 89.24 | 2.7551 | 2.2177 | 0.3555 |
| 300 | 17.09 | 99.14 | 3.1736 | 2.3708 | 0.3800 |
| 350 | 2.60 | 109.61 | 3.5483 | 2.4883 | 0.3988 |
| 400 | −13.43 | 120.54 | 3.8867 | 2.5786 | 0.4133 |
| 450 | −30.85 | 131.81 | 4.1946 | 2.6487 | 0.4245 |
| 500 | −49.54 | 143.34 | 4.4766 | 2.7035 | 0.4333 |
| 600 | −90.33 | 167.00 | 4.9770 | 2.7819 | 0.4459 |
| 700 | −135.13 | 191.21 | 5.4100 | 2.8334 | 0.4541 |
| 800 | −183.42 | 215.79 | 5.7908 | 2.8687 | 0.4598 |
| 900 | −234.81 | 240.62 | 6.1302 | 2.8939 | 0.4638 |
| 1000 | −288.97 | 265.64 | 6.4361 | 2.9124 | 0.4668 |

#### Stiffness

The cell was strained by ±0.6% in each of the six Voigt directions, with shears as engineering strains, and its atoms were relaxed each time. x, y and z are the Cartesian axes in which the conventional cell's unit vectors are a = (1.000, 0.000, 0.000), b = (−0.458, 0.889, 0.000), c = (−0.309, −0.397, 0.864). Stresses are in GPa, and positive in tension.

| Strain | xx | yy | zz | yz | xz | xy | Energy (meV/atom) | Largest shift (Å) |
| --- | --- | --- | --- | --- | --- | --- | --- | --- |
| +xx | 0.434 | 0.237 | 0.229 | −0.033 | −0.080 | 0.018 | 0.133 | 0.021 |
| −xx | −0.463 | −0.247 | −0.245 | 0.034 | 0.084 | −0.023 | 0.139 | 0.021 |
| +yy | 0.236 | 0.510 | 0.227 | 0.091 | −0.027 | 0.070 | 0.157 | 0.022 |
| −yy | −0.246 | −0.532 | −0.239 | −0.096 | 0.030 | −0.071 | 0.155 | 0.024 |
| +zz | 0.230 | 0.230 | 0.678 | 0.003 | −0.007 | 0.005 | 0.206 | 0.016 |
| −zz | −0.244 | −0.224 | −0.697 | 0.000 | 0.006 | −0.003 | 0.209 | 0.016 |
| +yz | −0.036 | 0.093 | 0.001 | 0.217 | 0.005 | −0.022 | 0.065 | 0.007 |
| −yz | 0.031 | −0.094 | −0.004 | −0.219 | −0.004 | 0.023 | 0.067 | 0.007 |
| +xz | −0.085 | −0.028 | −0.008 | 0.005 | 0.213 | −0.033 | 0.065 | 0.007 |
| −xz | 0.051 | 0.005 | 0.012 | −0.003 | −0.218 | 0.024 | 0.046 | 0.136 |
| +xy | 0.017 | 0.069 | 0.003 | −0.023 | −0.034 | 0.161 | 0.049 | 0.015 |
| −xy | −0.024 | −0.071 | −0.005 | 0.023 | 0.033 | −0.163 | 0.050 | 0.014 |

Each column of the stiffness is the difference between two such stresses over 0.012. So C₁₁ = (0.434 − (−0.463))/0.012 = 74.7 GPa. Making the matrix symmetric and giving it the relaxed structure's symmetry changes no entry by more than 1.2 GPa.

| C (GPa) | xx | yy | zz | yz | xz | xy |
| --- | --- | --- | --- | --- | --- | --- |
| xx | 74.7 | 40.3 | 39.5 | −5.6 | −12.5 | 3.4 |
| yy | 40.3 | 86.8 | 38.4 | 15.6 | −3.8 | 11.7 |
| zz | 39.5 | 38.4 | 114.5 | 0.4 | −1.4 | 0.7 |
| yz | −5.6 | 15.6 | 0.4 | 36.3 | 0.7 | −3.8 |
| xz | −12.5 | −3.8 | −1.4 | 0.7 | 36.0 | −5.2 |
| xy | 3.4 | 11.7 | 0.7 | −3.8 | −5.2 | 27.0 |

Its least eigenvalue is 16.0 GPa, so it resists every strain. Its inverse is the compliance S, and one over the sum of S's upper left nine entries is the static bulk modulus under even pressure, 52.7 GPa.

#### Grüneisen parameters

The force constants were calculated again in each of the twelve strained cells. A mode with eigenvector e and angular frequency ω then has γᵢ = −⟨e|∂D/∂εᵢ|e⟩/(2ω²) = −∂ln ω/∂εᵢ, where D is the dynamical matrix, and its volume parameter is the mean of γ along x, y and z. The optical modes at Γ are these. Modes within 0.005 THz share their mean. No separate long-range electric term is added to the phonons, so the splitting of longitudinal from transverse optical modes is missing at Γ and rough near it.

| Mode | THz | Mostly | γ xx | γ yy | γ zz | γ volume |
| --- | --- | --- | --- | --- | --- | --- |
| 5 | 1.02 | Pb 55% | 6.71 | 5.19 | −5.55 | 2.12 |
| 6 | 1.11 | Pb 71% | 0.48 | 5.65 | −2.35 | 1.26 |
| 7 | 1.26 | O 32% | −0.84 | 11.74 | 1.13 | 4.01 |
| 8 | 1.27 | O 32% | 10.14 | 0.92 | 1.53 | 4.20 |
| 9 | 1.63 | Pb 79% | 1.86 | 1.87 | 0.68 | 1.47 |
| 10 | 1.70 | Pb 39% | 2.64 | 3.26 | 3.69 | 3.20 |
| 11 | 1.74 | Pb 68% | 3.17 | 1.73 | 2.89 | 2.60 |
| 12 | 1.89 | Pb 53% | 1.30 | 0.87 | 0.50 | 0.89 |
| 13 | 1.97 | Pb 49% | 1.38 | 1.87 | 2.27 | 1.84 |
| 14 | 2.00 | Ba 55% | 1.60 | 2.69 | 1.73 | 2.01 |
| 15 | 2.02 | Ba 57% | 2.43 | 1.51 | 0.60 | 1.52 |
| 16 | 2.24 | Ba 37% | 1.45 | 0.46 | 0.51 | 0.81 |
| 17 | 2.28 | Ba 66% | 1.66 | 1.64 | 1.13 | 1.47 |
| 18 | 2.30 | Se 36% | 1.24 | 1.35 | −0.21 | 0.79 |
| 19 | 2.34 | Ba 53% | 0.72 | 2.23 | 2.18 | 1.71 |
| 20 | 2.37 | Ba 48% | 1.54 | 1.23 | 1.49 | 1.42 |
| 21 | 2.39 | Ba 37% | 2.09 | 1.61 | 1.34 | 1.68 |
| 22 | 2.39 | Se 35% | 2.09 | 1.61 | 1.34 | 1.68 |
| 23 | 2.44 | Se 35% | 1.41 | 1.56 | 1.23 | 1.40 |
| 24 | 2.44 | O 32% | 1.41 | 1.56 | 1.23 | 1.40 |
| 25 | 2.50 | Se 38% | 1.28 | 0.55 | 1.30 | 1.04 |
| 26 | 2.61 | Ba 46% | 1.96 | 1.92 | 1.48 | 1.79 |
| 27 | 2.62 | Ba 62% | 1.64 | 1.00 | 1.31 | 1.32 |
| 28 | 2.74 | Se 41% | 0.71 | 3.51 | 1.52 | 1.91 |
| 29 | 2.80 | Se 38% | 2.11 | 2.18 | 0.48 | 1.59 |
| 30 | 2.82 | Se 37% | 1.62 | 0.92 | 0.53 | 1.02 |
| 31 | 2.84 | Ba 32% | 2.80 | 1.28 | 1.03 | 1.71 |
| 32 | 2.95 | Se 36% | 1.21 | 1.17 | 0.75 | 1.04 |
| 33 | 2.96 | Se 38% | 1.38 | 1.13 | 0.98 | 1.16 |
| 34 | 3.01 | Se 41% | 1.10 | 1.59 | 0.70 | 1.13 |
| 35 | 3.03 | Se 39% | 1.39 | 1.50 | 0.72 | 1.20 |
| 36 | 3.03 | Se 37% | 1.39 | 1.50 | 0.72 | 1.20 |
| 37 | 3.05 | Se 49% | 1.75 | 1.42 | 0.81 | 1.32 |
| 38 | 3.14 | Se 39% | 1.52 | 1.46 | 1.08 | 1.36 |
| 39 | 3.16 | Se 31% | 1.55 | 1.23 | 1.17 | 1.31 |
| 40 | 3.21 | Ba 33% | 1.41 | 2.47 | 1.32 | 1.73 |
| 41 | 3.23 | Se 43% | 1.61 | 1.95 | 0.87 | 1.48 |
| 42 | 3.27 | Se 35% | 2.76 | 2.46 | 2.11 | 2.44 |
| 43 | 3.32 | Se 43% | 1.77 | 1.78 | 1.62 | 1.73 |
| 44 | 3.38 | Se 44% | 1.76 | 1.74 | 0.92 | 1.47 |
| 45 | 3.56 | O 29% | 2.02 | 2.01 | 1.45 | 1.83 |
| 46 | 3.58 | Ba 37% | 2.20 | 1.35 | 1.80 | 1.79 |
| 47 | 3.61 | Se 37% | 1.94 | 1.65 | 2.56 | 2.05 |
| 48 | 3.63 | Sr 34% | 1.70 | 1.32 | 1.53 | 1.51 |
| 49 | 3.71 | Se 42% | 2.25 | 1.41 | 1.72 | 1.79 |
| 50 | 3.77 | Se 35% | 1.60 | 2.69 | 1.76 | 2.02 |
| 51 | 3.85 | Se 34% | 2.25 | 0.71 | 1.27 | 1.41 |
| 52 | 3.92 | Se 52% | 1.35 | 1.27 | 2.47 | 1.70 |
| 53 | 3.93 | Se 41% | 1.95 | 1.92 | 2.23 | 2.03 |
| 54 | 3.98 | Se 37% | 1.62 | 2.43 | 1.23 | 1.76 |
| 55 | 4.02 | Se 41% | 2.52 | 1.52 | 1.99 | 2.01 |
| 56 | 4.06 | Se 37% | 1.67 | 1.87 | 1.75 | 1.76 |
| 57 | 4.10 | Se 40% | 2.35 | 2.19 | 2.36 | 2.30 |
| 58 | 4.12 | Se 37% | 1.86 | 1.50 | 1.70 | 1.69 |
| 59 | 4.14 | Ba 37% | 1.70 | 1.12 | 2.93 | 1.92 |
| 60 | 4.15 | Se 45% | 2.48 | 1.52 | 2.27 | 2.09 |
| 61 | 4.20 | Se 36% | 1.60 | 1.56 | 2.15 | 1.77 |
| 62 | 4.22 | O 50% | 1.99 | 1.85 | 2.34 | 2.06 |
| 63 | 4.22 | O 44% | 1.99 | 1.85 | 2.34 | 2.06 |
| 64 | 4.29 | Se 35% | 2.04 | 1.09 | 2.61 | 1.91 |
| 65 | 4.32 | Se 65% | 1.42 | 0.64 | 1.81 | 1.29 |
| 66 | 4.39 | Se 47% | 1.16 | 1.15 | 2.44 | 1.58 |
| 67 | 4.40 | Se 41% | 1.78 | 0.89 | 2.15 | 1.60 |
| 68 | 4.51 | Sr 36% | 1.88 | 0.96 | 2.40 | 1.75 |
| 69 | 4.52 | O 38% | 1.71 | 1.17 | 2.33 | 1.74 |
| 70 | 4.57 | Sr 38% | 1.09 | 1.08 | 2.31 | 1.49 |
| 71 | 4.58 | Sr 35% | 1.37 | 1.25 | 2.25 | 1.63 |
| 72 | 4.61 | Sr 36% | 1.45 | 0.91 | 3.01 | 1.79 |
| 73 | 4.71 | O 59% | 2.25 | 1.88 | 1.92 | 2.02 |
| 74 | 4.82 | O 32% | 1.28 | 1.26 | 1.38 | 1.31 |
| 75 | 4.96 | O 73% | 2.01 | 1.50 | 1.86 | 1.79 |
| 76 | 4.97 | O 81% | 1.87 | 0.91 | 1.61 | 1.46 |
| 77 | 5.02 | O 67% | 1.67 | 2.01 | 1.87 | 1.85 |
| 78 | 5.09 | O 73% | 1.67 | 1.14 | 1.43 | 1.41 |
| 79 | 5.14 | O 89% | 2.06 | 1.55 | 2.78 | 2.13 |
| 80 | 5.20 | O 39% | 1.90 | 1.30 | 1.65 | 1.62 |
| 81 | 5.27 | O 75% | 1.43 | 1.54 | 2.15 | 1.71 |
| 82 | 5.33 | O 69% | 1.75 | 2.84 | 2.67 | 2.42 |
| 83 | 5.35 | O 68% | 2.48 | 2.04 | 2.40 | 2.31 |
| 84 | 5.40 | O 71% | 2.07 | 2.10 | 2.41 | 2.19 |
| 85 | 5.48 | O 90% | 1.85 | 1.37 | 2.66 | 1.96 |
| 86 | 5.53 | O 78% | 2.22 | 1.23 | 1.81 | 1.76 |
| 87 | 5.60 | O 81% | 1.65 | 2.67 | 2.01 | 2.11 |
| 88 | 5.69 | O 81% | 1.87 | 2.09 | 2.33 | 2.10 |
| 89 | 5.73 | O 89% | 1.69 | 1.76 | 2.38 | 1.94 |
| 90 | 5.80 | O 85% | 2.16 | 1.79 | 2.45 | 2.13 |
| 91 | 5.80 | O 82% | 1.93 | 1.82 | 2.21 | 1.99 |
| 92 | 5.88 | O 88% | 1.62 | 1.84 | 2.60 | 2.02 |
| 93 | 5.89 | O 87% | 1.52 | 1.84 | 2.19 | 1.85 |
| 94 | 6.10 | O 94% | 1.71 | 0.82 | 1.57 | 1.36 |
| 95 | 6.22 | O 88% | 1.33 | 1.24 | 1.80 | 1.46 |
| 96 | 6.25 | O 93% | 1.53 | 0.98 | 1.03 | 1.18 |
| 97 | 6.33 | O 90% | 1.72 | 1.08 | 1.88 | 1.56 |
| 98 | 6.35 | O 91% | 1.27 | 2.11 | 1.90 | 1.76 |
| 99 | 6.41 | O 92% | 1.59 | 1.07 | 1.25 | 1.30 |
| 100 | 6.45 | O 93% | 1.76 | 1.40 | 1.99 | 1.72 |
| 101 | 6.49 | O 91% | 1.78 | 1.30 | 1.98 | 1.68 |
| 102 | 6.57 | O 88% | 1.44 | 1.28 | 2.16 | 1.62 |
| 103 | 6.61 | O 91% | 1.75 | 0.81 | 1.36 | 1.31 |
| 104 | 6.70 | O 94% | 1.79 | 1.17 | 1.92 | 1.63 |
| 105 | 6.71 | O 93% | 1.31 | 1.50 | 1.93 | 1.58 |
| 106 | 6.88 | O 92% | 1.64 | 1.50 | 1.60 | 1.58 |
| 107 | 7.01 | O 96% | 1.41 | 1.41 | 1.04 | 1.29 |
| 108 | 7.03 | O 96% | 1.90 | 1.05 | 1.05 | 1.33 |
| 109 | 10.74 | O 90% | 0.49 | 0.57 | 0.55 | 0.54 |
| 110 | 10.79 | O 89% | 0.49 | 0.56 | 0.72 | 0.59 |
| 111 | 11.09 | O 90% | 0.52 | 0.50 | 0.66 | 0.56 |
| 112 | 11.10 | O 90% | 0.52 | 0.50 | 0.66 | 0.56 |
| 113 | 11.15 | O 89% | 0.59 | 0.40 | 0.65 | 0.55 |
| 114 | 11.32 | O 91% | 0.48 | 0.45 | 0.67 | 0.53 |
| 115 | 11.38 | O 91% | 0.49 | 0.46 | 0.59 | 0.52 |
| 116 | 11.43 | O 92% | 0.55 | 0.53 | 0.72 | 0.60 |
| 117 | 11.53 | O 91% | 0.48 | 0.60 | 0.54 | 0.54 |
| 118 | 11.54 | O 91% | 0.52 | 0.50 | 0.42 | 0.48 |
| 119 | 11.66 | O 91% | 0.51 | 0.53 | 0.56 | 0.53 |
| 120 | 11.66 | O 91% | 0.43 | 0.62 | 0.47 | 0.51 |
| 121 | 11.72 | O 91% | 0.43 | 0.59 | 0.46 | 0.49 |
| 122 | 11.75 | O 91% | 0.47 | 0.63 | 0.63 | 0.58 |
| 123 | 11.79 | O 92% | 0.45 | 0.61 | 0.49 | 0.52 |
| 124 | 11.89 | O 91% | 0.50 | 0.69 | 0.60 | 0.60 |
| 125 | 11.93 | O 90% | 0.50 | 0.67 | 0.60 | 0.59 |
| 126 | 12.09 | O 92% | 0.55 | 0.49 | 0.57 | 0.54 |
| 127 | 12.12 | O 92% | 0.40 | 0.62 | 0.59 | 0.54 |
| 128 | 12.18 | O 91% | 0.42 | 0.62 | 0.53 | 0.52 |
| 129 | 12.30 | O 92% | 0.47 | 0.60 | 0.59 | 0.55 |
| 130 | 12.33 | O 93% | 0.59 | 0.45 | 0.55 | 0.53 |
| 131 | 12.59 | O 94% | 0.52 | 0.72 | 0.39 | 0.54 |
| 132 | 12.64 | O 93% | 0.61 | 0.83 | 0.60 | 0.68 |
| 133 | 13.36 | O 74% | 0.17 | 0.29 | 0.31 | 0.26 |
| 134 | 13.57 | O 77% | 0.23 | 0.28 | 0.31 | 0.27 |
| 135 | 13.65 | O 77% | 0.23 | 0.24 | 0.39 | 0.29 |
| 136 | 13.69 | O 78% | 0.18 | 0.34 | 0.40 | 0.31 |
| 137 | 13.71 | O 78% | 0.35 | 0.22 | 0.48 | 0.35 |
| 138 | 13.73 | O 79% | 0.23 | 0.34 | 0.50 | 0.36 |
| 139 | 13.76 | O 79% | 0.27 | 0.27 | 0.47 | 0.34 |
| 140 | 13.83 | O 79% | 0.17 | 0.41 | 0.44 | 0.34 |
| 141 | 13.88 | O 79% | 0.32 | 0.23 | 0.50 | 0.35 |
| 142 | 13.89 | O 80% | 0.19 | 0.44 | 0.41 | 0.35 |
| 143 | 14.63 | O 84% | 0.30 | 0.44 | 0.60 | 0.45 |
| 144 | 14.69 | O 83% | 0.26 | 0.40 | 0.56 | 0.41 |
| 145 | 21.53 | O 81% | 0.37 | 0.68 | 0.41 | 0.48 |
| 146 | 21.76 | O 81% | 0.35 | 0.67 | 0.42 | 0.48 |
| 147 | 22.06 | O 80% | 0.39 | 0.62 | 0.24 | 0.42 |
| 148 | 22.10 | O 81% | 0.36 | 0.60 | 0.42 | 0.46 |
| 149 | 22.22 | O 81% | 0.38 | 0.45 | 0.31 | 0.38 |
| 150 | 22.35 | O 80% | 0.33 | 0.53 | 0.21 | 0.35 |
| 151 | 22.39 | O 81% | 0.13 | 0.21 | 0.19 | 0.18 |
| 152 | 22.42 | O 81% | 0.25 | 0.28 | 0.21 | 0.25 |
| 153 | 22.44 | O 81% | 0.27 | 0.26 | 0.19 | 0.24 |
| 154 | 22.47 | O 81% | 0.27 | 0.34 | 0.22 | 0.28 |
| 155 | 22.70 | O 81% | 0.22 | 0.43 | 0.26 | 0.30 |
| 156 | 22.70 | O 81% | 0.22 | 0.43 | 0.26 | 0.30 |
| 157 | 22.82 | O 81% | 0.21 | 0.41 | 0.23 | 0.28 |
| 158 | 22.87 | O 81% | 0.21 | 0.23 | 0.22 | 0.22 |
| 159 | 22.94 | O 81% | 0.22 | 0.07 | 0.05 | 0.11 |
| 160 | 23.03 | O 82% | 0.27 | 0.31 | 0.19 | 0.26 |
| 161 | 23.25 | O 82% | 0.31 | 0.38 | 0.23 | 0.31 |
| 162 | 23.28 | O 82% | 0.19 | 0.47 | 0.30 | 0.32 |
| 163 | 23.31 | O 82% | 0.40 | 0.48 | 0.19 | 0.36 |
| 164 | 23.39 | O 83% | 0.25 | 0.57 | 0.23 | 0.35 |
| 165 | 23.68 | O 84% | 0.23 | 0.38 | 0.22 | 0.28 |
| 166 | 23.76 | O 85% | 0.24 | 0.22 | 0.18 | 0.21 |
| 167 | 23.92 | O 83% | 0.15 | 0.24 | 0.19 | 0.19 |
| 168 | 23.96 | O 84% | 0.27 | 0.43 | 0.25 | 0.32 |
| 169 | 24.27 | O 89% | 0.27 | 0.36 | 0.26 | 0.29 |
| 170 | 24.41 | O 87% | 0.23 | 0.30 | 0.27 | 0.27 |
| 171 | 24.45 | O 87% | 0.29 | 0.31 | 0.26 | 0.28 |
| 172 | 24.53 | O 89% | 0.23 | 0.16 | 0.19 | 0.20 |
| 173 | 24.54 | O 89% | 0.25 | 0.39 | 0.25 | 0.30 |
| 174 | 24.63 | O 88% | 0.23 | 0.25 | 0.24 | 0.24 |
| 175 | 24.69 | O 88% | 0.20 | 0.17 | 0.39 | 0.25 |
| 176 | 24.75 | O 88% | 0.13 | 0.19 | 0.37 | 0.23 |
| 177 | 24.77 | O 88% | 0.17 | 0.34 | 0.26 | 0.26 |
| 178 | 24.83 | O 89% | 0.24 | 0.21 | 0.30 | 0.25 |
| 179 | 24.95 | O 88% | 0.24 | 0.18 | 0.36 | 0.26 |
| 180 | 24.97 | O 87% | 0.22 | 0.07 | 0.30 | 0.20 |

Over the whole mesh, with the branches numbered by frequency at each wave vector:

| Branch | Range (THz) | Mean γ | Its standard deviation | Heat capacity at 300 K (k) | Mostly |
| --- | --- | --- | --- | --- | --- |
| 1 | 0.82i to 1.05 | 20.15 | 62.94 | 0.777 | O 42% |
| 2 | 0.16i to 1.15 | 3.55 | 5.34 | 0.989 | Pb 39% |
| 3 | 0.27 to 1.24 | 2.73 | 1.75 | 0.998 | Pb 37% |
| 4 | 0.51 to 1.34 | 2.46 | 0.84 | 0.997 | Pb 42% |
| 5 | 1.02 to 1.42 | 2.43 | 0.68 | 0.997 | Pb 39% |
| 6 | 1.14 to 1.53 | 2.37 | 0.75 | 0.996 | Pb 35% |
| 7 | 1.23 to 1.60 | 2.45 | 0.76 | 0.995 | Pb 30% |
| 8 | 1.31 to 1.66 | 2.32 | 0.72 | 0.995 | Pb 32% |
| 9 | 1.56 to 1.75 | 2.06 | 0.44 | 0.994 | Pb 42% |
| 10 | 1.63 to 1.84 | 2.19 | 0.46 | 0.994 | Pb 36% |
| 11 | 1.71 to 1.87 | 2.04 | 0.36 | 0.993 | Pb 34% |
| 12 | 1.80 to 1.97 | 1.69 | 0.34 | 0.993 | Pb 27% |
| 13 | 1.88 to 2.04 | 1.62 | 0.30 | 0.992 | Ba 30% |
| 14 | 1.91 to 2.10 | 1.51 | 0.25 | 0.991 | Ba 37% |
| 15 | 1.99 to 2.15 | 1.46 | 0.25 | 0.991 | Ba 35% |
| 16 | 2.05 to 2.25 | 1.51 | 0.23 | 0.990 | Ba 40% |
| 17 | 2.09 to 2.30 | 1.47 | 0.18 | 0.990 | Ba 39% |
| 18 | 2.12 to 2.32 | 1.44 | 0.22 | 0.989 | Ba 40% |
| 19 | 2.22 to 2.39 | 1.41 | 0.25 | 0.989 | Ba 39% |
| 20 | 2.29 to 2.42 | 1.38 | 0.23 | 0.988 | Ba 35% |
| 21 | 2.33 to 2.47 | 1.30 | 0.19 | 0.988 | Ba 35% |
| 22 | 2.37 to 2.53 | 1.31 | 0.20 | 0.987 | Ba 34% |
| 23 | 2.41 to 2.56 | 1.31 | 0.19 | 0.987 | Ba 34% |
| 24 | 2.45 to 2.61 | 1.31 | 0.21 | 0.987 | Ba 33% |
| 25 | 2.47 to 2.64 | 1.34 | 0.20 | 0.986 | Ba 34% |
| 26 | 2.49 to 2.69 | 1.34 | 0.18 | 0.986 | Ba 33% |
| 27 | 2.59 to 2.76 | 1.36 | 0.24 | 0.985 | Se 31% |
| 28 | 2.62 to 2.81 | 1.36 | 0.23 | 0.984 | Se 34% |
| 29 | 2.66 to 2.84 | 1.31 | 0.23 | 0.984 | Se 34% |
| 30 | 2.71 to 2.87 | 1.39 | 0.25 | 0.983 | Se 34% |
| 31 | 2.78 to 2.91 | 1.35 | 0.23 | 0.983 | Se 35% |
| 32 | 2.82 to 2.95 | 1.33 | 0.20 | 0.982 | Se 36% |
| 33 | 2.87 to 2.99 | 1.39 | 0.22 | 0.982 | Se 36% |
| 34 | 2.92 to 3.05 | 1.44 | 0.24 | 0.981 | Se 36% |
| 35 | 2.98 to 3.09 | 1.44 | 0.21 | 0.981 | Se 36% |
| 36 | 3.01 to 3.11 | 1.51 | 0.25 | 0.980 | Se 36% |
| 37 | 3.06 to 3.15 | 1.45 | 0.20 | 0.980 | Se 36% |
| 38 | 3.10 to 3.19 | 1.42 | 0.21 | 0.979 | Se 36% |
| 39 | 3.15 to 3.27 | 1.50 | 0.21 | 0.979 | Se 36% |
| 40 | 3.18 to 3.30 | 1.57 | 0.21 | 0.978 | Se 36% |
| 41 | 3.22 to 3.36 | 1.63 | 0.19 | 0.977 | Se 36% |
| 42 | 3.25 to 3.40 | 1.69 | 0.25 | 0.977 | Se 36% |
| 43 | 3.29 to 3.44 | 1.63 | 0.22 | 0.976 | Se 36% |
| 44 | 3.35 to 3.51 | 1.57 | 0.17 | 0.976 | Se 37% |
| 45 | 3.40 to 3.56 | 1.70 | 0.15 | 0.975 | Se 33% |
| 46 | 3.44 to 3.59 | 1.76 | 0.15 | 0.974 | Se 32% |
| 47 | 3.50 to 3.63 | 1.76 | 0.13 | 0.973 | Se 32% |
| 48 | 3.55 to 3.70 | 1.75 | 0.13 | 0.972 | Se 34% |
| 49 | 3.60 to 3.75 | 1.78 | 0.12 | 0.972 | Se 37% |
| 50 | 3.64 to 3.78 | 1.79 | 0.15 | 0.971 | Se 37% |
| 51 | 3.66 to 3.87 | 1.80 | 0.15 | 0.970 | Se 39% |
| 52 | 3.76 to 3.92 | 1.79 | 0.14 | 0.969 | Se 42% |
| 53 | 3.78 to 3.97 | 1.84 | 0.16 | 0.969 | Se 42% |
| 54 | 3.83 to 3.99 | 1.83 | 0.17 | 0.968 | Se 41% |
| 55 | 3.88 to 4.03 | 1.84 | 0.17 | 0.967 | Se 43% |
| 56 | 3.93 to 4.10 | 1.86 | 0.14 | 0.966 | Se 40% |
| 57 | 3.98 to 4.15 | 1.84 | 0.15 | 0.966 | Se 39% |
| 58 | 4.03 to 4.18 | 1.83 | 0.17 | 0.965 | Se 39% |
| 59 | 4.09 to 4.20 | 1.82 | 0.15 | 0.964 | Se 41% |
| 60 | 4.14 to 4.24 | 1.82 | 0.20 | 0.963 | Se 40% |
| 61 | 4.18 to 4.29 | 1.90 | 0.20 | 0.963 | Se 39% |
| 62 | 4.21 to 4.32 | 1.79 | 0.16 | 0.962 | Se 39% |
| 63 | 4.25 to 4.36 | 1.77 | 0.17 | 0.961 | Se 39% |
| 64 | 4.29 to 4.43 | 1.78 | 0.17 | 0.960 | Se 38% |
| 65 | 4.33 to 4.47 | 1.75 | 0.11 | 0.960 | Se 38% |
| 66 | 4.40 to 4.50 | 1.73 | 0.11 | 0.959 | Se 40% |
| 67 | 4.41 to 4.55 | 1.72 | 0.11 | 0.958 | Se 38% |
| 68 | 4.48 to 4.60 | 1.73 | 0.13 | 0.957 | Se 35% |
| 69 | 4.53 to 4.66 | 1.74 | 0.13 | 0.956 | O 36% |
| 70 | 4.56 to 4.69 | 1.70 | 0.14 | 0.955 | O 37% |
| 71 | 4.60 to 4.75 | 1.67 | 0.16 | 0.955 | O 37% |
| 72 | 4.63 to 4.79 | 1.67 | 0.15 | 0.954 | O 38% |
| 73 | 4.71 to 4.88 | 1.66 | 0.24 | 0.952 | O 43% |
| 74 | 4.79 to 4.96 | 1.73 | 0.22 | 0.951 | O 51% |
| 75 | 4.83 to 5.00 | 1.82 | 0.19 | 0.950 | O 56% |
| 76 | 4.90 to 5.06 | 1.84 | 0.17 | 0.949 | O 59% |
| 77 | 4.93 to 5.13 | 1.90 | 0.24 | 0.948 | O 59% |
| 78 | 4.98 to 5.16 | 1.90 | 0.24 | 0.947 | O 64% |
| 79 | 5.09 to 5.23 | 1.87 | 0.26 | 0.945 | O 71% |
| 80 | 5.15 to 5.31 | 2.00 | 0.22 | 0.944 | O 72% |
| 81 | 5.22 to 5.35 | 1.91 | 0.22 | 0.942 | O 71% |
| 82 | 5.27 to 5.42 | 1.96 | 0.24 | 0.941 | O 73% |
| 83 | 5.34 to 5.47 | 1.96 | 0.27 | 0.940 | O 74% |
| 84 | 5.39 to 5.53 | 1.99 | 0.21 | 0.939 | O 80% |
| 85 | 5.43 to 5.57 | 1.98 | 0.17 | 0.938 | O 82% |
| 86 | 5.47 to 5.62 | 1.97 | 0.17 | 0.937 | O 82% |
| 87 | 5.49 to 5.68 | 1.99 | 0.17 | 0.936 | O 83% |
| 88 | 5.56 to 5.72 | 1.96 | 0.14 | 0.934 | O 83% |
| 89 | 5.66 to 5.79 | 1.93 | 0.19 | 0.933 | O 84% |
| 90 | 5.71 to 5.88 | 1.88 | 0.18 | 0.932 | O 85% |
| 91 | 5.75 to 5.96 | 1.82 | 0.17 | 0.930 | O 87% |
| 92 | 5.80 to 5.98 | 1.79 | 0.17 | 0.929 | O 88% |
| 93 | 5.89 to 6.11 | 1.70 | 0.19 | 0.927 | O 89% |
| 94 | 5.93 to 6.17 | 1.55 | 0.22 | 0.924 | O 91% |
| 95 | 6.10 to 6.25 | 1.58 | 0.17 | 0.922 | O 91% |
| 96 | 6.20 to 6.32 | 1.68 | 0.19 | 0.921 | O 90% |
| 97 | 6.25 to 6.38 | 1.69 | 0.13 | 0.919 | O 90% |
| 98 | 6.30 to 6.49 | 1.59 | 0.13 | 0.918 | O 91% |
| 99 | 6.34 to 6.52 | 1.52 | 0.13 | 0.917 | O 91% |
| 100 | 6.39 to 6.57 | 1.50 | 0.16 | 0.915 | O 92% |
| 101 | 6.44 to 6.60 | 1.47 | 0.10 | 0.914 | O 92% |
| 102 | 6.51 to 6.77 | 1.48 | 0.09 | 0.912 | O 92% |
| 103 | 6.58 to 6.82 | 1.44 | 0.11 | 0.910 | O 91% |
| 104 | 6.67 to 6.87 | 1.44 | 0.12 | 0.908 | O 92% |
| 105 | 6.69 to 6.92 | 1.40 | 0.11 | 0.906 | O 92% |
| 106 | 6.81 to 7.00 | 1.38 | 0.09 | 0.904 | O 92% |
| 107 | 6.88 to 7.11 | 1.38 | 0.11 | 0.901 | O 92% |
| 108 | 6.97 to 7.41 | 1.42 | 0.09 | 0.898 | O 88% |
| 109 | 10.74 to 10.79 | 0.54 | 0.01 | 0.785 | O 89% |
| 110 | 10.79 to 10.95 | 0.62 | 0.02 | 0.782 | O 89% |
| 111 | 11.09 to 11.20 | 0.57 | 0.01 | 0.773 | O 90% |
| 112 | 11.11 to 11.26 | 0.57 | 0.01 | 0.771 | O 90% |
| 113 | 11.16 to 11.33 | 0.57 | 0.02 | 0.769 | O 90% |
| 114 | 11.29 to 11.39 | 0.57 | 0.02 | 0.766 | O 91% |
| 115 | 11.34 to 11.43 | 0.57 | 0.02 | 0.764 | O 91% |
| 116 | 11.38 to 11.46 | 0.58 | 0.02 | 0.763 | O 91% |
| 117 | 11.43 to 11.53 | 0.55 | 0.02 | 0.761 | O 91% |
| 118 | 11.48 to 11.58 | 0.56 | 0.03 | 0.759 | O 91% |
| 119 | 11.54 to 11.67 | 0.51 | 0.02 | 0.756 | O 91% |
| 120 | 11.64 to 11.71 | 0.50 | 0.03 | 0.754 | O 90% |
| 121 | 11.72 to 11.79 | 0.48 | 0.02 | 0.751 | O 91% |
| 122 | 11.75 to 11.90 | 0.51 | 0.05 | 0.749 | O 91% |
| 123 | 11.80 to 11.92 | 0.54 | 0.03 | 0.748 | O 91% |
| 124 | 11.86 to 11.93 | 0.56 | 0.03 | 0.746 | O 91% |
| 125 | 11.89 to 11.99 | 0.58 | 0.02 | 0.744 | O 91% |
| 126 | 11.94 to 12.09 | 0.55 | 0.02 | 0.743 | O 91% |
| 127 | 11.97 to 12.16 | 0.51 | 0.03 | 0.740 | O 91% |
| 128 | 12.05 to 12.31 | 0.52 | 0.03 | 0.735 | O 92% |
| 129 | 12.21 to 12.43 | 0.54 | 0.04 | 0.731 | O 93% |
| 130 | 12.22 to 12.59 | 0.55 | 0.04 | 0.728 | O 93% |
| 131 | 12.39 to 12.66 | 0.56 | 0.04 | 0.724 | O 93% |
| 132 | 12.51 to 12.86 | 0.61 | 0.03 | 0.721 | O 93% |
| 133 | 13.39 to 13.62 | 0.29 | 0.02 | 0.686 | O 76% |
| 134 | 13.54 to 13.68 | 0.31 | 0.02 | 0.683 | O 77% |
| 135 | 13.62 to 13.76 | 0.33 | 0.02 | 0.681 | O 78% |
| 136 | 13.66 to 13.78 | 0.34 | 0.02 | 0.680 | O 78% |
| 137 | 13.69 to 13.83 | 0.34 | 0.02 | 0.678 | O 78% |
| 138 | 13.74 to 13.90 | 0.34 | 0.02 | 0.676 | O 79% |
| 139 | 13.77 to 14.01 | 0.35 | 0.02 | 0.674 | O 79% |
| 140 | 13.82 to 14.13 | 0.36 | 0.02 | 0.671 | O 80% |
| 141 | 13.87 to 14.21 | 0.36 | 0.02 | 0.668 | O 80% |
| 142 | 13.90 to 14.54 | 0.39 | 0.04 | 0.662 | O 81% |
| 143 | 14.19 to 14.83 | 0.40 | 0.03 | 0.654 | O 82% |
| 144 | 14.28 to 15.04 | 0.37 | 0.03 | 0.651 | O 82% |
| 145 | 21.53 to 21.83 | 0.47 | 0.02 | 0.399 | O 81% |
| 146 | 21.69 to 21.99 | 0.47 | 0.01 | 0.395 | O 81% |
| 147 | 21.98 to 22.25 | 0.41 | 0.02 | 0.386 | O 81% |
| 148 | 22.11 to 22.31 | 0.40 | 0.04 | 0.384 | O 81% |
| 149 | 22.15 to 22.36 | 0.37 | 0.03 | 0.381 | O 81% |
| 150 | 22.33 to 22.43 | 0.32 | 0.03 | 0.378 | O 81% |
| 151 | 22.38 to 22.51 | 0.30 | 0.03 | 0.376 | O 81% |
| 152 | 22.41 to 22.55 | 0.27 | 0.05 | 0.375 | O 81% |
| 153 | 22.44 to 22.61 | 0.29 | 0.04 | 0.373 | O 81% |
| 154 | 22.52 to 22.68 | 0.30 | 0.04 | 0.371 | O 81% |
| 155 | 22.62 to 22.78 | 0.31 | 0.04 | 0.369 | O 82% |
| 156 | 22.68 to 22.83 | 0.27 | 0.03 | 0.366 | O 81% |
| 157 | 22.77 to 22.92 | 0.26 | 0.03 | 0.364 | O 81% |
| 158 | 22.87 to 23.05 | 0.23 | 0.04 | 0.361 | O 81% |
| 159 | 22.94 to 23.14 | 0.25 | 0.06 | 0.359 | O 82% |
| 160 | 23.01 to 23.24 | 0.27 | 0.04 | 0.356 | O 82% |
| 161 | 23.07 to 23.34 | 0.28 | 0.05 | 0.353 | O 82% |
| 162 | 23.14 to 23.53 | 0.27 | 0.06 | 0.351 | O 82% |
| 163 | 23.27 to 23.60 | 0.29 | 0.05 | 0.347 | O 82% |
| 164 | 23.38 to 23.69 | 0.28 | 0.05 | 0.344 | O 82% |
| 165 | 23.51 to 23.78 | 0.25 | 0.05 | 0.341 | O 83% |
| 166 | 23.66 to 23.87 | 0.29 | 0.05 | 0.338 | O 83% |
| 167 | 23.76 to 24.15 | 0.24 | 0.07 | 0.333 | O 84% |
| 168 | 23.93 to 24.34 | 0.28 | 0.05 | 0.328 | O 84% |
| 169 | 24.27 to 24.44 | 0.27 | 0.02 | 0.321 | O 88% |
| 170 | 24.30 to 24.48 | 0.26 | 0.02 | 0.320 | O 88% |
| 171 | 24.42 to 24.54 | 0.26 | 0.02 | 0.318 | O 88% |
| 172 | 24.50 to 24.58 | 0.26 | 0.02 | 0.316 | O 88% |
| 173 | 24.54 to 24.66 | 0.27 | 0.02 | 0.315 | O 88% |
| 174 | 24.61 to 24.72 | 0.24 | 0.01 | 0.313 | O 88% |
| 175 | 24.69 to 24.76 | 0.25 | 0.01 | 0.312 | O 88% |
| 176 | 24.71 to 24.80 | 0.24 | 0.01 | 0.311 | O 88% |
| 177 | 24.75 to 24.88 | 0.27 | 0.01 | 0.309 | O 88% |
| 178 | 24.80 to 24.97 | 0.28 | 0.02 | 0.308 | O 87% |
| 179 | 24.90 to 25.03 | 0.22 | 0.03 | 0.306 | O 88% |
| 180 | 24.93 to 25.32 | 0.20 | 0.03 | 0.304 | O 87% |

#### Expansion to first order

Warming at a fixed cell builds up a thermal pressure, positive in compression, whose slope with temperature is Σ c·γᵢ/V over the modes, where c is a mode's heat capacity. Letting the cell yield turns that into α = S·Σ c·γ/V. At 300 K, Cv = 2.3708 k per atom and V = 16.093 Å³ per atom, so Cv/V = 2.0340 MPa/K.

| Direction | γ, weighted by heat capacity | Thermal pressure's slope (MPa/K) | α (10⁻⁶/K) |
| --- | --- | --- | --- |
| xx | 1.664 | 3.384 | 58.17 |
| yy | 1.649 | 3.355 | 19.14 |
| zz | 1.195 | 2.431 | −3.68 |
| yz | −0.152 | −0.309 | −9.11 |
| xz | 1.956 | 3.979 | 134.66 |
| xy | 0.043 | 0.087 | 12.22 |

The first three add up to a volume coefficient of 73.6×10⁻⁶/K, and the shears are engineering strains. The tensor's principal values are −47.6, 19.8, 101.4×10⁻⁶/K. Zero-point motion alone swells the static cell by 0.78% in volume. The heat capacity at constant pressure adds T·V·α·C·α, which is 0.2769 k per atom at 300 K.

| T (K) | γ = αBV/Cv | α along a (10⁻⁶/K) | along b | along c | α volume | Volume over the static one (%) | Cp (J/(K mol of atoms)) |
| --- | --- | --- | --- | --- | --- | --- | --- |
| 30 | 5.559 | 34.52 | 2.30 | −30.28 | 27.91 | 0.828 | 2.690 |
| 40 | 4.133 | 38.45 | 5.14 | −30.77 | 34.21 | 0.859 | 4.419 |
| 50 | 3.501 | 41.75 | 7.74 | −30.63 | 40.00 | 0.896 | 6.097 |
| 75 | 2.874 | 47.69 | 12.73 | −29.56 | 51.16 | 1.011 | 9.548 |
| 100 | 2.608 | 51.26 | 15.88 | −28.55 | 58.25 | 1.149 | 12.067 |
| 125 | 2.439 | 53.48 | 17.88 | −27.79 | 62.83 | 1.300 | 14.024 |
| 150 | 2.313 | 54.93 | 19.21 | −27.22 | 65.94 | 1.462 | 15.641 |
| 200 | 2.128 | 56.64 | 20.83 | −26.42 | 69.84 | 1.802 | 18.255 |
| 250 | 2.000 | 57.59 | 21.77 | −25.88 | 72.14 | 2.157 | 20.329 |
| 300 | 1.910 | 58.17 | 22.36 | −25.51 | 73.63 | 2.522 | 22.014 |

Under 30 K the mesh is too coarse for the few modes that count. By 350 K the strain from warming has passed 1.7% in the mean or 3% in one direction, and a theory of first order gives no value.

#### The quasi-harmonic approximation over volume

At each of these volumes the cell's shape and the atoms were relaxed in the static potential, and the phonons were calculated again. Energies are in meV per atom, the static one being measured from the static minimum.

| Change (%) | Volume (Å³/atom) | Static energy | Static pressure (GPa) | Lowest mode (THz) | Mean (THz) | Phonons' free energy at 0 K | 300 K | 600 K | 900 K | In the fit |
| --- | --- | --- | --- | --- | --- | --- | --- | --- | --- | --- |
| −3.5 | 15.530 | 3.50 | 2.081 | 0.11i | 9.816 | 60.89 | 20.80 | −83.55 | −224.91 | no |
| −2.0 | 15.771 | 1.10 | 1.126 | 0.30i | 9.710 | 60.24 | 19.17 | −86.57 | −229.36 | no |
| −1.0 | 15.932 | 0.26 | 0.550 | 0.16i | 9.645 | 59.83 | 18.24 | −88.30 | −231.92 | no |
| 0.0 | 16.093 | 0.00 | 0.000 | 0.82i | 9.572 | 59.39 | 17.08 | −90.36 | −234.86 | no |
| 1.0 | 16.254 | 0.21 | −0.475 | 0.17i | 9.526 | 59.09 | 16.60 | −91.32 | −236.38 | no |
| 2.0 | 16.415 | 0.92 | −0.942 | 0.18i | 9.468 | 58.73 | 15.73 | −92.94 | −238.76 | no |
| 3.5 | 16.656 | 2.83 | −1.577 | 0.19i | 9.381 | 58.19 | 14.30 | −95.62 | −242.73 | no |
| 5.0 | 16.897 | 5.63 | −2.133 | 0.20i | 9.301 | 57.70 | 12.93 | −98.20 | −246.56 | no |
| 7.0 | 17.219 | 10.59 | −2.776 | 0.21i | 9.202 | 57.09 | 11.21 | −101.45 | −251.37 | no |
| 9.5 | 17.622 | 18.43 | −3.446 | 0.23i | 9.091 | 56.40 | 9.22 | −105.23 | −256.98 | no |

Modes that are imaginary or under 0.1 THz are left out of the sums, and take their entropy with them. So the fit uses the longest run of volumes round the static one in which a real lowest mode keeps a third of its frequency, the share that is left out changes by under 0.05%, the cell relaxed, and the results lie on smooth curves.

Fewer than five volumes remain, or the least free energy lies outside them even at 0 K, so this route gives no value.

#### Error bars

A repeat of ordering S18 in a supercell of 1080 atoms had atoms that moved by 0.16 Å under one sign of the zz strain and 0.03 Å under the other, and so fell into another minimum, so it gives no value, and the results are sensitive to those settings.

The potential was tested against r²SCAN+rVV10 in a cell of 60 atoms of ordering S18, at rest and with every atom moved at random by about 0.06 Å along each axis, one way and then the opposite way. The part of the forces that changes sign is harmonic, and the part that keeps its sign is anharmonic.

| Part | DFT's rms force (eV/Å) | The potential's over DFT's, by least squares | Rms miss |
| --- | --- | --- | --- |
| Harmonic | 1.6275 | 0.98 | 3% |
| Anharmonic | 0.5545 | 1.00 | 2% |

Scaling each set of constants to match DFT gives a further row. The expansion goes as the cubic constants over the square of the harmonic ones, γ as their plain ratio, B as the harmonic ones, and the entropy as −1.5R times their logarithm.

| Value | Source | Arithmetic | Change |
| --- | --- | --- | --- |
| Volume expansion, first order (10⁻⁶/K) | the potential against DFT | 73.63 × (0.98²/1.00 − 1) | −2.92 |
| Grüneisen parameter, αBV/Cv | the potential against DFT | 1.91 × (0.98/1.00 − 1) | −0.04 |
| Cp (J/(K mol of atoms)) | the expansion's bar | 2 × 2.92/168.85 × 2.30, which is Cp − Cv; 168.85 is the sum of the principal expansions without their signs | 0.08 |
| Vibrational entropy (J/(K mol of atoms)) | the potential against DFT | 1.5R × ln 0.98 | −0.25 |
| Static bulk modulus (GPa) | the potential against DFT | 52.75 × (1/0.98 − 1) | 1.08 |

A value's bar is the root of the sum of the squares of its changes, and at least one in the last place that is printed.

### The polymorph's values

| At 300 K | Value | Error bar | The bar covers | Spread among orderings |
| --- | --- | --- | --- | --- |
| Volume expansion, first order (10⁻⁶/K) | 52.5 | ±7.1 | supercell, mesh and strain (for some orderings); the two theories (for some orderings); the potential against DFT | 6.6 |
| Grüneisen parameter, αBV/Cv | 1.37 | ±0.18 | supercell, mesh and strain (for some orderings); the two theories (for some orderings); the potential against DFT | 0.17 |
| Cp (J/(K mol of atoms)) | 20.30 | ±0.13 | supercell, mesh and strain (for some orderings); the expansion's bar | 0.47 |
| Vibrational entropy (J/(K mol of atoms)) | 26.37 | ±0.25 | supercell, mesh and strain (for some orderings); the potential against DFT | 0.01 |
| Static bulk modulus (GPa) | 53.2 | ±1.1 | supercell, mesh and strain (for some orderings); the potential against DFT | 0.5 |
| Cp (J/(g K)) | 0.391 | ±0.002 | supercell, mesh and strain (for some orderings); the expansion's bar | 0.009 |
| Debye temperature of the hot limit, from the mean square frequency (K) | 766 | not calculated | nothing | 0 |

The linear expansion of ordering F1-1 at 300 K, to first order and in 10⁻⁶/K, is:

| Run | Along a | Along b | Along c | Least principal value | Middle | Greatest |
| --- | --- | --- | --- | --- | --- | --- |
| Main | 14.8 | 14.5 | 14.6 | 6.3 | 14.6 | 26.5 |
| Repeated with other settings | 11.9 | 16.3 | 14.4 | 4.5 | 12.9 | 31.9 |

As a test, six supercells were drawn from the harmonic phonons' own distribution of displacements, with zero-point motion. This is the rms force that the harmonic constants miss in them, as a share of the whole, at the first of 100, 300 and 600 K where it passes 40%. The test's supercell is smaller than the phonons', and has harmonic constants of its own. A large share need not shift an element's mean frequency much.

| T (K) | All atoms of ordering F1-1 | O | Se | Sr | Ba | Pb |
| --- | --- | --- | --- | --- | --- | --- |
| 300 | 33% | 35% | 27% | 62% | 31% | 38% |
| 600 | 44% | 47% | 34% | 71% | 54% | 59% |

| T (K) | All atoms of ordering F1-24 | O | Se | Sr | Ba | Pb |
| --- | --- | --- | --- | --- | --- | --- |
| 300 | 28% | 30% | 24% | 48% | 31% | 52% |

| T (K) | All atoms of ordering F1-209 | O | Se | Pb | Ba | Sr |
| --- | --- | --- | --- | --- | --- | --- |
| 300 | 25% | 27% | 23% | 43% | 29% | 31% |

| T (K) | All atoms of ordering S18 | O | Se | Sr | Ba | Pb |
| --- | --- | --- | --- | --- | --- | --- |
| 300 | 28% | 29% | 24% | 41% | 28% | 61% |

Each error bar is the weighted mean of the orderings' own. No bar covers anharmonicity beyond the quasi-harmonic level or the functional's error. The test against DFT enters only as overall ratios of the forces in a fixed cell, and strains nothing, so the potential's error can be far over these bars, most of all in the bulk modulus. A repeat of ordering S18 in a supercell of 1080 atoms had atoms that moved by 0.16 Å under one sign of the zz strain and 0.03 Å under the other, and so fell into another minimum, so it gives no value, and the results are sensitive to those settings. For ordering S18 the route over volume gave too little to compare with, so the expansion's bar lacks the two theories' difference, which may be its largest part. Cp's spread comes largely from ordering S18, which has imaginary modes, at 22.01 J/(K mol of atoms). Without it the mean Cp is 20.17, and the mean first-order expansion 51.0 × 10⁻⁶/K. With the force constants interpolated between the supercell's own wave vectors, ordering S18 has imaginary modes down to 0.88i THz, which are left out of any sum that meets them. At Γ, where nothing is interpolated, the lowest is 0.73i THz. So the structure may distort when cold, and values that hang on the lowest modes are unsure. In ordering F1-1 44% of the rms force at 600 K isn't harmonic, so its values at that temperature and above are rough. For Sr in ordering F1-1 62% of the rms force isn't harmonic at 300 K, so that element's motion is rough from there. For Pb in ordering F1-24 52% of the rms force isn't harmonic at 300 K, so that element's motion is rough from there. For Pb in ordering F1-209 43% of the rms force isn't harmonic at 300 K, so that element's motion is rough from there. For Pb in ordering S18 61% of the rms force isn't harmonic at 300 K, so that element's motion is rough from there. No separate long-range electric term is added to the phonons, so the splitting of longitudinal from transverse optical modes is missing at Γ and rough near it. Values above room temperature assume that the phase survives.



Further known sources of error: the size of the finite steps or strains.

## Powder patterns and thermal motion of polymorph F1

DFT here is VASP in r²SCAN+rVV10.

The phonons here are calculated in the learned interatomic potential that was used for the structure search.

A powder pattern is how a laboratory would recognise the phase. The lines' places follow from the cell by Bragg's law, λ = 2d sin θ, and their strengths from the structure factor F = Σ f·exp(−2π² g·U·g)·exp(2πi g·r), summed over the atoms. Here g is the reciprocal vector of length 1/d, r an atom's place, U its tensor of mean square displacements, and f its scattering strength. For X-rays f starts at the atomic number and falls with sin θ/λ, and for neutrons it's a fixed length, which doesn't grow with the atomic number. Both come from standard tables for neutral, natural atoms. The wavelength is set to λ = 1.5406 Å (copper Kα₁) throughout.

Polymorph F1 is an ensemble of orderings. Patterns were simulated for ordering F1-1 (P1, 60 atoms), ordering F1-24 (P1, 60 atoms), ordering F1-209 (P1, 60 atoms) and ordering S18 (P-1, 60 atoms), which stand for 42%, 29%, 22% and 7% of its weight at 300 K, each for itself and for any uncalculated orderings that are assigned to it. The drawn pattern is their sum with those weights. Each is a periodic ordering, so disorder within a crystal isn't included.

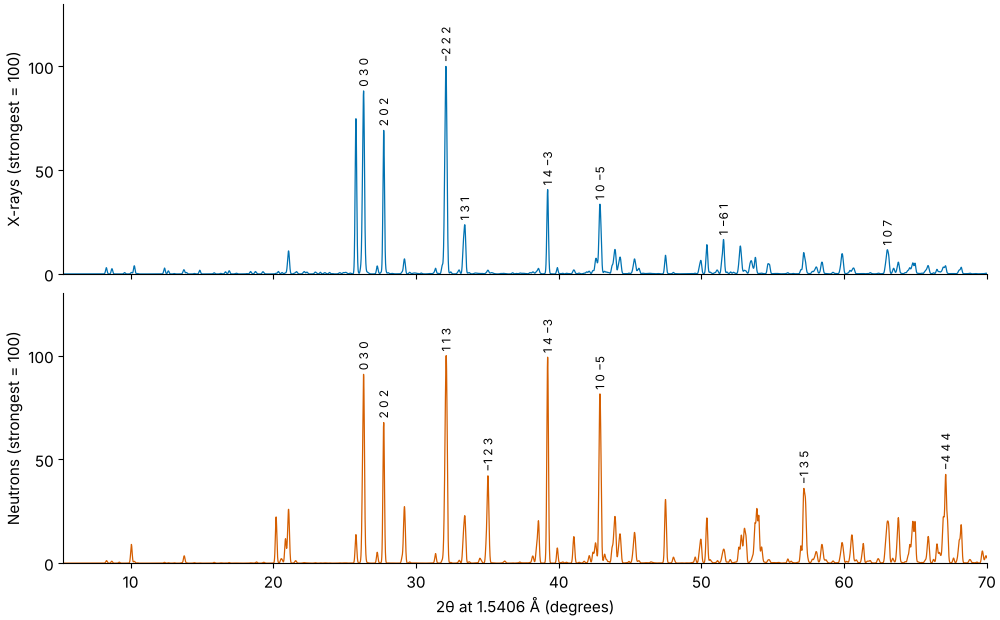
The calculated powder pattern of ordering F1-1, ordering F1-24, ordering F1-209 and ordering S18, added by their weights as separate crystallites, for X-rays (top) and neutrons (bottom). Lines are given a full width of 0.12°, and some strong peaks are labelled, in the conventional cell of ordering F1-1, by the reflection that adds the most at their top.

### Ordering F1-1

DFT's static cell, in P1, has a = 8.670, b = 10.691 and c = 11.109 Å, with α = 107.1°, β = 92.4° and γ = 98.2°. The thermal strain comes from the learned potential's phonons in twelve strained cells. To first order it is the elastic compliance times Σ E·γ/V, where E is a mode's energy with its zero-point part, γ its Grüneisen tensor and V the volume. At 300 K that gives 0.56%, 0.53% and 0.53% along a, b and c. The cell then has a = 8.719, b = 10.748 and c = 11.168 Å, with α = 107.1°, β = 92.4° and γ = 97.9°, which is 1.7% larger in volume. The fractional coordinates are left as DFT's.

#### Thermal motion

An atom of mass m has U = Σ E·e·e*/(m·ω²), averaged over the mesh's wave vectors and summed over the branches, where E is a mode's energy with its zero-point part and e the atom's part of its eigenvector. These come from the learned potential's harmonic phonons, on a mesh of 8×6×6. A finite mesh misses a little of the longest waves' motion. At 300 K the distinct sites have the following, in Å², with B = 8π²U for the mean.

| Element and Wyckoff letter | x | y | z | Least U | Middle | Greatest | Mean U | B |
| --- | --- | --- | --- | --- | --- | --- | --- | --- |
| O a | 0.3164 | 0.4531 | 0.3488 | 0.0083 | 0.0134 | 0.0172 | 0.0129 | 1.02 |
| O a | 0.3532 | 0.8892 | 0.9706 | 0.0088 | 0.0142 | 0.0157 | 0.0129 | 1.02 |
| O a | 0.6314 | 0.6023 | 0.2685 | 0.0079 | 0.0175 | 0.0888 | 0.0381 | 3.01 |
| O a | 0.8668 | 0.3954 | 0.2283 | 0.0080 | 0.0178 | 0.0544 | 0.0267 | 2.11 |
| O a | 0.1910 | 0.0470 | 0.1264 | 0.0089 | 0.0158 | 0.0173 | 0.0140 | 1.10 |
| O a | 0.4816 | 0.7718 | 0.1976 | 0.0087 | 0.0155 | 0.0238 | 0.0160 | 1.26 |
| O a | 0.0236 | 0.7042 | 0.3046 | 0.0082 | 0.0125 | 0.0159 | 0.0122 | 0.96 |
| O a | 0.4759 | 0.2957 | 0.1939 | 0.0081 | 0.0132 | 0.0179 | 0.0131 | 1.03 |
| O a | 0.6387 | 0.6144 | 0.0352 | 0.0087 | 0.0149 | 0.0235 | 0.0157 | 1.24 |
| O a | 0.7781 | 0.9402 | 0.0893 | 0.0073 | 0.0165 | 0.0192 | 0.0143 | 1.13 |
| O a | 0.1825 | 0.5490 | 0.1472 | 0.0087 | 0.0125 | 0.0156 | 0.0122 | 0.97 |
| O a | 0.0509 | 0.7262 | 0.0752 | 0.0074 | 0.0165 | 0.0197 | 0.0145 | 1.15 |
| O a | 0.6496 | 0.1189 | 0.0169 | 0.0084 | 0.0121 | 0.0161 | 0.0122 | 0.96 |
| O a | 0.6831 | 0.5584 | 0.6360 | 0.0087 | 0.0147 | 0.0182 | 0.0139 | 1.10 |
| O a | 0.9502 | 0.2739 | 0.9376 | 0.0079 | 0.0238 | 0.0557 | 0.0291 | 2.30 |
| O a | 0.2150 | 0.0556 | 0.8900 | 0.0080 | 0.0231 | 0.0375 | 0.0229 | 1.81 |
| O a | 0.5212 | 0.7200 | 0.7892 | 0.0086 | 0.0157 | 0.0249 | 0.0164 | 1.29 |
| O a | 0.8111 | 0.4431 | 0.8617 | 0.0090 | 0.0148 | 0.0190 | 0.0142 | 1.12 |
| O a | 0.3592 | 0.3732 | 0.9730 | 0.0084 | 0.0120 | 0.0165 | 0.0123 | 0.97 |
| O a | 0.8050 | 0.9601 | 0.8598 | 0.0084 | 0.0119 | 0.0172 | 0.0125 | 0.99 |
| O a | 0.9704 | 0.2855 | 0.7024 | 0.0091 | 0.0153 | 0.0189 | 0.0144 | 1.14 |
| O a | 0.1089 | 0.6087 | 0.7575 | 0.0073 | 0.0164 | 0.0197 | 0.0145 | 1.15 |
| O a | 0.5117 | 0.2148 | 0.8127 | 0.0084 | 0.0119 | 0.0168 | 0.0124 | 0.98 |
| O a | 0.3819 | 0.3946 | 0.7435 | 0.0073 | 0.0163 | 0.0192 | 0.0143 | 1.13 |
| O a | 0.9777 | 0.7833 | 0.6804 | 0.0086 | 0.0124 | 0.0152 | 0.0121 | 0.96 |
| O a | 0.0135 | 0.2256 | 0.3049 | 0.0092 | 0.0157 | 0.0190 | 0.0146 | 1.15 |
| O a | 0.3021 | 0.9323 | 0.5981 | 0.0080 | 0.0172 | 0.0396 | 0.0216 | 1.71 |
| O a | 0.5392 | 0.7208 | 0.5515 | 0.0080 | 0.0172 | 0.0739 | 0.0330 | 2.61 |
| O a | 0.8552 | 0.3857 | 0.4618 | 0.0089 | 0.0151 | 0.0177 | 0.0139 | 1.10 |
| O a | 0.1505 | 0.1049 | 0.5286 | 0.0090 | 0.0163 | 0.0179 | 0.0144 | 1.14 |
| O a | 0.6889 | 0.0354 | 0.6386 | 0.0081 | 0.0135 | 0.0168 | 0.0128 | 1.01 |
| O a | 0.1412 | 0.6279 | 0.5279 | 0.0083 | 0.0123 | 0.0167 | 0.0124 | 0.98 |
| O a | 0.3060 | 0.9473 | 0.3665 | 0.0087 | 0.0143 | 0.0150 | 0.0127 | 1.00 |
| O a | 0.4426 | 0.2736 | 0.4227 | 0.0074 | 0.0165 | 0.0198 | 0.0146 | 1.15 |
| O a | 0.8435 | 0.8787 | 0.4781 | 0.0083 | 0.0128 | 0.0192 | 0.0134 | 1.06 |
| O a | 0.7171 | 0.0613 | 0.4104 | 0.0073 | 0.0165 | 0.0199 | 0.0146 | 1.15 |
| Se a | 0.0093 | 0.6091 | 0.1507 | 0.0070 | 0.0081 | 0.0091 | 0.0081 | 0.64 |
| Se a | 0.6558 | 0.7147 | 0.1879 | 0.0070 | 0.0081 | 0.0141 | 0.0097 | 0.77 |
| Se a | 0.1793 | 0.9473 | 0.9744 | 0.0076 | 0.0082 | 0.0108 | 0.0089 | 0.70 |
| Se a | 0.4872 | 0.3911 | 0.3478 | 0.0069 | 0.0082 | 0.0088 | 0.0080 | 0.63 |
| Se a | 0.3407 | 0.2763 | 0.8181 | 0.0071 | 0.0084 | 0.0092 | 0.0082 | 0.65 |
| Se a | 0.9843 | 0.3842 | 0.8551 | 0.0076 | 0.0082 | 0.0120 | 0.0093 | 0.73 |
| Se a | 0.5088 | 0.6151 | 0.6388 | 0.0070 | 0.0081 | 0.0130 | 0.0094 | 0.74 |
| Se a | 0.8208 | 0.0580 | 0.0143 | 0.0071 | 0.0084 | 0.0092 | 0.0082 | 0.65 |
| Se a | 0.6736 | 0.9421 | 0.4835 | 0.0069 | 0.0082 | 0.0088 | 0.0080 | 0.63 |
| Se a | 0.3239 | 0.0469 | 0.5196 | 0.0071 | 0.0080 | 0.0110 | 0.0087 | 0.69 |
| Se a | 0.8402 | 0.2838 | 0.3099 | 0.0071 | 0.0080 | 0.0122 | 0.0091 | 0.72 |
| Se a | 0.1516 | 0.7247 | 0.6808 | 0.0070 | 0.0082 | 0.0091 | 0.0081 | 0.64 |
| Sr a | 0.3226 | 0.7035 | 0.3742 | 0.0072 | 0.0111 | 0.0142 | 0.0108 | 0.85 |
| Sr a | 0.5028 | 0.9672 | 0.7939 | 0.0072 | 0.0112 | 0.0137 | 0.0107 | 0.85 |
| Sr a | 0.6591 | 0.3681 | 0.0391 | 0.0072 | 0.0119 | 0.0145 | 0.0112 | 0.89 |
| Sr a | 0.8377 | 0.6296 | 0.4567 | 0.0072 | 0.0116 | 0.0135 | 0.0108 | 0.85 |
| Ba a | 0.3338 | 0.6273 | 0.9550 | 0.0074 | 0.0087 | 0.0094 | 0.0085 | 0.67 |
| Ba a | 0.4971 | 0.0386 | 0.2082 | 0.0074 | 0.0088 | 0.0095 | 0.0086 | 0.68 |
| Ba a | 0.6652 | 0.2938 | 0.6227 | 0.0075 | 0.0087 | 0.0095 | 0.0086 | 0.68 |
| Ba a | 0.8282 | 0.7057 | 0.8747 | 0.0074 | 0.0088 | 0.0094 | 0.0085 | 0.67 |
| Ba a | 0.0001 | 0.9613 | 0.2896 | 0.0076 | 0.0090 | 0.0095 | 0.0087 | 0.69 |
| Ba a | 0.1622 | 0.3710 | 0.5413 | 0.0076 | 0.0090 | 0.0095 | 0.0087 | 0.69 |
| Pb a | 0.1776 | 0.3052 | 0.1247 | 0.0103 | 0.0128 | 0.0163 | 0.0131 | 1.04 |
| Pb a | 0.9828 | 0.0288 | 0.7072 | 0.0101 | 0.0133 | 0.0168 | 0.0134 | 1.06 |

| T (K) | Mean U of O | Mean U of Se | Mean U of Sr | Mean U of Ba | Mean U of Pb |
| --- | --- | --- | --- | --- | --- |
| 0 | 0.0044 | 0.0016 | 0.0019 | 0.0014 | 0.0015 |
| 100 | 0.0069 | 0.0032 | 0.0040 | 0.0031 | 0.0046 |
| 200 | 0.0114 | 0.0059 | 0.0074 | 0.0058 | 0.0089 |
| 300 | 0.0162 | 0.0086 | 0.0109 | 0.0086 | 0.0132 |
| 400 | 0.0211 | 0.0114 | 0.0144 | 0.0114 | 0.0176 |
| 600 | 0.0312 | 0.0170 | 0.0215 | 0.0170 | 0.0264 |
| 900 | 0.0464 | 0.0255 | 0.0322 | 0.0255 | 0.0396 |

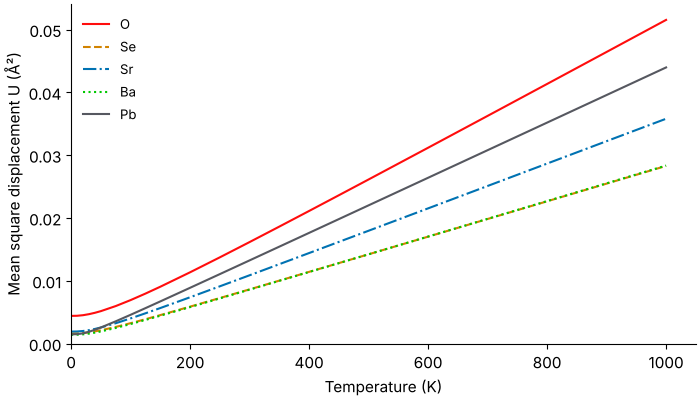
The harmonic mean square displacement along one direction in ordering F1-1, averaged over directions and over each element's atoms. What remains at 0 K is zero-point motion.

#### The strongest X-ray line, worked through

For 0 3 0, d = 3.3824 Å, so 2θ = 26.33° and sin θ/λ = 0.1478 per Å. Each element's sum is over its atoms in the calculated cell of 60, and holds their phases and thermal factors.

| Element | f (electrons) | Sum, real part | Imaginary part |
| --- | --- | --- | --- |
| O | 6.51 | 6.386 | −0.077 |
| Se | 29.27 | 6.221 | −0.079 |
| Sr | 32.25 | 3.084 | 0.026 |
| Ba | 47.98 | 4.399 | −0.031 |
| Pb | 73.82 | 1.681 | 0.008 |

Adding f times each sum gives |F| = 658.3 electrons. The line's strength is |F|² times the number of equivalent reflections, 2, times the Lorentz and polarisation factor (1 + cos²2θ)/(sin²θ·cos θ) = 35.7. Neutrons have the same form without the factor 1 + cos²2θ.

#### Lines

From 2θ = 3.1° to 70°, 171 distinct reflections reach 1% of the strongest for X-rays or for neutrons. These are the 150 strongest. Reflections that overlap are listed apart.

| h k l | d (Å) | 2θ (°) | Equivalents | X-ray F (electrons) | X-ray strength (strongest = 100) | Neutron F (fm) | Neutron strength (strongest = 100) |
| --- | --- | --- | --- | --- | --- | --- | --- |
| 0 1 0 | 10.1472 | 8.71 | 2 | 52.4 | 6.1 | 1.1 | 0.0 |
| 0 1 −1 | 8.7883 | 10.06 | 2 | 23.1 | 0.9 | 30.0 | 15.0 |
| 1 0 0 | 8.6038 | 10.27 | 2 | 65.8 | 6.9 | 1.5 | 0.0 |
| 1 −1 0 | 7.1375 | 12.39 | 2 | 77.6 | 6.6 | 1.8 | 0.0 |
| 1 0 −1 | 6.9913 | 12.65 | 2 | 67.9 | 4.8 | 4.0 | 0.2 |
| 0 1 1 | 6.4341 | 13.75 | 2 | 51.2 | 2.3 | 2.8 | 0.1 |
| 1 0 1 | 6.4231 | 13.78 | 2 | 15.3 | 0.2 | 17.0 | 2.6 |
| 1 −1 1 | 6.3558 | 13.92 | 2 | 41.5 | 1.5 | 1.0 | 0.0 |
| 1 1 −1 | 5.9593 | 14.85 | 2 | 83.0 | 5.2 | 2.7 | 0.1 |
| 0 0 2 | 5.3180 | 16.66 | 2 | 68.9 | 2.8 | 2.6 | 0.0 |
| 0 2 −1 | 5.2357 | 16.92 | 2 | 74.8 | 3.2 | 2.9 | 0.0 |
| 1 1 1 | 4.8143 | 18.41 | 2 | 83.3 | 3.4 | 4.8 | 0.1 |
| 1 −2 1 | 4.7301 | 18.74 | 2 | 81.4 | 3.1 | 4.2 | 0.1 |
| 0 2 −2 | 4.3941 | 20.19 | 2 | 35.9 | 0.5 | 72.6 | 22.2 |
| 1 0 2 | 4.3582 | 20.36 | 2 | 87.9 | 3.1 | 6.1 | 0.2 |
| 1 2 −1 | 4.2532 | 20.87 | 2 | 25.3 | 0.2 | 53.0 | 11.1 |
| 0 1 2 | 4.2153 | 21.06 | 2 | 183.2 | 12.4 | 60.7 | 14.3 |
| 2 −1 0 | 4.2046 | 21.11 | 2 | 182.3 | 12.2 | 60.9 | 14.3 |
| 1 2 0 | 4.0982 | 21.67 | 2 | 65.7 | 1.5 | 4.1 | 0.1 |
| −1 1 2 | 4.0027 | 22.19 | 2 | 86.4 | 2.5 | 6.5 | 0.1 |
| −1 2 1 | 3.9736 | 22.36 | 2 | 66.9 | 1.5 | 4.0 | 0.1 |
| 2 0 1 | 3.8733 | 22.94 | 2 | 80.5 | 2.0 | 7.7 | 0.2 |
| 1 2 −2 | 3.8152 | 23.30 | 2 | 85.7 | 2.2 | 6.0 | 0.1 |
| 0 1 −3 | 3.7150 | 23.93 | 2 | 82.8 | 1.9 | 4.7 | 0.1 |
| 2 −2 0 | 3.5687 | 24.93 | 2 | 80.3 | 1.7 | 5.8 | 0.1 |
| 1 1 −3 | 3.4526 | 25.78 | 2 | 545.6 | 71.8 | 51.0 | 6.8 |
| 1 −3 1 | 3.4491 | 25.81 | 2 | 546.4 | 71.9 | 50.9 | 6.8 |
| 1 0 −3 | 3.3826 | 26.33 | 2 | 88.3 | 1.8 | 7.3 | 0.1 |
| 0 3 0 | 3.3824 | 26.33 | 2 | 658.3 | 100.0 | 146.4 | 54.0 |
| 2 1 −2 | 3.3802 | 26.35 | 2 | 658.5 | 99.9 | 145.9 | 53.6 |
| 2 −1 2 | 3.3657 | 26.46 | 2 | 81.7 | 1.5 | 6.2 | 0.1 |
| 0 3 −2 | 3.3493 | 26.59 | 2 | 87.9 | 1.7 | 7.3 | 0.1 |
| 1 −2 3 | 3.2145 | 27.73 | 2 | 447.8 | 41.5 | 26.8 | 1.6 |
| 2 0 2 | 3.2116 | 27.76 | 2 | 666.4 | 91.6 | 169.9 | 65.7 |
| 2 2 0 | 3.0535 | 29.22 | 2 | 296.5 | 16.2 | 124.3 | 31.9 |
| 0 1 −4 | 2.7871 | 32.09 | 2 | 416.3 | 26.2 | 51.3 | 4.6 |
| −2 2 2 | 2.7871 | 32.09 | 2 | 775.9 | 91.0 | 96.3 | 16.1 |
| 1 1 3 | 2.7858 | 32.10 | 2 | 650.0 | 63.8 | 182.6 | 57.8 |
| 2 −3 2 | 2.7822 | 32.15 | 2 | 416.0 | 26.1 | 51.6 | 4.6 |
| 3 −1 1 | 2.7797 | 32.18 | 2 | 649.2 | 63.4 | 182.9 | 57.7 |
| 1 3 1 | 2.6800 | 33.41 | 2 | 490.9 | 33.4 | 102.6 | 16.9 |
| 3 1 −1 | 2.6761 | 33.46 | 2 | 489.4 | 33.1 | 101.9 | 16.7 |
| −1 2 3 | 2.5592 | 35.03 | 2 | 128.6 | 2.1 | 135.9 | 27.2 |
| −3 2 1 | 2.5544 | 35.10 | 2 | 125.5 | 2.0 | 135.1 | 26.8 |
| 2 0 −4 | 2.3547 | 38.19 | 2 | 83.2 | 0.7 | 40.6 | 2.1 |
| 2 −4 0 | 2.3525 | 38.23 | 2 | 82.4 | 0.7 | 39.5 | 2.0 |
| −1 4 1 | 2.3319 | 38.58 | 2 | 171.4 | 3.0 | 102.1 | 12.9 |
| 3 0 −3 | 2.3304 | 38.60 | 2 | 172.7 | 3.0 | 102.7 | 13.0 |
| 1 4 −3 | 2.2947 | 39.23 | 2 | 905.0 | 79.8 | 288.8 | 100.0 |
| 2 −2 4 | 2.2927 | 39.26 | 2 | 115.1 | 1.3 | 48.6 | 2.8 |
| 0 4 −4 | 2.1971 | 41.05 | 2 | 90.9 | 0.7 | 91.1 | 9.2 |
| 3 2 1 | 2.1943 | 41.10 | 2 | 209.8 | 3.9 | 66.1 | 4.8 |
| 3 0 3 | 2.1410 | 42.17 | 2 | 161.9 | 2.2 | 59.6 | 3.7 |
| 1 −1 5 | 2.1221 | 42.57 | 2 | 323.0 | 8.5 | 54.9 | 3.1 |
| 2 3 −4 | 2.1221 | 42.57 | 2 | 6.0 | 0.0 | 51.9 | 2.8 |
| 0 5 −2 | 2.1218 | 42.57 | 2 | 4.5 | 0.0 | 52.9 | 2.9 |
| 3 −3 3 | 2.1186 | 42.64 | 2 | 322.2 | 8.4 | 53.6 | 3.0 |
| 1 0 −5 | 2.1079 | 42.87 | 2 | 622.7 | 31.0 | 229.8 | 54.1 |
| 0 2 4 | 2.1076 | 42.87 | 2 | 438.5 | 15.4 | 14.7 | 0.2 |
| 3 −4 1 | 2.1037 | 42.96 | 2 | 620.0 | 30.6 | 229.8 | 53.9 |
| 4 −2 0 | 2.1023 | 42.99 | 2 | 441.0 | 15.4 | 17.2 | 0.3 |
| 0 4 2 | 2.0603 | 43.91 | 2 | 502.3 | 19.1 | 139.9 | 19.2 |
| 4 0 −2 | 2.0568 | 43.99 | 2 | 499.5 | 18.8 | 139.6 | 19.1 |
| 1 3 −5 | 2.0448 | 44.26 | 2 | 178.2 | 2.4 | 55.2 | 3.0 |
| 1 −5 3 | 2.0433 | 44.29 | 2 | 178.1 | 2.4 | 54.5 | 2.9 |
| 2 3 2 | 2.0432 | 44.30 | 2 | 353.5 | 9.3 | 84.1 | 6.8 |
| 4 1 0 | 2.0403 | 44.36 | 2 | 353.4 | 9.2 | 83.5 | 6.7 |
| 2 1 4 | 2.0004 | 45.30 | 2 | 376.7 | 10.0 | 108.7 | 11.0 |
| 4 −1 2 | 1.9970 | 45.38 | 2 | 374.4 | 9.9 | 108.0 | 10.8 |
| 1 5 −1 | 1.9873 | 45.61 | 2 | 224.2 | 3.5 | 27.5 | 0.7 |
| 3 3 −3 | 1.9864 | 45.63 | 2 | 223.7 | 3.5 | 27.4 | 0.7 |
| 1 −4 5 | 1.9143 | 47.46 | 2 | 534.8 | 18.2 | 195.6 | 32.8 |
| 1 5 −4 | 1.8378 | 49.56 | 2 | 112.0 | 0.7 | 76.7 | 4.7 |
| 3 4 −1 | 1.8232 | 49.98 | 2 | 539.4 | 16.4 | 135.7 | 14.5 |
| 0 3 −6 | 1.8114 | 50.33 | 2 | 528.8 | 15.5 | 127.2 | 12.6 |
| 2 −5 4 | 1.8095 | 50.39 | 2 | 527.9 | 15.5 | 126.8 | 12.5 |
| −2 3 4 | 1.7861 | 51.10 | 2 | 187.7 | 1.9 | 14.6 | 0.2 |
| −4 3 2 | 1.7837 | 51.17 | 2 | 184.4 | 1.8 | 16.4 | 0.2 |
| 0 0 6 | 1.7727 | 51.51 | 2 | 204.6 | 2.2 | 77.4 | 4.5 |
| 3 2 −5 | 1.7717 | 51.54 | 2 | 610.9 | 19.6 | 39.5 | 1.2 |
| 1 −6 1 | 1.7714 | 51.55 | 2 | 610.9 | 19.6 | 38.7 | 1.1 |
| 4 −4 2 | 1.7685 | 51.64 | 2 | 205.8 | 2.2 | 77.6 | 4.5 |
| 3 −2 5 | 1.7351 | 52.71 | 2 | 582.7 | 17.0 | 30.6 | 0.7 |
| 2 5 0 | 1.7336 | 52.76 | 2 | 437.2 | 9.5 | 98.6 | 7.0 |
| 4 3 −2 | 1.7322 | 52.81 | 2 | 436.7 | 9.5 | 99.1 | 7.1 |
| 2 2 −6 | 1.7263 | 53.00 | 2 | 43.9 | 0.1 | 67.5 | 3.3 |
| 1 4 3 | 1.7258 | 53.02 | 2 | 240.5 | 2.9 | 138.1 | 13.6 |
| 2 −6 2 | 1.7245 | 53.06 | 2 | 41.8 | 0.1 | 66.7 | 3.2 |
| 5 0 −1 | 1.7223 | 53.13 | 2 | 240.5 | 2.8 | 137.4 | 13.4 |
| −3 1 5 | 1.7120 | 53.48 | 2 | 404.1 | 7.9 | 17.6 | 0.2 |
| −3 5 1 | 1.7107 | 53.52 | 2 | 406.8 | 8.0 | 17.9 | 0.2 |
| −2 5 2 | 1.7031 | 53.78 | 2 | 470.4 | 10.6 | 100.9 | 7.1 |
| −4 1 4 | 1.7023 | 53.81 | 2 | 471.9 | 10.6 | 100.1 | 7.0 |
| 1 2 5 | 1.7000 | 53.89 | 2 | 40.3 | 0.1 | 187.9 | 24.5 |
| 5 −2 1 | 1.6958 | 54.03 | 2 | 40.5 | 0.1 | 188.4 | 24.6 |
| 0 6 0 | 1.6912 | 54.19 | 2 | 66.7 | 0.2 | 93.5 | 6.0 |
| 4 2 −4 | 1.6901 | 54.23 | 2 | 64.9 | 0.2 | 94.0 | 6.1 |
| 4 2 2 | 1.6746 | 54.77 | 2 | 581.9 | 15.5 | 53.7 | 2.0 |
| −2 1 6 | 1.6101 | 57.16 | 2 | 343.5 | 4.9 | 60.0 | 2.3 |
| −1 3 5 | 1.6101 | 57.16 | 2 | 518.9 | 11.2 | 200.0 | 25.3 |
| 3 5 −2 | 1.6091 | 57.20 | 2 | 20.7 | 0.0 | 51.3 | 1.7 |
| 4 −5 0 | 1.6072 | 57.28 | 2 | 343.5 | 4.9 | 61.3 | 2.4 |
| −5 3 1 | 1.6065 | 57.30 | 2 | 515.1 | 11.0 | 197.9 | 24.7 |
| 4 0 4 | 1.6058 | 57.33 | 2 | 86.7 | 0.3 | 131.1 | 10.8 |
| 3 3 3 | 1.6048 | 57.37 | 2 | 39.4 | 0.1 | 66.1 | 2.8 |
| 5 1 1 | 1.6028 | 57.45 | 2 | 40.7 | 0.1 | 67.3 | 2.8 |
| −1 5 3 | 1.5885 | 58.01 | 2 | 385.7 | 6.0 | 92.4 | 5.3 |
| −5 1 3 | 1.5861 | 58.11 | 2 | 383.2 | 5.9 | 91.4 | 5.2 |
| 1 2 −7 | 1.5792 | 58.39 | 2 | 407.0 | 6.6 | 91.6 | 5.1 |
| 3 −6 3 | 1.5767 | 58.49 | 2 | 408.7 | 6.6 | 93.0 | 5.3 |
| 0 1 −7 | 1.5740 | 58.60 | 2 | 66.8 | 0.2 | 54.5 | 1.8 |
| 4 −5 3 | 1.5708 | 58.73 | 2 | 63.5 | 0.2 | 53.4 | 1.7 |
| 1 −3 7 | 1.5452 | 59.80 | 2 | 285.8 | 3.1 | 32.9 | 0.6 |
| 3 1 5 | 1.5441 | 59.85 | 2 | 545.5 | 11.2 | 108.3 | 6.9 |
| 3 −5 5 | 1.5435 | 59.88 | 2 | 284.4 | 3.0 | 32.7 | 0.6 |
| 5 −1 3 | 1.5420 | 59.94 | 2 | 546.3 | 11.2 | 110.4 | 7.2 |
| 1 6 −5 | 1.5283 | 60.53 | 2 | 74.6 | 0.2 | 129.3 | 9.7 |
| 4 4 0 | 1.5268 | 60.60 | 2 | 147.3 | 0.8 | 125.9 | 9.2 |
| 1 6 1 | 1.5267 | 60.60 | 2 | 373.7 | 5.1 | 40.2 | 0.9 |
| 5 2 −3 | 1.5249 | 60.68 | 2 | 374.7 | 5.1 | 38.9 | 0.9 |
| 2 6 −4 | 1.5100 | 61.35 | 2 | 2.8 | 0.0 | 134.3 | 10.3 |
| 1 0 7 | 1.4746 | 62.98 | 2 | 619.2 | 12.8 | 163.1 | 14.6 |
| 2 5 −6 | 1.4741 | 63.01 | 2 | 401.2 | 5.4 | 71.2 | 2.8 |
| 0 7 −4 | 1.4738 | 63.02 | 2 | 402.7 | 5.4 | 72.1 | 2.8 |
| 3 5 1 | 1.4732 | 63.05 | 2 | 285.4 | 2.7 | 77.5 | 3.3 |
| 5 3 −1 | 1.4719 | 63.11 | 2 | 284.2 | 2.7 | 77.8 | 3.3 |
| 5 −4 3 | 1.4713 | 63.14 | 2 | 616.1 | 12.6 | 162.5 | 14.4 |
| 0 6 −6 | 1.4647 | 63.46 | 2 | 417.9 | 5.8 | 43.5 | 1.0 |
| 1 7 −3 | 1.4575 | 63.81 | 2 | 478.4 | 7.5 | 167.6 | 15.1 |
| 3 5 −5 | 1.4574 | 63.81 | 2 | 479.2 | 7.5 | 168.1 | 15.2 |
| −1 1 7 | 1.4452 | 64.42 | 2 | 231.5 | 1.7 | 12.0 | 0.1 |
| 5 −5 1 | 1.4419 | 64.58 | 2 | 233.0 | 1.7 | 12.6 | 0.1 |
| 2 4 4 | 1.4368 | 64.84 | 2 | 638.3 | 12.8 | 222.7 | 26.0 |
| 6 0 0 | 1.4340 | 64.98 | 2 | 633.7 | 12.6 | 220.5 | 25.4 |
| 0 5 4 | 1.4195 | 65.73 | 2 | 251.2 | 1.9 | 33.0 | 0.6 |
| 3 6 −3 | 1.4177 | 65.82 | 2 | 247.3 | 1.9 | 68.5 | 2.4 |
| 1 5 −7 | 1.4170 | 65.86 | 2 | 328.3 | 3.3 | 115.3 | 6.8 |
| −6 1 2 | 1.4165 | 65.89 | 2 | 254.0 | 2.0 | 35.4 | 0.6 |
| 1 −7 5 | 1.4163 | 65.90 | 2 | 328.3 | 3.3 | 115.4 | 6.8 |
| 0 3 6 | 1.4051 | 66.49 | 2 | 300.1 | 2.7 | 98.8 | 4.9 |
| 6 −3 0 | 1.4015 | 66.68 | 2 | 294.4 | 2.6 | 96.1 | 4.7 |
| −1 7 1 | 1.3997 | 66.78 | 2 | 197.3 | 1.1 | 57.9 | 1.7 |
| 5 1 −5 | 1.3987 | 66.83 | 2 | 195.2 | 1.1 | 56.0 | 1.6 |
| 0 2 −8 | 1.3936 | 67.11 | 2 | 6.4 | 0.0 | 178.8 | 16.0 |
| −4 4 4 | 1.3936 | 67.11 | 2 | 701.6 | 14.4 | 319.1 | 50.9 |
| 4 −6 4 | 1.3911 | 67.25 | 2 | 7.8 | 0.0 | 177.9 | 15.8 |
| 4 −2 6 | 1.3833 | 67.68 | 2 | 95.5 | 0.3 | 66.4 | 2.2 |
| 2 7 −2 | 1.3742 | 68.19 | 2 | 417.8 | 4.9 | 174.8 | 14.9 |
| 4 5 −4 | 1.3738 | 68.21 | 2 | 416.2 | 4.9 | 173.6 | 14.7 |
| 3 −4 7 | 1.3486 | 69.66 | 2 | 91.1 | 0.2 | 112.2 | 6.0 |

### Ordering F1-24

DFT's static cell, in P1, has a = 8.680, b = 10.696 and c = 11.106 Å, with α = 107.2°, β = 92.5° and γ = 98.2°. The thermal strain comes from the learned potential's phonons in twelve strained cells. To first order it is the elastic compliance times Σ E·γ/V, where E is a mode's energy with its zero-point part, γ its Grüneisen tensor and V the volume. At 300 K that gives 0.49%, 0.64% and 0.52% along a, b and c. The cell then has a = 8.723, b = 10.764 and c = 11.164 Å, with α = 106.8°, β = 92.4° and γ = 97.9°, which is 2.0% larger in volume. The fractional coordinates are left as DFT's.

#### Thermal motion

An atom of mass m has U = Σ E·e·e*/(m·ω²), averaged over the mesh's wave vectors and summed over the branches, where E is a mode's energy with its zero-point part and e the atom's part of its eigenvector. These come from the learned potential's harmonic phonons, on a mesh of 8×6×6. A finite mesh misses a little of the longest waves' motion. At 300 K the distinct sites have the following, in Å², with B = 8π²U for the mean.

| Element and Wyckoff letter | x | y | z | Least U | Middle | Greatest | Mean U | B |
| --- | --- | --- | --- | --- | --- | --- | --- | --- |
| O a | 0.3175 | 0.4537 | 0.3509 | 0.0086 | 0.0130 | 0.0156 | 0.0124 | 0.98 |
| O a | 0.3416 | 0.8865 | 0.9759 | 0.0084 | 0.0121 | 0.0145 | 0.0117 | 0.92 |
| O a | 0.6352 | 0.6002 | 0.2626 | 0.0081 | 0.0169 | 0.0489 | 0.0246 | 1.94 |
| O a | 0.8681 | 0.3998 | 0.2318 | 0.0076 | 0.0171 | 0.0516 | 0.0254 | 2.01 |
| O a | 0.1888 | 0.0552 | 0.1282 | 0.0085 | 0.0159 | 0.0174 | 0.0139 | 1.10 |
| O a | 0.4840 | 0.7709 | 0.1967 | 0.0089 | 0.0153 | 0.0195 | 0.0146 | 1.15 |
| O a | 0.0236 | 0.7069 | 0.3047 | 0.0081 | 0.0121 | 0.0155 | 0.0119 | 0.94 |
| O a | 0.4737 | 0.2956 | 0.1933 | 0.0083 | 0.0122 | 0.0161 | 0.0122 | 0.96 |
| O a | 0.6430 | 0.6178 | 0.0310 | 0.0088 | 0.0143 | 0.0169 | 0.0133 | 1.05 |
| O a | 0.7770 | 0.9381 | 0.0872 | 0.0077 | 0.0177 | 0.0290 | 0.0181 | 1.43 |
| O a | 0.1804 | 0.5507 | 0.1485 | 0.0086 | 0.0124 | 0.0150 | 0.0120 | 0.95 |
| O a | 0.0452 | 0.7259 | 0.0733 | 0.0076 | 0.0190 | 0.0223 | 0.0163 | 1.29 |
| O a | 0.6580 | 0.1233 | 0.0212 | 0.0089 | 0.0124 | 0.0148 | 0.0120 | 0.95 |
| O a | 0.6889 | 0.5584 | 0.6368 | 0.0092 | 0.0156 | 0.0254 | 0.0167 | 1.32 |
| O a | 0.9511 | 0.2869 | 0.9482 | 0.0084 | 0.0171 | 0.0326 | 0.0194 | 1.53 |
| O a | 0.2065 | 0.0551 | 0.8920 | 0.0079 | 0.0186 | 0.0360 | 0.0208 | 1.64 |
| O a | 0.5324 | 0.7085 | 0.7988 | 0.0086 | 0.0129 | 0.0202 | 0.0139 | 1.10 |
| O a | 0.8140 | 0.4516 | 0.8622 | 0.0094 | 0.0138 | 0.0152 | 0.0128 | 1.01 |
| O a | 0.3544 | 0.3718 | 0.9717 | 0.0082 | 0.0119 | 0.0190 | 0.0131 | 1.03 |
| O a | 0.8121 | 0.9608 | 0.8595 | 0.0087 | 0.0151 | 0.0177 | 0.0138 | 1.09 |
| O a | 0.9723 | 0.2868 | 0.7088 | 0.0091 | 0.0156 | 0.0181 | 0.0142 | 1.12 |
| O a | 0.1090 | 0.6030 | 0.7555 | 0.0075 | 0.0170 | 0.0325 | 0.0190 | 1.50 |
| O a | 0.5190 | 0.2235 | 0.8149 | 0.0086 | 0.0121 | 0.0169 | 0.0125 | 0.99 |
| O a | 0.3813 | 0.3971 | 0.7429 | 0.0072 | 0.0162 | 0.0213 | 0.0149 | 1.17 |
| O a | 0.9754 | 0.7803 | 0.6830 | 0.0098 | 0.0155 | 0.0171 | 0.0141 | 1.12 |
| O a | 0.0156 | 0.2277 | 0.2993 | 0.0086 | 0.0156 | 0.0198 | 0.0146 | 1.16 |
| O a | 0.2832 | 0.9274 | 0.5880 | 0.0077 | 0.0182 | 0.0353 | 0.0204 | 1.61 |
| O a | 0.5365 | 0.7252 | 0.5632 | 0.0078 | 0.0162 | 0.0412 | 0.0218 | 1.72 |
| O a | 0.8577 | 0.3828 | 0.4626 | 0.0083 | 0.0144 | 0.0162 | 0.0130 | 1.03 |
| O a | 0.1489 | 0.1082 | 0.5210 | 0.0091 | 0.0156 | 0.0172 | 0.0140 | 1.10 |
| O a | 0.6947 | 0.0396 | 0.6328 | 0.0080 | 0.0127 | 0.0190 | 0.0133 | 1.05 |
| O a | 0.1375 | 0.6263 | 0.5271 | 0.0090 | 0.0122 | 0.0162 | 0.0125 | 0.98 |
| O a | 0.3067 | 0.9483 | 0.3612 | 0.0090 | 0.0141 | 0.0157 | 0.0129 | 1.02 |
| O a | 0.4464 | 0.2740 | 0.4230 | 0.0075 | 0.0168 | 0.0200 | 0.0148 | 1.17 |
| O a | 0.8430 | 0.8750 | 0.4753 | 0.0083 | 0.0133 | 0.0204 | 0.0140 | 1.10 |
| O a | 0.7201 | 0.0569 | 0.4026 | 0.0074 | 0.0167 | 0.0205 | 0.0149 | 1.17 |
| Se a | 0.0080 | 0.6099 | 0.1510 | 0.0071 | 0.0082 | 0.0091 | 0.0082 | 0.64 |
| Se a | 0.6588 | 0.7160 | 0.1859 | 0.0071 | 0.0080 | 0.0115 | 0.0089 | 0.70 |
| Se a | 0.1702 | 0.9480 | 0.9784 | 0.0076 | 0.0084 | 0.0102 | 0.0087 | 0.69 |
| Se a | 0.4879 | 0.3912 | 0.3473 | 0.0072 | 0.0081 | 0.0090 | 0.0081 | 0.64 |
| Se a | 0.3438 | 0.2782 | 0.8170 | 0.0071 | 0.0083 | 0.0098 | 0.0084 | 0.66 |
| Se a | 0.9874 | 0.3903 | 0.8592 | 0.0075 | 0.0080 | 0.0109 | 0.0088 | 0.69 |
| Se a | 0.5134 | 0.6125 | 0.6440 | 0.0069 | 0.0083 | 0.0111 | 0.0088 | 0.69 |
| Se a | 0.8256 | 0.0564 | 0.0144 | 0.0071 | 0.0084 | 0.0106 | 0.0087 | 0.69 |
| Se a | 0.6759 | 0.9416 | 0.4795 | 0.0072 | 0.0085 | 0.0091 | 0.0083 | 0.65 |
| Se a | 0.3187 | 0.0457 | 0.5148 | 0.0076 | 0.0079 | 0.0115 | 0.0090 | 0.71 |
| Se a | 0.8415 | 0.2846 | 0.3091 | 0.0068 | 0.0079 | 0.0111 | 0.0086 | 0.68 |
| Se a | 0.1481 | 0.7208 | 0.6814 | 0.0073 | 0.0078 | 0.0113 | 0.0088 | 0.69 |
| Sr a | 0.3195 | 0.7037 | 0.3755 | 0.0076 | 0.0103 | 0.0133 | 0.0104 | 0.82 |
| Ba a | 0.4989 | 0.9601 | 0.7900 | 0.0070 | 0.0090 | 0.0099 | 0.0086 | 0.68 |
| Sr a | 0.6607 | 0.3706 | 0.0410 | 0.0075 | 0.0105 | 0.0120 | 0.0100 | 0.79 |
| Sr a | 0.8403 | 0.6274 | 0.4548 | 0.0074 | 0.0112 | 0.0138 | 0.0108 | 0.85 |
| Ba a | 0.3312 | 0.6259 | 0.9575 | 0.0070 | 0.0086 | 0.0099 | 0.0085 | 0.67 |
| Ba a | 0.4979 | 0.0397 | 0.2063 | 0.0073 | 0.0088 | 0.0094 | 0.0085 | 0.67 |
| Ba a | 0.6690 | 0.2940 | 0.6230 | 0.0074 | 0.0096 | 0.0102 | 0.0091 | 0.72 |
| Pb a | 0.8194 | 0.6933 | 0.8776 | 0.0116 | 0.0161 | 0.0230 | 0.0169 | 1.34 |
| Ba a | 0.9984 | 0.9605 | 0.2865 | 0.0075 | 0.0088 | 0.0093 | 0.0085 | 0.67 |
| Ba a | 0.1629 | 0.3713 | 0.5417 | 0.0075 | 0.0087 | 0.0097 | 0.0086 | 0.68 |
| Sr a | 0.1738 | 0.3014 | 0.1262 | 0.0072 | 0.0114 | 0.0153 | 0.0113 | 0.89 |
| Pb a | 0.9856 | 0.0223 | 0.7059 | 0.0105 | 0.0126 | 0.0159 | 0.0130 | 1.03 |

| T (K) | Mean U of O | Mean U of Se | Mean U of Sr | Mean U of Ba | Mean U of Pb |
| --- | --- | --- | --- | --- | --- |
| 0 | 0.0044 | 0.0016 | 0.0019 | 0.0014 | 0.0016 |
| 100 | 0.0066 | 0.0032 | 0.0039 | 0.0031 | 0.0052 |
| 200 | 0.0108 | 0.0059 | 0.0072 | 0.0058 | 0.0100 |
| 300 | 0.0153 | 0.0086 | 0.0106 | 0.0086 | 0.0150 |
| 400 | 0.0199 | 0.0114 | 0.0141 | 0.0115 | 0.0199 |
| 600 | 0.0294 | 0.0170 | 0.0210 | 0.0171 | 0.0298 |
| 900 | 0.0438 | 0.0254 | 0.0314 | 0.0257 | 0.0447 |

#### The strongest X-ray line, worked through

For 0 3 0, d = 3.3921 Å, so 2θ = 26.25° and sin θ/λ = 0.1474 per Å. Each element's sum is over its atoms in the calculated cell of 60, and holds their phases and thermal factors.

| Element | f (electrons) | Sum, real part | Imaginary part |
| --- | --- | --- | --- |
| O | 6.52 | 6.263 | −0.127 |
| Se | 29.29 | 6.232 | −0.059 |
| Sr | 32.27 | 3.038 | 0.051 |
| Ba | 48.01 | 4.347 | −1.374 |
| Pb | 73.85 | 1.746 | 0.866 |

Adding f times each sum gives |F| = 659.0 electrons. The line's strength is |F|² times the number of equivalent reflections, 2, times the Lorentz and polarisation factor (1 + cos²2θ)/(sin²θ·cos θ) = 35.9. Neutrons have the same form without the factor 1 + cos²2θ.

#### Lines

From 2θ = 3.1° to 70°, 157 distinct reflections reach 1% of the strongest for X-rays or for neutrons. These are the 150 strongest. Reflections that overlap are listed apart.

| h k l | d (Å) | 2θ (°) | Equivalents | X-ray F (electrons) | X-ray strength (strongest = 100) | Neutron F (fm) | Neutron strength (strongest = 100) |
| --- | --- | --- | --- | --- | --- | --- | --- |
| 0 0 1 | 10.6476 | 8.30 | 2 | 71.5 | 12.4 | 3.1 | 0.2 |
| 0 1 0 | 10.1764 | 8.68 | 2 | 48.6 | 5.2 | 7.7 | 1.3 |
| 0 1 −1 | 8.7790 | 10.07 | 2 | 36.9 | 2.2 | 17.7 | 5.2 |
| 1 0 0 | 8.6077 | 10.27 | 2 | 55.3 | 4.8 | 11.1 | 2.0 |
| 1 −1 0 | 7.1475 | 12.37 | 2 | 46.3 | 2.3 | 10.1 | 1.1 |
| 0 1 1 | 6.4578 | 13.70 | 2 | 74.7 | 4.9 | 7.3 | 0.5 |
| 1 0 1 | 6.4302 | 13.76 | 2 | 52.7 | 2.4 | 19.2 | 3.3 |
| 1 1 −1 | 5.9568 | 14.86 | 2 | 44.5 | 1.5 | 2.9 | 0.1 |
| −1 1 1 | 5.5876 | 15.85 | 2 | 53.6 | 1.9 | 9.8 | 0.6 |
| 0 0 2 | 5.3238 | 16.64 | 2 | 47.9 | 1.4 | 3.3 | 0.1 |
| 0 2 −1 | 5.2384 | 16.91 | 2 | 67.2 | 2.6 | 6.7 | 0.3 |
| 0 2 0 | 5.0882 | 17.41 | 2 | 53.0 | 1.5 | 1.8 | 0.0 |
| 1 1 −2 | 4.5993 | 19.28 | 2 | 66.3 | 1.9 | 4.4 | 0.1 |
| 0 2 −2 | 4.3895 | 20.21 | 2 | 39.1 | 0.6 | 71.2 | 21.3 |
| 1 2 −1 | 4.2552 | 20.86 | 2 | 64.8 | 1.6 | 56.4 | 12.5 |
| 0 1 2 | 4.2279 | 21.00 | 2 | 183.4 | 12.4 | 61.4 | 14.7 |
| 2 −1 0 | 4.2075 | 21.10 | 2 | 183.9 | 12.3 | 61.6 | 14.6 |
| 0 2 1 | 4.1363 | 21.47 | 2 | 63.3 | 1.4 | 8.6 | 0.3 |
| 2 0 −1 | 4.1145 | 21.58 | 2 | 60.6 | 1.3 | 9.6 | 0.3 |
| 1 2 0 | 4.1073 | 21.62 | 2 | 64.8 | 1.5 | 11.1 | 0.5 |
| 1 −2 2 | 4.0169 | 22.11 | 2 | 69.3 | 1.6 | 2.8 | 0.0 |
| 2 −1 1 | 3.9671 | 22.39 | 2 | 69.8 | 1.6 | 3.0 | 0.0 |
| 2 0 1 | 3.8766 | 22.92 | 2 | 70.0 | 1.5 | 5.8 | 0.1 |
| −2 1 1 | 3.8612 | 23.01 | 2 | 66.8 | 1.4 | 3.2 | 0.0 |
| 2 1 −1 | 3.7694 | 23.58 | 2 | 74.7 | 1.6 | 2.5 | 0.0 |
| 0 3 −1 | 3.5529 | 25.04 | 2 | 70.8 | 1.3 | 7.6 | 0.2 |
| 0 0 3 | 3.5492 | 25.07 | 2 | 66.2 | 1.1 | 1.2 | 0.0 |
| 1 −3 1 | 3.4534 | 25.78 | 2 | 543.7 | 70.7 | 51.4 | 6.9 |
| 1 1 −3 | 3.4502 | 25.80 | 2 | 544.5 | 70.8 | 50.4 | 6.6 |
| 0 3 0 | 3.3921 | 26.25 | 2 | 659.0 | 100.0 | 145.8 | 53.8 |
| 2 1 −2 | 3.3786 | 26.36 | 2 | 658.5 | 99.0 | 146.9 | 54.2 |
| −2 2 1 | 3.2549 | 27.38 | 2 | 82.9 | 1.4 | 7.0 | 0.1 |
| 2 0 2 | 3.2151 | 27.72 | 2 | 673.6 | 93.1 | 171.3 | 67.0 |
| 1 −2 3 | 3.2117 | 27.75 | 2 | 441.5 | 39.9 | 28.2 | 1.8 |
| 2 2 0 | 3.0582 | 29.18 | 2 | 297.3 | 16.3 | 123.5 | 31.6 |
| 1 3 −2 | 3.0196 | 29.56 | 2 | 104.4 | 2.0 | 16.4 | 0.5 |
| −2 2 2 | 2.7938 | 32.01 | 2 | 776.1 | 90.8 | 97.3 | 16.5 |
| 1 1 3 | 2.7926 | 32.02 | 2 | 645.7 | 62.8 | 183.0 | 58.2 |
| 0 1 −4 | 2.7866 | 32.09 | 2 | 428.4 | 27.5 | 53.2 | 4.9 |
| 2 −3 2 | 2.7824 | 32.14 | 2 | 427.6 | 27.3 | 52.3 | 4.7 |
| 3 −1 1 | 2.7809 | 32.16 | 2 | 642.4 | 61.6 | 181.5 | 56.8 |
| 1 3 1 | 2.6887 | 33.30 | 2 | 491.1 | 33.4 | 101.1 | 16.5 |
| 3 1 −1 | 2.6767 | 33.45 | 2 | 492.4 | 33.2 | 102.3 | 16.8 |
| −1 2 3 | 2.5670 | 34.92 | 2 | 134.0 | 2.2 | 135.7 | 27.3 |
| −3 2 1 | 2.5578 | 35.05 | 2 | 138.8 | 2.4 | 136.6 | 27.5 |
| 2 −4 0 | 2.3579 | 38.14 | 2 | 88.6 | 0.8 | 40.0 | 2.0 |
| 2 0 −4 | 2.3559 | 38.17 | 2 | 88.7 | 0.8 | 39.6 | 2.0 |
| −1 4 1 | 2.3399 | 38.44 | 2 | 176.9 | 3.2 | 104.3 | 13.5 |
| 3 0 −3 | 2.3310 | 38.59 | 2 | 175.5 | 3.1 | 102.4 | 12.9 |
| 1 4 −3 | 2.2937 | 39.25 | 2 | 903.6 | 78.8 | 289.0 | 100.0 |
| 2 −2 4 | 2.2920 | 39.28 | 2 | 111.5 | 1.2 | 54.1 | 3.5 |
| 3 2 1 | 2.1980 | 41.03 | 2 | 211.2 | 3.9 | 66.4 | 4.9 |
| 0 4 −4 | 2.1948 | 41.09 | 2 | 96.0 | 0.8 | 94.3 | 9.8 |
| 3 0 3 | 2.1434 | 42.12 | 2 | 155.9 | 2.0 | 58.1 | 3.6 |
| 2 4 −2 | 2.1276 | 42.45 | 2 | 33.5 | 0.1 | 33.0 | 1.1 |
| 0 5 −2 | 2.1240 | 42.53 | 2 | 42.3 | 0.1 | 55.1 | 3.1 |
| 1 −1 5 | 2.1228 | 42.55 | 2 | 321.0 | 8.3 | 52.3 | 2.8 |
| 2 3 −4 | 2.1199 | 42.61 | 2 | 43.1 | 0.1 | 56.9 | 3.4 |
| 3 −3 3 | 2.1183 | 42.65 | 2 | 322.7 | 8.3 | 55.8 | 3.2 |
| 0 2 4 | 2.1140 | 42.74 | 2 | 448.3 | 16.0 | 20.4 | 0.4 |
| 1 0 −5 | 2.1097 | 42.83 | 2 | 616.6 | 30.2 | 230.6 | 54.5 |
| 3 −4 1 | 2.1061 | 42.91 | 2 | 614.7 | 29.9 | 228.8 | 53.5 |
| 4 −2 0 | 2.1038 | 42.96 | 2 | 443.2 | 15.5 | 17.1 | 0.3 |
| 0 4 2 | 2.0681 | 43.74 | 2 | 498.0 | 18.8 | 138.5 | 18.9 |
| 4 0 −2 | 2.0572 | 43.98 | 2 | 498.9 | 18.6 | 138.4 | 18.7 |
| 2 3 2 | 2.0492 | 44.16 | 2 | 354.9 | 9.3 | 83.4 | 6.8 |
| 1 −5 3 | 2.0435 | 44.29 | 2 | 173.8 | 2.2 | 57.5 | 3.2 |
| 1 3 −5 | 2.0422 | 44.32 | 2 | 175.3 | 2.3 | 55.2 | 2.9 |
| 4 1 0 | 2.0416 | 44.33 | 2 | 355.5 | 9.3 | 85.5 | 7.1 |
| 2 1 4 | 2.0045 | 45.20 | 2 | 383.2 | 10.3 | 109.4 | 11.2 |
| 4 −1 2 | 1.9980 | 45.36 | 2 | 383.7 | 10.3 | 108.9 | 11.0 |
| 1 5 −1 | 1.9911 | 45.52 | 2 | 225.2 | 3.5 | 27.9 | 0.7 |
| 3 3 −3 | 1.9856 | 45.65 | 2 | 226.2 | 3.5 | 28.2 | 0.7 |
| 1 −4 5 | 1.9121 | 47.51 | 2 | 544.3 | 18.6 | 198.0 | 33.6 |
| 1 5 −4 | 1.8367 | 49.59 | 2 | 31.2 | 0.1 | 49.1 | 1.9 |
| 3 4 −1 | 1.8254 | 49.92 | 2 | 538.0 | 16.3 | 136.5 | 14.7 |
| 0 3 −6 | 1.8095 | 50.39 | 2 | 517.2 | 14.7 | 124.3 | 12.0 |
| 2 −5 4 | 1.8088 | 50.41 | 2 | 514.8 | 14.6 | 123.3 | 11.8 |
| −2 3 4 | 1.7913 | 50.94 | 2 | 181.9 | 1.8 | 18.0 | 0.2 |
| −4 3 2 | 1.7867 | 51.08 | 2 | 186.1 | 1.8 | 15.0 | 0.2 |
| 1 −6 1 | 1.7752 | 51.43 | 2 | 608.6 | 19.4 | 40.2 | 1.2 |
| 0 0 6 | 1.7746 | 51.45 | 2 | 202.2 | 2.1 | 77.1 | 4.5 |
| 3 2 −5 | 1.7704 | 51.58 | 2 | 608.9 | 19.3 | 38.7 | 1.1 |
| 4 −4 2 | 1.7694 | 51.61 | 2 | 198.4 | 2.0 | 77.6 | 4.5 |
| 2 5 0 | 1.7377 | 52.63 | 2 | 438.5 | 9.6 | 99.9 | 7.2 |
| 3 −2 5 | 1.7352 | 52.71 | 2 | 584.8 | 17.0 | 30.5 | 0.7 |
| 4 3 −2 | 1.7326 | 52.79 | 2 | 438.1 | 9.5 | 99.6 | 7.1 |
| 1 4 3 | 1.7321 | 52.81 | 2 | 240.7 | 2.9 | 135.3 | 13.1 |
| 2 −6 2 | 1.7267 | 52.99 | 2 | 73.3 | 0.3 | 71.7 | 3.7 |
| 2 2 −6 | 1.7251 | 53.04 | 2 | 70.7 | 0.2 | 70.8 | 3.6 |
| 5 0 −1 | 1.7229 | 53.12 | 2 | 238.7 | 2.8 | 137.1 | 13.4 |
| −3 5 1 | 1.7152 | 53.37 | 2 | 398.8 | 7.7 | 17.0 | 0.2 |
| −3 1 5 | 1.7140 | 53.41 | 2 | 404.0 | 7.9 | 17.0 | 0.2 |
| −2 5 2 | 1.7089 | 53.59 | 2 | 471.0 | 10.6 | 99.6 | 7.0 |
| 1 2 5 | 1.7046 | 53.73 | 2 | 48.9 | 0.1 | 191.5 | 25.6 |
| −4 1 4 | 1.7037 | 53.76 | 2 | 469.0 | 10.4 | 101.8 | 7.2 |
| 5 −2 1 | 1.6966 | 54.01 | 2 | 46.8 | 0.1 | 187.8 | 24.4 |
| 0 6 0 | 1.6961 | 54.02 | 2 | 64.5 | 0.2 | 92.1 | 5.9 |
| 4 2 −4 | 1.6893 | 54.26 | 2 | 66.6 | 0.2 | 90.7 | 5.7 |
| 4 2 2 | 1.6773 | 54.68 | 2 | 581.9 | 15.5 | 52.8 | 1.9 |
| −1 3 5 | 1.6151 | 56.97 | 2 | 513.2 | 11.0 | 198.2 | 25.0 |
| −2 1 6 | 1.6124 | 57.07 | 2 | 352.7 | 5.2 | 62.9 | 2.5 |
| 4 −5 0 | 1.6100 | 57.17 | 2 | 351.2 | 5.1 | 60.2 | 2.3 |
| 3 3 3 | 1.6089 | 57.21 | 2 | 54.6 | 0.1 | 68.8 | 3.0 |
| −5 3 1 | 1.6082 | 57.24 | 2 | 511.6 | 10.8 | 200.8 | 25.5 |
| 4 0 4 | 1.6076 | 57.26 | 2 | 86.8 | 0.3 | 130.6 | 10.8 |
| 5 1 1 | 1.6041 | 57.40 | 2 | 53.2 | 0.1 | 66.6 | 2.8 |
| −1 5 3 | 1.5945 | 57.78 | 2 | 385.1 | 6.0 | 91.3 | 5.2 |
| −5 1 3 | 1.5870 | 58.07 | 2 | 386.0 | 5.9 | 91.4 | 5.2 |
| 1 2 −7 | 1.5784 | 58.42 | 2 | 419.9 | 6.9 | 98.9 | 6.0 |
| 3 −6 3 | 1.5775 | 58.46 | 2 | 415.8 | 6.8 | 97.1 | 5.8 |
| 3 1 5 | 1.5469 | 59.73 | 2 | 546.6 | 11.2 | 113.2 | 7.6 |
| 1 −3 7 | 1.5441 | 59.85 | 2 | 290.5 | 3.1 | 31.1 | 0.6 |
| 5 −1 3 | 1.5429 | 59.90 | 2 | 540.0 | 10.8 | 107.0 | 6.7 |
| 3 −5 5 | 1.5427 | 59.91 | 2 | 291.1 | 3.1 | 31.1 | 0.6 |
| 1 6 1 | 1.5316 | 60.39 | 2 | 372.5 | 5.1 | 43.4 | 1.1 |
| 4 4 0 | 1.5291 | 60.50 | 2 | 145.2 | 0.8 | 123.6 | 8.9 |
| 1 6 −5 | 1.5273 | 60.58 | 2 | 71.5 | 0.2 | 127.6 | 9.4 |
| 5 2 −3 | 1.5247 | 60.69 | 2 | 370.8 | 5.0 | 44.2 | 1.1 |
| 2 6 −4 | 1.5098 | 61.35 | 2 | 67.6 | 0.2 | 144.1 | 11.8 |
| 3 5 1 | 1.4769 | 62.88 | 2 | 289.8 | 2.8 | 80.2 | 3.5 |
| 1 0 7 | 1.4764 | 62.90 | 2 | 619.5 | 12.8 | 161.4 | 14.3 |
| 0 7 −4 | 1.4740 | 63.01 | 2 | 396.1 | 5.2 | 72.4 | 2.9 |
| 5 3 −1 | 1.4729 | 63.07 | 2 | 288.7 | 2.8 | 76.5 | 3.2 |
| 2 5 −6 | 1.4724 | 63.09 | 2 | 398.4 | 5.3 | 73.1 | 2.9 |
| 5 −4 3 | 1.4716 | 63.12 | 2 | 615.3 | 12.5 | 159.3 | 13.8 |
| 0 6 −6 | 1.4632 | 63.53 | 2 | 403.8 | 5.3 | 39.3 | 0.8 |
| 1 7 −3 | 1.4587 | 63.75 | 2 | 478.9 | 7.4 | 168.6 | 15.3 |
| 3 5 −5 | 1.4563 | 63.87 | 2 | 477.5 | 7.3 | 166.9 | 14.9 |
| −1 1 7 | 1.4476 | 64.30 | 2 | 232.4 | 1.7 | 13.6 | 0.1 |
| 5 −5 1 | 1.4433 | 64.51 | 2 | 228.3 | 1.6 | 12.3 | 0.1 |
| 2 4 4 | 1.4415 | 64.60 | 2 | 635.5 | 12.7 | 219.6 | 25.4 |
| 6 0 0 | 1.4346 | 64.95 | 2 | 634.0 | 12.5 | 219.9 | 25.3 |
| 0 5 4 | 1.4248 | 65.45 | 2 | 255.5 | 2.0 | 38.4 | 0.8 |
| 3 6 −3 | 1.4184 | 65.79 | 2 | 250.0 | 1.9 | 68.6 | 2.4 |
| −6 1 2 | 1.4171 | 65.85 | 2 | 250.6 | 1.9 | 34.4 | 0.6 |
| 1 −7 5 | 1.4158 | 65.92 | 2 | 346.4 | 3.6 | 121.0 | 7.5 |
| 1 5 −7 | 1.4151 | 65.96 | 2 | 347.3 | 3.6 | 121.7 | 7.6 |
| 0 3 6 | 1.4093 | 66.27 | 2 | 300.5 | 2.7 | 97.0 | 4.8 |
| −1 7 1 | 1.4043 | 66.53 | 2 | 193.3 | 1.1 | 55.4 | 1.6 |
| 6 −3 0 | 1.4025 | 66.63 | 2 | 304.8 | 2.7 | 99.4 | 5.0 |
| 5 1 −5 | 1.3985 | 66.84 | 2 | 197.8 | 1.1 | 58.8 | 1.7 |
| −4 4 4 | 1.3969 | 66.93 | 2 | 698.8 | 14.2 | 318.5 | 50.9 |
| 0 2 −8 | 1.3933 | 67.13 | 2 | 40.7 | 0.0 | 186.7 | 17.4 |
| 4 −6 4 | 1.3912 | 67.24 | 2 | 43.2 | 0.1 | 185.5 | 17.2 |
| 4 −2 6 | 1.3837 | 67.66 | 2 | 87.7 | 0.2 | 69.2 | 2.4 |
| 2 7 −2 | 1.3762 | 68.08 | 2 | 411.1 | 4.8 | 171.5 | 14.4 |
| 4 5 −4 | 1.3735 | 68.23 | 2 | 412.9 | 4.8 | 174.5 | 14.9 |
| 3 −4 7 | 1.3479 | 69.71 | 2 | 81.0 | 0.2 | 112.3 | 6.0 |
| 2 6 2 | 1.3443 | 69.92 | 2 | 25.9 | 0.0 | 102.0 | 4.9 |

### Ordering F1-209

DFT's static cell, in P1, has a = 8.688, b = 10.701 and c = 11.091 Å, with α = 107.1°, β = 92.5° and γ = 98.1°. The thermal strain comes from the learned potential's phonons in twelve strained cells. To first order it is the elastic compliance times Σ E·γ/V, where E is a mode's energy with its zero-point part, γ its Grüneisen tensor and V the volume. At 300 K that gives 0.61%, 0.63% and 0.51% along a, b and c. The cell then has a = 8.740, b = 10.769 and c = 11.148 Å, with α = 107.0°, β = 92.4° and γ = 97.9°, which is 1.9% larger in volume. The fractional coordinates are left as DFT's.

#### Thermal motion

An atom of mass m has U = Σ E·e·e*/(m·ω²), averaged over the mesh's wave vectors and summed over the branches, where E is a mode's energy with its zero-point part and e the atom's part of its eigenvector. These come from the learned potential's harmonic phonons, on a mesh of 8×6×6. A finite mesh misses a little of the longest waves' motion. At 300 K the distinct sites have the following, in Å², with B = 8π²U for the mean.

| Element and Wyckoff letter | x | y | z | Least U | Middle | Greatest | Mean U | B |
| --- | --- | --- | --- | --- | --- | --- | --- | --- |
| O a | 0.3206 | 0.4493 | 0.3603 | 0.0090 | 0.0149 | 0.0163 | 0.0134 | 1.06 |
| O a | 0.3463 | 0.8861 | 0.9724 | 0.0082 | 0.0121 | 0.0149 | 0.0118 | 0.93 |
| O a | 0.6319 | 0.6002 | 0.2688 | 0.0078 | 0.0170 | 0.0435 | 0.0228 | 1.80 |
| O a | 0.8752 | 0.3865 | 0.2244 | 0.0077 | 0.0156 | 0.0325 | 0.0186 | 1.47 |
| O a | 0.1859 | 0.0410 | 0.1291 | 0.0081 | 0.0113 | 0.0156 | 0.0116 | 0.92 |
| O a | 0.4837 | 0.7716 | 0.1965 | 0.0093 | 0.0161 | 0.0192 | 0.0149 | 1.17 |
| O a | 0.0160 | 0.7017 | 0.3056 | 0.0083 | 0.0130 | 0.0193 | 0.0135 | 1.07 |
| O a | 0.4825 | 0.2960 | 0.1995 | 0.0085 | 0.0127 | 0.0149 | 0.0120 | 0.95 |
| O a | 0.6424 | 0.6136 | 0.0365 | 0.0090 | 0.0144 | 0.0164 | 0.0133 | 1.05 |
| O a | 0.7766 | 0.9407 | 0.0900 | 0.0078 | 0.0171 | 0.0195 | 0.0148 | 1.17 |
| O a | 0.1829 | 0.5540 | 0.1511 | 0.0085 | 0.0126 | 0.0188 | 0.0133 | 1.05 |
| O a | 0.0454 | 0.7264 | 0.0763 | 0.0072 | 0.0162 | 0.0211 | 0.0149 | 1.17 |
| O a | 0.6533 | 0.1221 | 0.0182 | 0.0082 | 0.0129 | 0.0140 | 0.0117 | 0.93 |
| O a | 0.6789 | 0.5473 | 0.6359 | 0.0086 | 0.0150 | 0.0161 | 0.0132 | 1.05 |
| O a | 0.9590 | 0.2600 | 0.9137 | 0.0078 | 0.0171 | 0.0402 | 0.0217 | 1.72 |
| O a | 0.2057 | 0.0569 | 0.8960 | 0.0076 | 0.0164 | 0.0207 | 0.0149 | 1.18 |
| O a | 0.5236 | 0.7077 | 0.7962 | 0.0081 | 0.0128 | 0.0148 | 0.0119 | 0.94 |
| O a | 0.8100 | 0.4359 | 0.8542 | 0.0094 | 0.0159 | 0.0189 | 0.0148 | 1.17 |
| O a | 0.3653 | 0.3746 | 0.9662 | 0.0083 | 0.0122 | 0.0151 | 0.0119 | 0.94 |
| O a | 0.8156 | 0.9620 | 0.8622 | 0.0081 | 0.0120 | 0.0146 | 0.0116 | 0.92 |
| O a | 0.9684 | 0.2891 | 0.6868 | 0.0090 | 0.0144 | 0.0187 | 0.0141 | 1.11 |
| O a | 0.1064 | 0.6082 | 0.7589 | 0.0076 | 0.0170 | 0.0236 | 0.0161 | 1.27 |
| O a | 0.5222 | 0.2274 | 0.8017 | 0.0092 | 0.0166 | 0.0209 | 0.0156 | 1.23 |
| O a | 0.3739 | 0.3992 | 0.7352 | 0.0078 | 0.0186 | 0.0403 | 0.0222 | 1.76 |
| O a | 0.9806 | 0.7850 | 0.6821 | 0.0088 | 0.0120 | 0.0147 | 0.0118 | 0.93 |
| O a | 0.0162 | 0.2254 | 0.3171 | 0.0086 | 0.0125 | 0.0163 | 0.0125 | 0.98 |
| O a | 0.2700 | 0.9484 | 0.6038 | 0.0078 | 0.0176 | 0.0312 | 0.0189 | 1.49 |
| O a | 0.5469 | 0.7248 | 0.5651 | 0.0081 | 0.0220 | 0.0312 | 0.0204 | 1.61 |
| O a | 0.8521 | 0.3851 | 0.4635 | 0.0086 | 0.0165 | 0.0243 | 0.0165 | 1.30 |
| O a | 0.1468 | 0.1220 | 0.5256 | 0.0094 | 0.0151 | 0.0152 | 0.0132 | 1.04 |
| O a | 0.7020 | 0.0552 | 0.6368 | 0.0085 | 0.0146 | 0.0187 | 0.0139 | 1.10 |
| O a | 0.1316 | 0.6211 | 0.5247 | 0.0089 | 0.0157 | 0.0169 | 0.0138 | 1.09 |
| O a | 0.3020 | 0.9550 | 0.3691 | 0.0090 | 0.0151 | 0.0185 | 0.0142 | 1.12 |
| O a | 0.4636 | 0.2730 | 0.4295 | 0.0079 | 0.0161 | 0.0277 | 0.0172 | 1.36 |
| O a | 0.8444 | 0.8828 | 0.4810 | 0.0086 | 0.0119 | 0.0168 | 0.0124 | 0.98 |
| O a | 0.7196 | 0.0620 | 0.4040 | 0.0071 | 0.0163 | 0.0295 | 0.0176 | 1.39 |
| Se a | 0.0075 | 0.6088 | 0.1513 | 0.0070 | 0.0082 | 0.0094 | 0.0082 | 0.65 |
| Se a | 0.6569 | 0.7140 | 0.1894 | 0.0071 | 0.0079 | 0.0110 | 0.0087 | 0.68 |
| Se a | 0.1730 | 0.9434 | 0.9757 | 0.0070 | 0.0080 | 0.0092 | 0.0080 | 0.64 |
| Se a | 0.4953 | 0.3911 | 0.3543 | 0.0071 | 0.0076 | 0.0104 | 0.0084 | 0.66 |
| Se a | 0.3470 | 0.2813 | 0.8107 | 0.0076 | 0.0080 | 0.0105 | 0.0087 | 0.69 |
| Se a | 0.9848 | 0.3812 | 0.8433 | 0.0075 | 0.0081 | 0.0109 | 0.0088 | 0.70 |
| Se a | 0.5074 | 0.6092 | 0.6427 | 0.0076 | 0.0086 | 0.0102 | 0.0088 | 0.69 |
| Se a | 0.8224 | 0.0580 | 0.0155 | 0.0074 | 0.0079 | 0.0088 | 0.0080 | 0.63 |
| Se a | 0.6777 | 0.9508 | 0.4858 | 0.0071 | 0.0084 | 0.0101 | 0.0086 | 0.68 |
| Se a | 0.3167 | 0.0564 | 0.5206 | 0.0072 | 0.0084 | 0.0114 | 0.0090 | 0.71 |
| Se a | 0.8417 | 0.2812 | 0.3126 | 0.0069 | 0.0083 | 0.0098 | 0.0083 | 0.66 |
| Se a | 0.1492 | 0.7202 | 0.6785 | 0.0073 | 0.0082 | 0.0098 | 0.0084 | 0.67 |
| Pb a | 0.3177 | 0.6911 | 0.3757 | 0.0117 | 0.0127 | 0.0177 | 0.0140 | 1.11 |
| Ba a | 0.5017 | 0.9622 | 0.7865 | 0.0073 | 0.0093 | 0.0100 | 0.0088 | 0.70 |
| Sr a | 0.6569 | 0.3693 | 0.0394 | 0.0076 | 0.0111 | 0.0141 | 0.0109 | 0.86 |
| Sr a | 0.8326 | 0.6333 | 0.4624 | 0.0075 | 0.0105 | 0.0135 | 0.0105 | 0.83 |
| Ba a | 0.3332 | 0.6261 | 0.9567 | 0.0070 | 0.0090 | 0.0098 | 0.0086 | 0.68 |
| Ba a | 0.4975 | 0.0375 | 0.2091 | 0.0075 | 0.0090 | 0.0093 | 0.0086 | 0.68 |
| Sr a | 0.6733 | 0.2978 | 0.6207 | 0.0081 | 0.0109 | 0.0163 | 0.0118 | 0.93 |
| Ba a | 0.8287 | 0.7036 | 0.8739 | 0.0074 | 0.0089 | 0.0091 | 0.0085 | 0.67 |
| Ba a | 0.9964 | 0.9583 | 0.2908 | 0.0070 | 0.0087 | 0.0092 | 0.0083 | 0.65 |
| Pb a | 0.1507 | 0.3639 | 0.5407 | 0.0108 | 0.0129 | 0.0184 | 0.0140 | 1.11 |
| Ba a | 0.1694 | 0.2924 | 0.1229 | 0.0069 | 0.0093 | 0.0096 | 0.0086 | 0.68 |
| Sr a | 0.9947 | 0.0374 | 0.7061 | 0.0079 | 0.0098 | 0.0108 | 0.0095 | 0.75 |

| T (K) | Mean U of O | Mean U of Se | Mean U of Pb | Mean U of Ba | Mean U of Sr |
| --- | --- | --- | --- | --- | --- |
| 0 | 0.0043 | 0.0016 | 0.0015 | 0.0014 | 0.0019 |
| 100 | 0.0065 | 0.0032 | 0.0049 | 0.0031 | 0.0039 |
| 200 | 0.0105 | 0.0058 | 0.0094 | 0.0058 | 0.0072 |
| 300 | 0.0149 | 0.0085 | 0.0140 | 0.0086 | 0.0107 |
| 400 | 0.0194 | 0.0112 | 0.0187 | 0.0114 | 0.0141 |
| 600 | 0.0287 | 0.0167 | 0.0280 | 0.0170 | 0.0211 |
| 900 | 0.0427 | 0.0251 | 0.0420 | 0.0254 | 0.0316 |

#### The strongest X-ray line, worked through

For 0 3 0, d = 3.3907 Å, so 2θ = 26.26° and sin θ/λ = 0.1475 per Å. Each element's sum is over its atoms in the calculated cell of 60, and holds their phases and thermal factors.

| Element | f (electrons) | Sum, real part | Imaginary part |
| --- | --- | --- | --- |
| O | 6.51 | 6.412 | −0.171 |
| Se | 29.29 | 6.225 | −0.056 |
| Pb | 73.85 | 1.698 | 0.968 |
| Ba | 48.00 | 4.367 | −1.440 |
| Sr | 32.27 | 3.078 | 0.066 |

Adding f times each sum gives |F| = 658.4 electrons. The line's strength is |F|² times the number of equivalent reflections, 2, times the Lorentz and polarisation factor (1 + cos²2θ)/(sin²θ·cos θ) = 35.9. Neutrons have the same form without the factor 1 + cos²2θ.

#### Lines

From 2θ = 3.1° to 70°, 155 distinct reflections reach 1% of the strongest for X-rays or for neutrons. These are the 150 strongest. Reflections that overlap are listed apart.

| h k l | d (Å) | 2θ (°) | Equivalents | X-ray F (electrons) | X-ray strength (strongest = 100) | Neutron F (fm) | Neutron strength (strongest = 100) |
| --- | --- | --- | --- | --- | --- | --- | --- |
| 0 0 1 | 10.6216 | 8.32 | 2 | 47.6 | 5.5 | 13.8 | 4.6 |
| 0 1 0 | 10.1721 | 8.69 | 2 | 28.3 | 1.8 | 9.5 | 2.0 |
| 0 1 −1 | 8.7855 | 10.06 | 2 | 24.4 | 1.0 | 8.9 | 1.3 |
| 1 0 0 | 8.6254 | 10.25 | 2 | 80.6 | 10.3 | 5.0 | 0.4 |
| 1 −1 0 | 7.1532 | 12.36 | 2 | 81.5 | 7.2 | 0.5 | 0.0 |
| 1 0 −1 | 6.9975 | 12.64 | 2 | 43.6 | 2.0 | 3.4 | 0.1 |
| 0 1 1 | 6.4415 | 13.74 | 2 | 40.1 | 1.4 | 14.6 | 1.9 |
| 1 0 1 | 6.4299 | 13.76 | 2 | 51.0 | 2.3 | 18.7 | 3.1 |
| 1 −1 1 | 6.3607 | 13.91 | 2 | 45.5 | 1.8 | 1.1 | 0.0 |
| 1 1 −1 | 5.9679 | 14.83 | 2 | 55.0 | 2.3 | 4.8 | 0.2 |
| −1 1 1 | 5.5817 | 15.86 | 2 | 54.2 | 1.9 | 9.9 | 0.7 |
| 0 2 −1 | 5.2431 | 16.90 | 2 | 57.6 | 1.9 | 9.7 | 0.6 |
| 1 1 1 | 4.8232 | 18.38 | 2 | 50.4 | 1.2 | 5.4 | 0.1 |
| 1 1 −2 | 4.6022 | 19.27 | 2 | 85.5 | 3.2 | 4.9 | 0.1 |
| 0 2 −2 | 4.3928 | 20.20 | 2 | 43.7 | 0.8 | 71.7 | 21.5 |
| 1 0 2 | 4.3577 | 20.36 | 2 | 77.3 | 2.3 | 5.7 | 0.1 |
| 1 2 −1 | 4.2616 | 20.83 | 2 | 65.1 | 1.6 | 55.6 | 12.2 |
| 0 1 2 | 4.2158 | 21.06 | 2 | 183.8 | 12.4 | 61.6 | 14.6 |
| 2 −1 0 | 4.2143 | 21.06 | 2 | 183.2 | 12.3 | 61.5 | 14.6 |
| 1 2 0 | 4.1091 | 21.61 | 2 | 88.7 | 2.7 | 1.7 | 0.0 |
| 1 −2 2 | 4.0192 | 22.10 | 2 | 64.4 | 1.4 | 10.6 | 0.4 |
| −1 1 2 | 4.0039 | 22.18 | 2 | 81.6 | 2.2 | 6.3 | 0.1 |
| −1 2 1 | 3.9809 | 22.31 | 2 | 58.8 | 1.1 | 4.9 | 0.1 |
| 2 −1 1 | 3.9728 | 22.36 | 2 | 66.9 | 1.4 | 5.3 | 0.1 |
| 1 1 2 | 3.6030 | 24.69 | 2 | 91.2 | 2.2 | 6.1 | 0.1 |
| 0 3 −1 | 3.5550 | 25.03 | 2 | 81.0 | 1.7 | 10.3 | 0.3 |
| 1 −3 1 | 3.4552 | 25.76 | 2 | 548.4 | 72.2 | 51.7 | 7.0 |
| 1 1 −3 | 3.4487 | 25.81 | 2 | 547.4 | 71.7 | 51.4 | 6.9 |
| 0 2 −3 | 3.4300 | 25.96 | 2 | 75.3 | 1.3 | 4.3 | 0.0 |
| 0 3 0 | 3.3907 | 26.26 | 2 | 658.4 | 100.0 | 146.5 | 54.0 |
| 2 1 −2 | 3.3838 | 26.32 | 2 | 656.8 | 99.1 | 145.7 | 53.2 |
| 2 0 2 | 3.2150 | 27.73 | 2 | 672.7 | 93.0 | 170.9 | 66.2 |
| 1 −2 3 | 3.2115 | 27.76 | 2 | 442.3 | 40.1 | 28.3 | 1.8 |
| −1 2 2 | 3.1789 | 28.05 | 2 | 79.2 | 1.3 | 2.2 | 0.0 |
| 2 2 0 | 3.0618 | 29.14 | 2 | 296.7 | 16.3 | 123.7 | 31.6 |
| −2 2 2 | 2.7908 | 32.04 | 2 | 777.3 | 91.1 | 97.7 | 16.5 |
| 1 1 3 | 2.7863 | 32.10 | 2 | 646.0 | 62.7 | 182.8 | 57.6 |
| 3 −1 1 | 2.7855 | 32.11 | 2 | 645.1 | 62.5 | 181.6 | 56.7 |
| 2 −3 2 | 2.7851 | 32.11 | 2 | 422.8 | 26.8 | 52.5 | 4.7 |
| 0 1 −4 | 2.7821 | 32.15 | 2 | 423.0 | 26.8 | 51.3 | 4.5 |
| 1 3 1 | 2.6863 | 33.33 | 2 | 495.1 | 34.0 | 102.4 | 16.8 |
| 3 1 −1 | 2.6825 | 33.38 | 2 | 493.1 | 33.6 | 102.3 | 16.8 |
| 3 1 0 | 2.6601 | 33.67 | 2 | 93.2 | 1.2 | 7.9 | 0.1 |
| −1 2 3 | 2.5604 | 35.02 | 2 | 137.0 | 2.3 | 136.8 | 27.4 |
| −3 2 1 | 2.5598 | 35.03 | 2 | 133.6 | 2.2 | 136.1 | 27.1 |
| 2 −4 0 | 2.3577 | 38.14 | 2 | 86.0 | 0.8 | 39.6 | 2.0 |
| 2 0 −4 | 2.3536 | 38.21 | 2 | 86.7 | 0.8 | 38.6 | 1.9 |
| −1 4 1 | 2.3370 | 38.49 | 2 | 181.0 | 3.3 | 103.9 | 13.3 |
| 3 0 −3 | 2.3325 | 38.57 | 2 | 178.3 | 3.2 | 104.2 | 13.3 |
| 1 4 −3 | 2.2967 | 39.19 | 2 | 906.1 | 79.7 | 289.5 | 100.0 |
| 2 −2 4 | 2.2913 | 39.29 | 2 | 117.0 | 1.3 | 54.1 | 3.5 |
| 3 2 1 | 2.1997 | 41.00 | 2 | 210.4 | 3.9 | 65.9 | 4.8 |
| 0 4 −4 | 2.1964 | 41.06 | 2 | 104.8 | 1.0 | 96.7 | 10.3 |
| 3 0 3 | 2.1433 | 42.13 | 2 | 158.0 | 2.1 | 57.5 | 3.5 |
| 2 4 −2 | 2.1308 | 42.39 | 2 | 38.7 | 0.1 | 34.1 | 1.2 |
| 0 5 −2 | 2.1255 | 42.50 | 2 | 44.4 | 0.2 | 54.4 | 3.1 |
| 2 3 −4 | 2.1223 | 42.56 | 2 | 47.1 | 0.2 | 55.3 | 3.1 |
| 3 −3 3 | 2.1202 | 42.61 | 2 | 323.2 | 8.4 | 54.9 | 3.1 |
| 1 −1 5 | 2.1191 | 42.63 | 2 | 324.9 | 8.5 | 54.8 | 3.1 |
| 0 2 4 | 2.1079 | 42.87 | 2 | 449.1 | 16.0 | 19.8 | 0.4 |
| 3 −4 1 | 2.1078 | 42.87 | 2 | 617.7 | 30.3 | 229.7 | 53.7 |
| 4 −2 0 | 2.1072 | 42.88 | 2 | 443.9 | 15.6 | 19.5 | 0.4 |
| 1 0 −5 | 2.1053 | 42.93 | 2 | 617.0 | 30.2 | 229.8 | 53.6 |
| 0 4 2 | 2.0643 | 43.82 | 2 | 498.7 | 18.8 | 137.4 | 18.5 |
| 4 0 −2 | 2.0608 | 43.90 | 2 | 497.3 | 18.6 | 137.6 | 18.5 |
| 2 3 2 | 2.0475 | 44.20 | 2 | 360.0 | 9.6 | 85.9 | 7.1 |
| 4 1 0 | 2.0456 | 44.24 | 2 | 355.9 | 9.4 | 84.3 | 6.8 |
| 1 −5 3 | 2.0452 | 44.25 | 2 | 171.3 | 2.2 | 57.6 | 3.2 |
| 1 3 −5 | 2.0425 | 44.31 | 2 | 172.3 | 2.2 | 56.5 | 3.1 |
| 2 1 4 | 2.0011 | 45.28 | 2 | 381.7 | 10.2 | 109.6 | 11.1 |
| 4 −1 2 | 2.0006 | 45.29 | 2 | 379.5 | 10.1 | 109.5 | 11.1 |
| 1 5 −1 | 1.9921 | 45.50 | 2 | 229.3 | 3.7 | 28.1 | 0.7 |
| 3 3 −3 | 1.9893 | 45.56 | 2 | 228.2 | 3.6 | 28.7 | 0.8 |
| 1 −4 5 | 1.9126 | 47.50 | 2 | 541.6 | 18.5 | 197.7 | 33.3 |
| 3 4 −1 | 1.8279 | 49.85 | 2 | 542.9 | 16.6 | 137.0 | 14.7 |
| 2 −5 4 | 1.8102 | 50.37 | 2 | 524.4 | 15.2 | 124.7 | 12.0 |
| 0 3 −6 | 1.8084 | 50.42 | 2 | 523.7 | 15.1 | 125.4 | 12.1 |
| −2 3 4 | 1.7874 | 51.06 | 2 | 185.4 | 1.8 | 17.2 | 0.2 |
| −4 3 2 | 1.7871 | 51.07 | 2 | 184.1 | 1.8 | 16.2 | 0.2 |
| 1 −6 1 | 1.7753 | 51.43 | 2 | 612.6 | 19.7 | 39.7 | 1.2 |
| 4 −4 2 | 1.7716 | 51.55 | 2 | 207.9 | 2.3 | 78.5 | 4.6 |
| 3 2 −5 | 1.7715 | 51.55 | 2 | 609.8 | 19.5 | 39.1 | 1.1 |
| 0 0 6 | 1.7703 | 51.59 | 2 | 206.5 | 2.2 | 79.1 | 4.6 |
| 2 5 0 | 1.7381 | 52.61 | 2 | 435.3 | 9.5 | 98.5 | 7.0 |
| 4 3 −2 | 1.7362 | 52.68 | 2 | 434.5 | 9.4 | 98.0 | 6.9 |
| 3 −2 5 | 1.7346 | 52.73 | 2 | 582.7 | 16.9 | 30.2 | 0.7 |
| 1 4 3 | 1.7287 | 52.92 | 2 | 239.8 | 2.8 | 137.3 | 13.4 |
| 2 −6 2 | 1.7276 | 52.96 | 2 | 66.6 | 0.2 | 70.8 | 3.6 |
| 5 0 −1 | 1.7265 | 53.00 | 2 | 240.1 | 2.8 | 135.4 | 13.0 |
| 2 2 −6 | 1.7244 | 53.07 | 2 | 69.3 | 0.2 | 70.4 | 3.5 |
| −3 5 1 | 1.7144 | 53.40 | 2 | 405.6 | 7.9 | 16.2 | 0.2 |
| −3 1 5 | 1.7120 | 53.48 | 2 | 405.0 | 7.9 | 18.9 | 0.2 |
| −2 5 2 | 1.7065 | 53.67 | 2 | 471.5 | 10.6 | 101.2 | 7.1 |
| −4 1 4 | 1.7038 | 53.76 | 2 | 469.5 | 10.5 | 100.4 | 7.0 |
| 1 2 5 | 1.7002 | 53.88 | 2 | 43.1 | 0.1 | 188.6 | 24.6 |
| 5 −2 1 | 1.6996 | 53.90 | 2 | 44.6 | 0.1 | 188.7 | 24.6 |
| 0 6 0 | 1.6954 | 54.05 | 2 | 72.0 | 0.2 | 92.8 | 5.9 |
| 4 2 −4 | 1.6919 | 54.17 | 2 | 70.2 | 0.2 | 92.2 | 5.8 |
| 4 2 2 | 1.6783 | 54.64 | 2 | 582.7 | 15.6 | 54.2 | 2.0 |
| 4 −5 0 | 1.6108 | 57.14 | 2 | 347.9 | 5.0 | 61.7 | 2.4 |
| −1 3 5 | 1.6106 | 57.15 | 2 | 515.1 | 11.0 | 201.0 | 25.4 |
| −5 3 1 | 1.6101 | 57.16 | 2 | 515.2 | 11.0 | 199.6 | 25.1 |
| −2 1 6 | 1.6090 | 57.21 | 2 | 350.8 | 5.1 | 60.9 | 2.3 |
| 3 3 3 | 1.6077 | 57.26 | 2 | 55.0 | 0.1 | 69.9 | 3.1 |
| 4 0 4 | 1.6075 | 57.27 | 2 | 89.2 | 0.3 | 131.3 | 10.8 |
| 5 1 1 | 1.6067 | 57.30 | 2 | 52.7 | 0.1 | 67.9 | 2.9 |
| 2 −4 6 | 1.6057 | 57.33 | 2 | 143.3 | 0.8 | 42.6 | 1.1 |
| −1 5 3 | 1.5912 | 57.91 | 2 | 390.8 | 6.1 | 92.8 | 5.3 |
| −5 1 3 | 1.5888 | 58.00 | 2 | 386.3 | 6.0 | 92.8 | 5.3 |
| 3 −6 3 | 1.5788 | 58.40 | 2 | 414.7 | 6.8 | 97.6 | 5.8 |
| 1 2 −7 | 1.5765 | 58.50 | 2 | 417.8 | 6.9 | 99.1 | 6.0 |
| 3 1 5 | 1.5448 | 59.82 | 2 | 546.6 | 11.2 | 110.2 | 7.1 |
| 5 −1 3 | 1.5446 | 59.83 | 2 | 544.4 | 11.1 | 110.0 | 7.1 |
| 3 −5 5 | 1.5437 | 59.87 | 2 | 282.7 | 3.0 | 29.6 | 0.5 |
| 1 −3 7 | 1.5426 | 59.91 | 2 | 284.1 | 3.0 | 30.0 | 0.5 |
| 4 4 0 | 1.5309 | 60.42 | 2 | 145.4 | 0.8 | 122.7 | 8.7 |
| 1 6 1 | 1.5305 | 60.44 | 2 | 379.8 | 5.3 | 42.1 | 1.0 |
| 1 6 −5 | 1.5290 | 60.50 | 2 | 78.1 | 0.2 | 129.3 | 9.6 |
| 5 2 −3 | 1.5278 | 60.56 | 2 | 374.2 | 5.1 | 42.7 | 1.1 |
| 2 6 −4 | 1.5119 | 61.26 | 2 | 68.2 | 0.2 | 143.1 | 11.6 |
| 3 5 1 | 1.4770 | 62.87 | 2 | 293.6 | 2.9 | 78.9 | 3.4 |
| 5 3 −1 | 1.4757 | 62.93 | 2 | 292.1 | 2.8 | 79.9 | 3.5 |
| 0 7 −4 | 1.4755 | 62.94 | 2 | 406.9 | 5.5 | 75.0 | 3.1 |
| 2 5 −6 | 1.4739 | 63.02 | 2 | 405.2 | 5.5 | 74.2 | 3.0 |
| 5 −4 3 | 1.4735 | 63.03 | 2 | 614.4 | 12.6 | 159.6 | 13.8 |
| 1 0 7 | 1.4729 | 63.06 | 2 | 616.0 | 12.6 | 157.4 | 13.4 |
| 0 6 −6 | 1.4643 | 63.48 | 2 | 407.7 | 5.4 | 38.3 | 0.8 |
| 1 7 −3 | 1.4601 | 63.68 | 2 | 477.2 | 7.4 | 168.0 | 15.1 |
| 3 5 −5 | 1.4585 | 63.76 | 2 | 474.7 | 7.3 | 166.1 | 14.7 |
| 5 −5 1 | 1.4449 | 64.43 | 2 | 230.1 | 1.7 | 12.7 | 0.1 |
| −1 1 7 | 1.4438 | 64.49 | 2 | 236.6 | 1.8 | 16.4 | 0.1 |
| 2 4 4 | 1.4390 | 64.73 | 2 | 637.1 | 12.7 | 218.6 | 25.0 |
| 6 0 0 | 1.4376 | 64.80 | 2 | 632.4 | 12.5 | 219.0 | 25.0 |
| 0 5 4 | 1.4215 | 65.62 | 2 | 260.5 | 2.1 | 38.7 | 0.8 |
| 3 6 −3 | 1.4205 | 65.67 | 2 | 249.7 | 1.9 | 68.3 | 2.4 |
| −6 1 2 | 1.4196 | 65.72 | 2 | 252.1 | 1.9 | 35.6 | 0.6 |
| 1 −7 5 | 1.4170 | 65.86 | 2 | 340.2 | 3.5 | 120.8 | 7.4 |
| 1 5 −7 | 1.4157 | 65.93 | 2 | 339.9 | 3.5 | 119.2 | 7.2 |
| 0 3 6 | 1.4053 | 66.48 | 2 | 304.0 | 2.7 | 99.2 | 4.9 |
| 6 −3 0 | 1.4048 | 66.51 | 2 | 298.0 | 2.6 | 97.2 | 4.8 |
| −1 7 1 | 1.4030 | 66.60 | 2 | 201.6 | 1.2 | 59.0 | 1.7 |
| 5 1 −5 | 1.4000 | 66.76 | 2 | 196.5 | 1.1 | 56.8 | 1.6 |
| −4 4 4 | 1.3954 | 67.01 | 2 | 701.7 | 14.4 | 319.3 | 50.7 |
| 4 −6 4 | 1.3926 | 67.17 | 2 | 34.5 | 0.0 | 186.5 | 17.3 |
| 0 2 −8 | 1.3911 | 67.25 | 2 | 41.0 | 0.0 | 187.2 | 17.4 |
| 4 −2 6 | 1.3833 | 67.68 | 2 | 95.0 | 0.3 | 66.7 | 2.2 |
| 2 7 −2 | 1.3774 | 68.01 | 2 | 422.3 | 5.0 | 175.7 | 15.1 |
| 4 5 −4 | 1.3760 | 68.09 | 2 | 419.8 | 5.0 | 174.6 | 14.8 |
| 3 −4 7 | 1.3476 | 69.73 | 2 | 89.3 | 0.2 | 114.4 | 6.2 |
| 2 6 2 | 1.3432 | 69.99 | 2 | 20.6 | 0.0 | 97.3 | 4.4 |

### Ordering S18

DFT's static cell, in P-1, has a = 10.656, b = 10.668 and c = 11.114 Å, with α = 102.0°, β = 108.2° and γ = 117.2°. The thermal strain comes from the learned potential's phonons in twelve strained cells. To first order it is the elastic compliance times Σ E·γ/V, where E is a mode's energy with its zero-point part, γ its Grüneisen tensor and V the volume. At 300 K that gives 1.85%, 0.79% and −0.68% along a, b and c. The cell then has a = 10.855, b = 10.752 and c = 11.039 Å, with α = 103.1°, β = 106.7° and γ = 117.3°, which is 2.5% larger in volume. The fractional coordinates are left as DFT's.

#### Thermal motion

An atom of mass m has U = Σ E·e·e*/(m·ω²), averaged over the mesh's wave vectors and summed over the branches, where E is a mode's energy with its zero-point part and e the atom's part of its eigenvector. These come from the learned potential's harmonic phonons, on a mesh of 6×6×6. A finite mesh misses a little of the longest waves' motion. At 300 K the distinct sites have the following, in Å², with B = 8π²U for the mean.

| Element and Wyckoff letter | x | y | z | Least U | Middle | Greatest | Mean U | B |
| --- | --- | --- | --- | --- | --- | --- | --- | --- |
| O i | 0.3437 | 0.5037 | 0.3272 | 0.0088 | 0.0127 | 0.0171 | 0.0128 | 1.01 |
| O i | 0.9430 | 0.7576 | 0.4390 | 0.0081 | 0.0198 | 0.0249 | 0.0176 | 1.39 |
| O i | 0.1561 | 0.3390 | 0.0050 | 0.0086 | 0.0148 | 0.0175 | 0.0136 | 1.08 |
| O i | 0.5749 | 0.3999 | 0.9900 | 0.0093 | 0.0174 | 0.0207 | 0.0158 | 1.25 |
| O i | 0.9152 | 0.4206 | 0.3243 | 0.0090 | 0.0153 | 0.0274 | 0.0172 | 1.36 |
| O i | 0.5730 | 0.0845 | 0.9122 | 0.0083 | 0.0179 | 0.1785 | 0.0682 | 5.39 |
| O i | 0.3403 | 0.1607 | 0.9848 | 0.0087 | 0.0135 | 0.0167 | 0.0129 | 1.02 |
| O i | 0.9199 | 0.4119 | 0.0869 | 0.0082 | 0.0175 | 0.1425 | 0.0561 | 4.43 |
| O i | 0.1612 | 0.0060 | 0.6768 | 0.0090 | 0.0125 | 0.0166 | 0.0127 | 1.00 |
| O i | 0.5834 | 0.0815 | 0.6770 | 0.0090 | 0.0150 | 0.0406 | 0.0215 | 1.70 |
| O i | 0.9163 | 0.1041 | 0.0074 | 0.0084 | 0.0125 | 0.0149 | 0.0119 | 0.94 |
| O i | 0.5687 | 0.7533 | 0.5595 | 0.0077 | 0.0171 | 0.0225 | 0.0158 | 1.24 |
| O i | 0.3441 | 0.8417 | 0.6748 | 0.0089 | 0.0146 | 0.0348 | 0.0194 | 1.53 |
| O i | 0.4458 | 0.5933 | 0.7758 | 0.0076 | 0.0159 | 0.0331 | 0.0188 | 1.49 |
| O i | 0.1528 | 0.6565 | 0.3220 | 0.0089 | 0.0158 | 0.0362 | 0.0203 | 1.60 |
| O i | 0.5793 | 0.7344 | 0.3220 | 0.0092 | 0.0130 | 0.0165 | 0.0129 | 1.02 |
| O i | 0.9266 | 0.7655 | 0.6722 | 0.0089 | 0.0131 | 0.0163 | 0.0128 | 1.01 |
| O i | 0.0637 | 0.9174 | 0.2250 | 0.0075 | 0.0163 | 0.0280 | 0.0173 | 1.37 |
| Se i | 0.9493 | 0.5336 | 0.2340 | 0.0075 | 0.0080 | 0.0199 | 0.0118 | 0.93 |
| Se i | 0.0457 | 0.7900 | 0.0883 | 0.0067 | 0.0082 | 0.0098 | 0.0083 | 0.65 |
| Se i | 0.4572 | 0.7081 | 0.9159 | 0.0070 | 0.0082 | 0.0105 | 0.0086 | 0.68 |
| Se i | 0.5471 | 0.9668 | 0.7651 | 0.0072 | 0.0081 | 0.0222 | 0.0125 | 0.99 |
| Se i | 0.9587 | 0.8755 | 0.5804 | 0.0078 | 0.0086 | 0.0097 | 0.0087 | 0.69 |
| Se i | 0.5454 | 0.6280 | 0.4177 | 0.0077 | 0.0082 | 0.0099 | 0.0086 | 0.68 |
| Sr i | 0.2745 | 0.6252 | 0.1499 | 0.0075 | 0.0127 | 0.0212 | 0.0138 | 1.09 |
| Sr i | 0.2254 | 0.8711 | 0.8486 | 0.0072 | 0.0125 | 0.0166 | 0.0121 | 0.96 |
| Ba i | 0.7731 | 0.7995 | 0.8211 | 0.0071 | 0.0084 | 0.0092 | 0.0082 | 0.65 |
| Ba i | 0.2696 | 0.9598 | 0.4806 | 0.0078 | 0.0092 | 0.0093 | 0.0088 | 0.69 |
| Ba i | 0.2279 | 0.5389 | 0.5173 | 0.0077 | 0.0094 | 0.0113 | 0.0095 | 0.75 |
| Pb i | 0.7233 | 0.7136 | 0.1807 | 0.0122 | 0.0128 | 0.0204 | 0.0151 | 1.20 |

| T (K) | Mean U of O | Mean U of Se | Mean U of Sr | Mean U of Ba | Mean U of Pb |
| --- | --- | --- | --- | --- | --- |
| 0 | 0.0045 | 0.0016 | 0.0020 | 0.0014 | 0.0016 |
| 100 | 0.0085 | 0.0036 | 0.0047 | 0.0032 | 0.0052 |
| 200 | 0.0146 | 0.0066 | 0.0088 | 0.0060 | 0.0101 |
| 300 | 0.0210 | 0.0097 | 0.0130 | 0.0088 | 0.0151 |
| 400 | 0.0275 | 0.0129 | 0.0172 | 0.0117 | 0.0201 |
| 600 | 0.0408 | 0.0192 | 0.0257 | 0.0175 | 0.0302 |
| 900 | 0.0609 | 0.0288 | 0.0385 | 0.0262 | 0.0452 |

#### The strongest X-ray line, worked through

For 1 −3 0, d = 3.3682 Å, so 2θ = 26.44° and sin θ/λ = 0.1484 per Å. Each element's sum is over its atoms in the calculated cell of 60, and holds their phases and thermal factors.

| Element | f (electrons) | Sum, real part | Imaginary part |
| --- | --- | --- | --- |
| O | 6.50 | −6.336 | 0.000 |
| Se | 29.24 | −6.197 | 0.000 |
| Sr | 32.22 | −3.061 | 0.000 |
| Ba | 47.94 | −4.417 | 0.000 |
| Pb | 73.77 | −1.692 | 0.000 |

Adding f times each sum gives |F| = 657.6 electrons. The line's strength is |F|² times the number of equivalent reflections, 2, times the Lorentz and polarisation factor (1 + cos²2θ)/(sin²θ·cos θ) = 35.4. Neutrons have the same form without the factor 1 + cos²2θ.

#### Lines

From 2θ = 3.1° to 70°, 162 distinct reflections reach 1% of the strongest for X-rays or for neutrons. These are the 150 strongest. Reflections that overlap are listed apart.

| h k l | d (Å) | 2θ (°) | Equivalents | X-ray F (electrons) | X-ray strength (strongest = 100) | Neutron F (fm) | Neutron strength (strongest = 100) |
| --- | --- | --- | --- | --- | --- | --- | --- |
| 0 0 1 | 9.5959 | 9.21 | 2 | 4.9 | 0.0 | 17.7 | 6.5 |
| 1 −1 0 | 9.2207 | 9.58 | 2 | 94.0 | 16.4 | 2.1 | 0.1 |
| 1 0 −1 | 8.6278 | 10.24 | 2 | 57.3 | 5.3 | 10.7 | 1.9 |
| 0 1 −1 | 8.4331 | 10.48 | 2 | 57.3 | 5.1 | 11.2 | 2.0 |
| −1 1 1 | 6.7721 | 13.06 | 2 | 70.3 | 4.9 | 15.1 | 2.4 |
| 1 −1 1 | 6.5318 | 13.55 | 2 | 8.7 | 0.1 | 15.2 | 2.2 |
| 0 1 1 | 5.4012 | 16.40 | 2 | 46.8 | 1.4 | 7.5 | 0.4 |
| −2 1 1 | 5.2465 | 16.89 | 2 | 52.7 | 1.6 | 8.6 | 0.5 |
| 1 −2 1 | 5.1156 | 17.32 | 2 | 55.7 | 1.7 | 10.8 | 0.7 |
| 1 1 0 | 4.8878 | 18.13 | 2 | 92.6 | 4.3 | 2.3 | 0.0 |
| 1 1 −2 | 4.8097 | 18.43 | 2 | 87.5 | 3.8 | 3.4 | 0.1 |
| 0 2 −1 | 4.7737 | 18.57 | 2 | 57.8 | 1.6 | 6.5 | 0.2 |
| 2 −2 0 | 4.6104 | 19.24 | 2 | 63.4 | 1.8 | 4.7 | 0.1 |
| −1 1 2 | 4.3207 | 20.54 | 2 | 36.8 | 0.5 | 71.6 | 22.0 |
| 2 0 0 | 4.3034 | 20.62 | 2 | 182.0 | 12.9 | 61.1 | 15.9 |
| 0 2 −2 | 4.2165 | 21.05 | 2 | 178.8 | 11.9 | 61.1 | 15.3 |
| −2 2 1 | 4.2155 | 21.06 | 2 | 24.1 | 0.2 | 53.8 | 11.8 |
| 1 −1 2 | 4.1946 | 21.16 | 2 | 95.2 | 3.3 | 1.4 | 0.0 |
| 2 −2 1 | 4.0982 | 21.67 | 2 | 100.4 | 3.5 | 1.4 | 0.0 |
| 1 1 1 | 3.6822 | 24.15 | 2 | 121.4 | 4.1 | 1.8 | 0.0 |
| 1 1 −3 | 3.6156 | 24.60 | 2 | 127.5 | 4.4 | 3.6 | 0.0 |
| 0 2 1 | 3.4438 | 25.85 | 2 | 547.1 | 72.6 | 51.6 | 7.3 |
| 2 0 −3 | 3.4063 | 26.14 | 2 | 552.2 | 72.2 | 53.0 | 7.6 |
| −2 2 2 | 3.3861 | 26.30 | 2 | 120.6 | 3.4 | 13.5 | 0.5 |
| −3 1 2 | 3.3755 | 26.38 | 2 | 653.5 | 99.2 | 145.1 | 55.6 |
| 1 −3 0 | 3.3682 | 26.44 | 2 | 657.6 | 100.0 | 145.9 | 56.1 |
| 2 −2 2 | 3.2659 | 27.28 | 2 | 667.6 | 96.4 | 169.9 | 71.6 |
| 0 0 3 | 3.1986 | 27.87 | 2 | 447.3 | 41.4 | 25.2 | 1.5 |
| 3 −3 0 | 3.0736 | 29.03 | 2 | 297.2 | 16.8 | 124.0 | 33.9 |
| 1 −1 3 | 2.9887 | 29.87 | 2 | 99.1 | 1.8 | 5.8 | 0.1 |
| 3 −1 1 | 2.8491 | 31.37 | 2 | 653.4 | 68.6 | 181.9 | 63.0 |
| 2 2 −2 | 2.8090 | 31.83 | 2 | 768.5 | 91.9 | 91.5 | 15.5 |
| 1 1 2 | 2.8020 | 31.91 | 2 | 416.1 | 26.8 | 53.1 | 5.2 |
| 1 −3 3 | 2.7985 | 31.95 | 2 | 654.5 | 66.1 | 181.6 | 60.7 |
| 1 1 −4 | 2.7578 | 32.44 | 2 | 405.5 | 24.6 | 51.4 | 4.7 |
| −4 2 1 | 2.7094 | 33.04 | 2 | 491.9 | 34.8 | 101.4 | 17.8 |
| 3 1 −2 | 2.6956 | 33.21 | 2 | 97.2 | 1.3 | 13.3 | 0.3 |
| 2 −4 1 | 2.6836 | 33.36 | 2 | 482.8 | 32.8 | 101.4 | 17.5 |
| −2 2 3 | 2.6737 | 33.49 | 2 | 96.0 | 1.3 | 7.3 | 0.1 |
| 3 1 −1 | 2.6000 | 34.47 | 2 | 128.0 | 2.1 | 132.3 | 28.0 |
| 1 3 −3 | 2.5614 | 35.00 | 2 | 112.9 | 1.6 | 131.2 | 26.8 |
| 1 3 0 | 2.3673 | 37.98 | 2 | 82.1 | 0.7 | 35.8 | 1.7 |
| 3 1 −4 | 2.3430 | 38.39 | 2 | 70.7 | 0.5 | 35.7 | 1.7 |
| −1 1 4 | 2.3424 | 38.40 | 2 | 117.2 | 1.4 | 29.5 | 1.1 |
| 4 0 −3 | 2.3400 | 38.44 | 2 | 176.2 | 3.2 | 100.5 | 13.2 |
| 0 4 −1 | 2.3352 | 38.52 | 2 | 161.4 | 2.7 | 97.9 | 12.5 |
| 4 −4 0 | 2.3052 | 39.04 | 2 | 117.3 | 1.4 | 12.8 | 0.2 |
| 1 −1 4 | 2.3015 | 39.11 | 2 | 124.8 | 1.5 | 50.2 | 3.2 |
| −3 3 3 | 2.2574 | 39.90 | 2 | 896.6 | 76.2 | 285.7 | 100.0 |
| 4 −4 1 | 2.2232 | 40.54 | 2 | 215.6 | 4.3 | 65.4 | 5.1 |
| 3 −3 3 | 2.1773 | 41.44 | 2 | 165.7 | 2.4 | 57.8 | 3.8 |
| −2 2 4 | 2.1603 | 41.78 | 2 | 101.3 | 0.9 | 95.6 | 10.3 |
| 4 0 0 | 2.1517 | 41.95 | 2 | 448.7 | 17.1 | 21.0 | 0.5 |
| 2 0 3 | 2.1452 | 42.09 | 2 | 324.0 | 8.8 | 52.1 | 3.0 |
| 2 2 1 | 2.1303 | 42.40 | 2 | 617.1 | 31.6 | 228.5 | 57.4 |
| 0 2 −5 | 2.1145 | 42.73 | 2 | 322.5 | 8.5 | 53.5 | 3.1 |
| 0 4 −4 | 2.1083 | 42.86 | 2 | 432.8 | 15.1 | 18.0 | 0.4 |
| −4 4 2 | 2.1078 | 42.87 | 2 | 27.0 | 0.1 | 32.7 | 1.2 |
| −2 4 2 | 2.0980 | 43.08 | 2 | 3.2 | 0.0 | 51.9 | 2.9 |
| 2 2 −5 | 2.0916 | 43.22 | 2 | 614.7 | 30.0 | 227.0 | 54.8 |
| −4 2 4 | 2.0912 | 43.23 | 2 | 10.8 | 0.0 | 51.3 | 2.8 |
| −5 1 2 | 2.0853 | 43.36 | 2 | 503.3 | 20.0 | 142.7 | 21.5 |
| 5 −3 0 | 2.0781 | 43.51 | 2 | 358.4 | 10.0 | 84.2 | 7.4 |
| 1 −5 2 | 2.0619 | 43.87 | 2 | 502.1 | 19.3 | 142.5 | 21.0 |
| 3 −5 2 | 2.0566 | 43.99 | 2 | 354.4 | 9.6 | 83.9 | 7.2 |
| 4 −2 2 | 2.0444 | 44.27 | 2 | 369.1 | 10.2 | 104.8 | 11.2 |
| −1 3 3 | 2.0241 | 44.74 | 2 | 172.9 | 2.2 | 53.7 | 2.9 |
| 2 −4 4 | 2.0162 | 44.92 | 2 | 359.7 | 9.4 | 103.8 | 10.7 |
| −3 1 5 | 2.0088 | 45.10 | 2 | 170.2 | 2.1 | 55.0 | 3.0 |
| −5 3 3 | 1.9749 | 45.91 | 2 | 224.2 | 3.5 | 26.7 | 0.7 |
| −3 5 1 | 1.9720 | 45.99 | 2 | 220.5 | 3.4 | 26.7 | 0.7 |
| −3 3 4 | 1.9252 | 47.17 | 2 | 47.3 | 0.1 | 41.9 | 1.6 |
| −1 1 5 | 1.8926 | 48.03 | 2 | 526.7 | 17.3 | 191.6 | 32.5 |
| −5 5 1 | 1.8233 | 49.98 | 2 | 537.8 | 16.5 | 135.5 | 15.2 |
| 4 2 −2 | 1.8101 | 50.37 | 2 | 188.3 | 2.0 | 12.7 | 0.1 |
| 0 2 4 | 1.8023 | 50.61 | 2 | 527.2 | 15.4 | 124.7 | 12.6 |
| 3 1 2 | 1.7985 | 50.72 | 2 | 213.1 | 2.5 | 81.7 | 5.4 |
| 2 4 −4 | 1.7904 | 50.97 | 2 | 181.4 | 1.8 | 11.8 | 0.1 |
| 2 0 −6 | 1.7850 | 51.13 | 2 | 530.0 | 15.2 | 124.5 | 12.4 |
| −1 5 1 | 1.7637 | 51.79 | 2 | 604.4 | 19.2 | 38.1 | 1.1 |
| 1 3 −6 | 1.7626 | 51.83 | 2 | 224.3 | 2.6 | 83.4 | 5.4 |
| −6 2 1 | 1.7563 | 52.03 | 2 | 238.4 | 3.0 | 134.4 | 14.0 |
| −5 1 5 | 1.7556 | 52.05 | 2 | 607.6 | 19.2 | 40.3 | 1.3 |
| 2 −2 5 | 1.7495 | 52.25 | 2 | 580.9 | 17.4 | 34.2 | 0.9 |
| 5 −1 1 | 1.7383 | 52.61 | 2 | 42.0 | 0.1 | 189.0 | 27.2 |
| −6 4 2 | 1.7382 | 52.61 | 2 | 436.9 | 9.7 | 99.2 | 7.5 |
| 2 −6 3 | 1.7305 | 52.86 | 2 | 249.9 | 3.1 | 136.7 | 14.1 |
| 4 −6 0 | 1.7303 | 52.87 | 2 | 439.7 | 9.7 | 99.4 | 7.5 |
| 2 4 −1 | 1.7254 | 53.03 | 2 | 401.7 | 8.1 | 20.9 | 0.3 |
| 0 4 2 | 1.7219 | 53.15 | 2 | 42.2 | 0.1 | 68.3 | 3.5 |
| 5 1 −4 | 1.7128 | 53.45 | 2 | 457.6 | 10.3 | 94.4 | 6.6 |
| 4 2 −5 | 1.7112 | 53.51 | 2 | 412.7 | 8.3 | 22.6 | 0.4 |
| 1 5 −2 | 1.7100 | 53.55 | 2 | 467.3 | 10.7 | 97.2 | 7.0 |
| 1 −5 5 | 1.7039 | 53.75 | 2 | 32.8 | 0.1 | 185.8 | 25.4 |
| 4 0 −6 | 1.7032 | 53.78 | 2 | 28.9 | 0.0 | 66.9 | 3.3 |
| 5 −5 2 | 1.7009 | 53.86 | 2 | 580.9 | 16.3 | 52.7 | 2.0 |
| −4 4 4 | 1.6930 | 54.13 | 2 | 4.3 | 0.0 | 49.7 | 1.8 |
| −6 2 4 | 1.6877 | 54.31 | 2 | 71.6 | 0.2 | 91.1 | 6.0 |
| 2 −6 0 | 1.6841 | 54.44 | 2 | 58.7 | 0.2 | 88.1 | 5.6 |
| 5 1 −1 | 1.6392 | 56.06 | 2 | 508.3 | 11.4 | 191.4 | 25.2 |
| 6 −4 1 | 1.6357 | 56.19 | 2 | 38.8 | 0.1 | 66.0 | 3.0 |
| 4 −4 4 | 1.6329 | 56.29 | 2 | 96.1 | 0.4 | 134.4 | 12.4 |
| 3 3 0 | 1.6293 | 56.43 | 2 | 349.6 | 5.3 | 66.3 | 3.0 |
| 4 −6 3 | 1.6203 | 56.77 | 2 | 32.1 | 0.0 | 64.8 | 2.8 |
| 1 5 −5 | 1.6103 | 57.16 | 2 | 516.3 | 11.2 | 192.8 | 24.8 |
| 6 0 −3 | 1.6073 | 57.27 | 2 | 390.3 | 6.4 | 92.0 | 5.6 |
| 3 3 −6 | 1.6032 | 57.43 | 2 | 327.5 | 4.5 | 63.0 | 2.6 |
| 2 2 3 | 1.5985 | 57.62 | 2 | 82.4 | 0.3 | 43.5 | 1.2 |
| 0 6 −3 | 1.5912 | 57.91 | 2 | 368.7 | 5.6 | 90.5 | 5.4 |
| 1 3 3 | 1.5813 | 58.31 | 2 | 411.1 | 6.8 | 96.4 | 6.0 |
| 5 −3 3 | 1.5768 | 58.49 | 2 | 558.6 | 12.5 | 114.5 | 8.4 |
| 3 −5 5 | 1.5595 | 59.20 | 2 | 553.1 | 11.9 | 111.8 | 7.9 |
| 3 1 −7 | 1.5582 | 59.26 | 2 | 399.8 | 6.2 | 95.1 | 5.7 |
| 1 1 5 | 1.5457 | 59.78 | 2 | 268.6 | 2.7 | 26.2 | 0.4 |
| 6 −6 0 | 1.5368 | 60.16 | 2 | 149.8 | 0.8 | 124.9 | 9.6 |
| −7 3 3 | 1.5348 | 60.25 | 2 | 379.1 | 5.4 | 36.2 | 0.8 |
| 1 1 −7 | 1.5308 | 60.43 | 2 | 263.1 | 2.6 | 27.2 | 0.5 |
| 3 −7 1 | 1.5240 | 60.72 | 2 | 366.2 | 4.9 | 37.4 | 0.8 |
| −4 4 5 | 1.5019 | 61.71 | 2 | 76.4 | 0.2 | 124.8 | 9.3 |
| 4 0 3 | 1.4993 | 61.83 | 2 | 616.0 | 13.4 | 159.9 | 15.1 |
| −5 5 4 | 1.4883 | 62.34 | 2 | 1.0 | 0.0 | 136.7 | 10.9 |
| −7 5 1 | 1.4866 | 62.42 | 2 | 285.8 | 2.8 | 78.5 | 3.6 |
| 5 −7 1 | 1.4781 | 62.82 | 2 | 276.8 | 2.6 | 75.5 | 3.3 |
| 0 4 −7 | 1.4711 | 63.15 | 2 | 601.9 | 12.2 | 157.7 | 14.3 |
| 4 2 1 | 1.4674 | 63.33 | 2 | 231.2 | 1.8 | 7.6 | 0.0 |
| 7 −3 0 | 1.4660 | 63.39 | 2 | 638.7 | 13.6 | 217.0 | 26.9 |
| −3 5 4 | 1.4535 | 64.01 | 2 | 403.9 | 5.3 | 74.8 | 3.1 |
| −5 3 6 | 1.4484 | 64.26 | 2 | 408.4 | 5.4 | 75.9 | 3.2 |
| 3 −7 4 | 1.4441 | 64.47 | 2 | 623.7 | 12.5 | 215.8 | 25.9 |
| −7 1 2 | 1.4431 | 64.52 | 2 | 254.3 | 2.1 | 32.0 | 0.6 |
| −3 3 6 | 1.4402 | 64.67 | 2 | 411.6 | 5.4 | 45.9 | 1.2 |
| −4 6 3 | 1.4395 | 64.70 | 2 | 468.9 | 7.0 | 164.0 | 14.9 |
| 2 4 −7 | 1.4382 | 64.77 | 2 | 227.0 | 1.6 | 8.1 | 0.0 |
| −6 4 5 | 1.4378 | 64.79 | 2 | 467.6 | 7.0 | 165.2 | 15.1 |
| 6 0 0 | 1.4345 | 64.96 | 2 | 292.5 | 2.7 | 89.1 | 4.4 |
| 1 −7 4 | 1.4217 | 65.62 | 2 | 245.3 | 1.9 | 29.1 | 0.5 |
| 0 6 −6 | 1.4055 | 66.47 | 2 | 272.7 | 2.2 | 87.6 | 4.1 |
| −6 6 3 | 1.4052 | 66.49 | 2 | 249.5 | 1.9 | 64.2 | 2.2 |
| 4 4 −4 | 1.4045 | 66.52 | 2 | 686.4 | 14.2 | 307.9 | 50.5 |
| −7 1 5 | 1.4015 | 66.68 | 2 | 196.4 | 1.2 | 52.7 | 1.5 |
| 2 2 4 | 1.4010 | 66.71 | 2 | 4.9 | 0.0 | 171.3 | 15.6 |
| −2 4 5 | 1.3989 | 66.82 | 2 | 325.0 | 3.2 | 119.1 | 7.5 |
| 1 −7 1 | 1.3984 | 66.85 | 2 | 186.9 | 1.0 | 52.0 | 1.4 |
| 3 −3 6 | 1.3982 | 66.86 | 2 | 111.1 | 0.4 | 62.2 | 2.0 |
| −4 2 7 | 1.3913 | 67.24 | 2 | 317.1 | 3.0 | 116.2 | 7.1 |
| 2 2 −8 | 1.3789 | 67.92 | 2 | 12.9 | 0.0 | 169.9 | 14.9 |
| −7 5 4 | 1.3639 | 68.77 | 2 | 418.8 | 4.9 | 173.0 | 15.2 |
| −5 7 2 | 1.3625 | 68.86 | 2 | 411.5 | 4.7 | 172.0 | 15.0 |
| −8 4 2 | 1.3547 | 69.31 | 2 | 0.5 | 0.0 | 104.6 | 5.5 |
| 1 −1 7 | 1.3489 | 69.65 | 2 | 99.7 | 0.3 | 112.9 | 6.4 |

### Limits

As a test, six supercells were drawn from the harmonic phonons' own distribution of displacements, with zero-point motion. This is the rms force that the harmonic constants miss in them, as a share of the whole, at the first of 100, 300 and 600 K where it passes 40%. The test's supercell is smaller than the phonons', and has harmonic constants of its own. A large share need not shift an element's mean frequency much.

| T (K) | All atoms of ordering F1-1 | O | Se | Sr | Ba | Pb |
| --- | --- | --- | --- | --- | --- | --- |
| 300 | 33% | 35% | 27% | 62% | 31% | 38% |
| 600 | 44% | 47% | 34% | 71% | 54% | 59% |

| T (K) | All atoms of ordering F1-24 | O | Se | Sr | Ba | Pb |
| --- | --- | --- | --- | --- | --- | --- |
| 300 | 28% | 30% | 24% | 48% | 31% | 52% |

| T (K) | All atoms of ordering F1-209 | O | Se | Pb | Ba | Sr |
| --- | --- | --- | --- | --- | --- | --- |
| 300 | 25% | 27% | 23% | 43% | 29% | 31% |

| T (K) | All atoms of ordering S18 | O | Se | Sr | Ba | Pb |
| --- | --- | --- | --- | --- | --- | --- |
| 300 | 28% | 29% | 24% | 41% | 28% | 61% |

Texture, absorption, anomalous scattering and diffuse scattering are left out. Each ordering is periodic, so lines that come only from its order would be weaker, broader or absent in a disordered sample. With the force constants interpolated between the supercell's own wave vectors, ordering S18 has imaginary modes down to 0.88i THz, which are left out of any sum that meets them. At Γ, where nothing is interpolated, the lowest is 0.73i THz. So the structure may distort when cold, and values that hang on the lowest modes are unsure. In ordering F1-1 44% of the rms force at 600 K isn't harmonic, so its values at that temperature and above are rough. For Sr in ordering F1-1 62% of the rms force isn't harmonic at 300 K, so that element's motion is rough from there. For Pb in ordering F1-24 52% of the rms force isn't harmonic at 300 K, so that element's motion is rough from there. For Pb in ordering F1-209 43% of the rms force isn't harmonic at 300 K, so that element's motion is rough from there. For Pb in ordering S18 61% of the rms force isn't harmonic at 300 K, so that element's motion is rough from there. No separate long-range electric term is added to the phonons, so the splitting of longitudinal from transverse optical modes is missing at Γ and rough near it.

## Local structure and the atoms' vibrations of polymorph F1

The phonons here are calculated in the learned interatomic potential that was used for the structure search.

Total scattering and X-ray absorption fine structure see distances between atoms, blurred by vibration. Neighbours tend to move together, so the blur is less than their separate motions would give. For two atoms joined by the unit vector d, the mean square relative displacement is σ² = d·U₁·d + d·U₂·d − 2⟨(d·u₁)(d·u₂)⟩, where U is an atom's own mean square displacement and the last term is summed over all the phonons with their phases.

Polymorph F1 is an ensemble of orderings. This covers ordering F1-1 (P1, 60 atoms), ordering F1-24 (P1, 60 atoms), ordering F1-209 (P1, 60 atoms) and ordering S18 (P-1, 60 atoms), which stand for 42%, 29%, 22% and 7% of its weight at 300 K, each for itself and for any uncalculated orderings that are assigned to it.

### Ordering F1-1

The phonons are the learned potential's, from a supercell of 2700 atoms and a mesh of 8×6×6 wave vectors. Distances are those of its static structure, with no thermal expansion.

#### Near contacts

Each row is a set of contacts that symmetry makes equal, in the first shell of its two elements. Two elements are listed if their shortest distance is within 1.25 times the larger of their nearest-neighbour distances. A shell ends at the widest gap in their distances that begins within 1.35 times the shortest. σ² is in Å². The last column is the share of the two atoms' separate motion at 300 K that their moving together removes.

| Pair | Length (Å) | In the primitive cell | σ² at 20 K | σ² at 100 K | σ² at 200 K | σ² at 300 K | σ² at 450 K | σ² at 600 K | Correlation |
| --- | --- | --- | --- | --- | --- | --- | --- | --- | --- |
| Se–O | 1.680 | 1 | 0.0016 | 0.0016 | 0.0016 | 0.0017 | 0.0019 | 0.0022 | 89% |
| Se–O | 1.681 | 1 | 0.0016 | 0.0016 | 0.0016 | 0.0017 | 0.0019 | 0.0022 | 89% |
| Se–O | 1.682 | 1 | 0.0016 | 0.0016 | 0.0016 | 0.0017 | 0.0019 | 0.0022 | 89% |
| Se–O | 1.683 | 1 | 0.0016 | 0.0016 | 0.0016 | 0.0017 | 0.0019 | 0.0022 | 89% |
| Se–O | 1.684 | 1 | 0.0016 | 0.0016 | 0.0017 | 0.0017 | 0.0020 | 0.0023 | 89% |
| Se–O | 1.684 | 1 | 0.0016 | 0.0016 | 0.0017 | 0.0017 | 0.0020 | 0.0023 | 89% |
| Se–O | 1.688 | 1 | 0.0016 | 0.0016 | 0.0016 | 0.0017 | 0.0020 | 0.0023 | 90% |
| Se–O | 1.688 | 1 | 0.0016 | 0.0016 | 0.0016 | 0.0017 | 0.0020 | 0.0023 | 90% |
| Se–O | 1.689 | 1 | 0.0016 | 0.0016 | 0.0017 | 0.0018 | 0.0020 | 0.0023 | 91% |
| Se–O | 1.690 | 1 | 0.0016 | 0.0016 | 0.0017 | 0.0017 | 0.0020 | 0.0023 | 90% |
| Se–O | 1.690 | 1 | 0.0016 | 0.0017 | 0.0017 | 0.0018 | 0.0020 | 0.0023 | 91% |
| Se–O | 1.690 | 1 | 0.0016 | 0.0016 | 0.0017 | 0.0017 | 0.0020 | 0.0023 | 91% |
| Se–O | 1.690 | 1 | 0.0016 | 0.0016 | 0.0017 | 0.0018 | 0.0020 | 0.0023 | 92% |
| Se–O | 1.691 | 1 | 0.0016 | 0.0016 | 0.0017 | 0.0017 | 0.0020 | 0.0023 | 93% |
| Se–O | 1.691 | 1 | 0.0016 | 0.0016 | 0.0017 | 0.0018 | 0.0020 | 0.0023 | 92% |
| Se–O | 1.692 | 1 | 0.0016 | 0.0017 | 0.0017 | 0.0018 | 0.0021 | 0.0024 | 89% |
| Se–O | 1.692 | 1 | 0.0016 | 0.0016 | 0.0017 | 0.0017 | 0.0020 | 0.0023 | 92% |
| Se–O | 1.692 | 1 | 0.0016 | 0.0017 | 0.0017 | 0.0018 | 0.0021 | 0.0024 | 90% |
| Se–O | 1.693 | 1 | 0.0016 | 0.0016 | 0.0017 | 0.0017 | 0.0020 | 0.0023 | 93% |
| Se–O | 1.694 | 1 | 0.0016 | 0.0016 | 0.0017 | 0.0017 | 0.0020 | 0.0023 | 93% |
| Se–O | 1.694 | 1 | 0.0016 | 0.0016 | 0.0017 | 0.0018 | 0.0020 | 0.0023 | 92% |
| Se–O | 1.694 | 1 | 0.0016 | 0.0016 | 0.0017 | 0.0017 | 0.0020 | 0.0023 | 92% |
| Se–O | 1.695 | 1 | 0.0017 | 0.0017 | 0.0017 | 0.0018 | 0.0021 | 0.0024 | 90% |
| Se–O | 1.695 | 1 | 0.0017 | 0.0017 | 0.0017 | 0.0018 | 0.0020 | 0.0024 | 89% |
| Se–O | 1.695 | 1 | 0.0017 | 0.0017 | 0.0017 | 0.0018 | 0.0020 | 0.0024 | 88% |
| Se–O | 1.695 | 1 | 0.0017 | 0.0017 | 0.0017 | 0.0018 | 0.0021 | 0.0024 | 89% |
| Se–O | 1.695 | 1 | 0.0016 | 0.0016 | 0.0017 | 0.0018 | 0.0020 | 0.0023 | 91% |
| Se–O | 1.696 | 1 | 0.0016 | 0.0017 | 0.0017 | 0.0018 | 0.0020 | 0.0023 | 92% |
| Se–O | 1.696 | 1 | 0.0017 | 0.0017 | 0.0017 | 0.0018 | 0.0020 | 0.0024 | 89% |
| Se–O | 1.696 | 1 | 0.0017 | 0.0017 | 0.0017 | 0.0018 | 0.0020 | 0.0024 | 88% |
| Se–O | 1.698 | 1 | 0.0017 | 0.0017 | 0.0017 | 0.0018 | 0.0020 | 0.0024 | 88% |
| Se–O | 1.698 | 1 | 0.0017 | 0.0017 | 0.0017 | 0.0018 | 0.0020 | 0.0024 | 88% |
| Se–O | 1.702 | 1 | 0.0017 | 0.0017 | 0.0017 | 0.0018 | 0.0021 | 0.0025 | 90% |
| Se–O | 1.702 | 1 | 0.0017 | 0.0017 | 0.0017 | 0.0018 | 0.0021 | 0.0025 | 90% |
| Se–O | 1.703 | 1 | 0.0017 | 0.0017 | 0.0017 | 0.0019 | 0.0021 | 0.0025 | 90% |
| Se–O | 1.703 | 1 | 0.0017 | 0.0017 | 0.0017 | 0.0018 | 0.0021 | 0.0025 | 90% |
| Sr–O | 2.577 | 1 | 0.0045 | 0.0053 | 0.0076 | 0.0104 | 0.0148 | 0.0194 | 50% |
| Sr–O | 2.588 | 1 | 0.0046 | 0.0054 | 0.0079 | 0.0107 | 0.0154 | 0.0201 | 49% |
| Sr–O | 2.589 | 1 | 0.0046 | 0.0055 | 0.0080 | 0.0110 | 0.0157 | 0.0206 | 48% |
| Sr–O | 2.594 | 1 | 0.0046 | 0.0056 | 0.0082 | 0.0112 | 0.0161 | 0.0211 | 47% |
| Sr–O | 2.595 | 1 | 0.0047 | 0.0056 | 0.0082 | 0.0113 | 0.0161 | 0.0211 | 46% |
| Sr–O | 2.598 | 1 | 0.0046 | 0.0055 | 0.0080 | 0.0110 | 0.0157 | 0.0206 | 48% |
| Sr–O | 2.600 | 1 | 0.0047 | 0.0056 | 0.0081 | 0.0112 | 0.0160 | 0.0210 | 45% |
| Sr–O | 2.601 | 1 | 0.0047 | 0.0056 | 0.0082 | 0.0112 | 0.0160 | 0.0210 | 45% |
| Sr–O | 2.606 | 1 | 0.0049 | 0.0059 | 0.0087 | 0.0120 | 0.0172 | 0.0225 | 50% |
| Sr–O | 2.610 | 1 | 0.0050 | 0.0060 | 0.0088 | 0.0122 | 0.0175 | 0.0230 | 50% |
| Sr–O | 2.626 | 1 | 0.0051 | 0.0063 | 0.0094 | 0.0130 | 0.0188 | 0.0247 | 47% |
| Sr–O | 2.629 | 1 | 0.0052 | 0.0063 | 0.0095 | 0.0131 | 0.0189 | 0.0249 | 46% |
| Sr–O | 2.645 | 1 | 0.0052 | 0.0062 | 0.0091 | 0.0126 | 0.0181 | 0.0238 | 47% |
| Sr–O | 2.650 | 1 | 0.0052 | 0.0064 | 0.0096 | 0.0133 | 0.0191 | 0.0251 | 50% |
| Sr–O | 2.651 | 1 | 0.0052 | 0.0062 | 0.0091 | 0.0126 | 0.0181 | 0.0237 | 44% |
| Sr–O | 2.653 | 1 | 0.0053 | 0.0065 | 0.0098 | 0.0135 | 0.0195 | 0.0257 | 49% |
| Sr–O | 2.658 | 1 | 0.0053 | 0.0064 | 0.0095 | 0.0131 | 0.0189 | 0.0249 | 47% |
| Sr–O | 2.661 | 1 | 0.0053 | 0.0064 | 0.0095 | 0.0131 | 0.0189 | 0.0248 | 42% |
| Sr–O | 2.676 | 1 | 0.0055 | 0.0069 | 0.0104 | 0.0146 | 0.0210 | 0.0277 | 46% |
| Sr–O | 2.676 | 1 | 0.0055 | 0.0068 | 0.0102 | 0.0142 | 0.0205 | 0.0270 | 43% |
| Sr–O | 2.679 | 1 | 0.0059 | 0.0075 | 0.0114 | 0.0160 | 0.0232 | 0.0306 | 43% |
| Sr–O | 2.680 | 1 | 0.0059 | 0.0073 | 0.0112 | 0.0156 | 0.0226 | 0.0298 | 40% |
| Sr–O | 2.681 | 1 | 0.0060 | 0.0076 | 0.0118 | 0.0165 | 0.0240 | 0.0316 | 41% |
| Sr–O | 2.691 | 1 | 0.0061 | 0.0078 | 0.0120 | 0.0169 | 0.0245 | 0.0324 | 39% |
| Sr–O | 2.696 | 1 | 0.0060 | 0.0076 | 0.0117 | 0.0165 | 0.0239 | 0.0315 | 36% |
| Sr–O | 2.707 | 1 | 0.0063 | 0.0081 | 0.0127 | 0.0179 | 0.0260 | 0.0343 | 37% |
| Sr–O | 2.709 | 1 | 0.0064 | 0.0084 | 0.0132 | 0.0186 | 0.0271 | 0.0358 | 36% |
| Sr–O | 2.710 | 1 | 0.0063 | 0.0082 | 0.0128 | 0.0180 | 0.0262 | 0.0346 | 35% |
| Sr–O | 2.900 | 1 | 0.0102 | 0.0188 | 0.0338 | 0.0495 | 0.0735 | 0.0976 | −7% |
| Sr–O | 2.950 | 1 | 0.0100 | 0.0189 | 0.0341 | 0.0500 | 0.0742 | 0.0986 | −10% |
| Sr–O | 2.998 | 1 | 0.0126 | 0.0280 | 0.0521 | 0.0769 | 0.1146 | 0.1524 | −21% |
| Sr–O | 3.002 | 1 | 0.0126 | 0.0292 | 0.0546 | 0.0808 | 0.1204 | 0.1601 | −15% |
| Sr–O | 3.041 | 1 | 0.0148 | 0.0388 | 0.0738 | 0.1096 | 0.1636 | 0.2177 | −25% |
| Sr–O | 3.045 | 1 | 0.0119 | 0.0259 | 0.0480 | 0.0708 | 0.1054 | 0.1402 | −18% |
| Sr–O | 3.175 | 1 | 0.0150 | 0.0389 | 0.0740 | 0.1099 | 0.1640 | 0.2183 | −25% |
| Sr–O | 3.243 | 1 | 0.0142 | 0.0356 | 0.0673 | 0.0998 | 0.1489 | 0.1981 | −28% |
| Ba–O | 2.721 | 1 | 0.0044 | 0.0054 | 0.0079 | 0.0108 | 0.0155 | 0.0203 | 46% |
| Ba–O | 2.744 | 1 | 0.0046 | 0.0056 | 0.0082 | 0.0113 | 0.0162 | 0.0213 | 44% |
| Ba–O | 2.745 | 1 | 0.0047 | 0.0061 | 0.0092 | 0.0128 | 0.0185 | 0.0243 | 43% |
| Ba–O | 2.745 | 1 | 0.0048 | 0.0061 | 0.0093 | 0.0129 | 0.0186 | 0.0245 | 45% |
| Ba–O | 2.753 | 1 | 0.0048 | 0.0062 | 0.0095 | 0.0133 | 0.0192 | 0.0252 | 43% |
| Ba–O | 2.755 | 1 | 0.0048 | 0.0065 | 0.0100 | 0.0140 | 0.0203 | 0.0267 | 44% |
| Ba–O | 2.760 | 1 | 0.0047 | 0.0061 | 0.0093 | 0.0129 | 0.0186 | 0.0245 | 42% |
| Ba–O | 2.764 | 1 | 0.0049 | 0.0062 | 0.0095 | 0.0132 | 0.0190 | 0.0250 | 41% |
| Ba–O | 2.767 | 1 | 0.0048 | 0.0062 | 0.0095 | 0.0132 | 0.0190 | 0.0250 | 42% |
| Ba–O | 2.768 | 1 | 0.0052 | 0.0063 | 0.0094 | 0.0130 | 0.0187 | 0.0246 | 46% |
| Ba–O | 2.772 | 1 | 0.0053 | 0.0065 | 0.0097 | 0.0135 | 0.0196 | 0.0257 | 43% |
| Ba–O | 2.779 | 1 | 0.0051 | 0.0062 | 0.0093 | 0.0128 | 0.0185 | 0.0243 | 44% |
| Ba–O | 2.782 | 1 | 0.0050 | 0.0066 | 0.0101 | 0.0142 | 0.0205 | 0.0270 | 38% |
| Ba–O | 2.785 | 1 | 0.0053 | 0.0065 | 0.0098 | 0.0136 | 0.0196 | 0.0258 | 44% |
| Ba–O | 2.785 | 1 | 0.0053 | 0.0068 | 0.0104 | 0.0146 | 0.0211 | 0.0278 | 43% |
| Ba–O | 2.786 | 1 | 0.0052 | 0.0063 | 0.0094 | 0.0130 | 0.0187 | 0.0246 | 45% |
| Ba–O | 2.788 | 1 | 0.0053 | 0.0066 | 0.0100 | 0.0139 | 0.0201 | 0.0264 | 40% |
| Ba–O | 2.796 | 1 | 0.0055 | 0.0068 | 0.0103 | 0.0144 | 0.0208 | 0.0274 | 41% |
| Ba–O | 2.798 | 1 | 0.0054 | 0.0067 | 0.0102 | 0.0142 | 0.0205 | 0.0270 | 40% |
| Ba–O | 2.799 | 1 | 0.0052 | 0.0074 | 0.0118 | 0.0166 | 0.0242 | 0.0320 | 38% |
| Ba–O | 2.803 | 1 | 0.0048 | 0.0057 | 0.0084 | 0.0116 | 0.0166 | 0.0218 | 42% |
| Ba–O | 2.804 | 1 | 0.0048 | 0.0058 | 0.0084 | 0.0116 | 0.0167 | 0.0219 | 41% |
| Ba–O | 2.804 | 1 | 0.0050 | 0.0061 | 0.0092 | 0.0128 | 0.0185 | 0.0243 | 38% |
| Ba–O | 2.805 | 1 | 0.0053 | 0.0076 | 0.0122 | 0.0173 | 0.0253 | 0.0334 | 37% |
| Ba–O | 2.806 | 1 | 0.0050 | 0.0062 | 0.0093 | 0.0129 | 0.0187 | 0.0245 | 38% |
| Ba–O | 2.806 | 1 | 0.0050 | 0.0062 | 0.0093 | 0.0129 | 0.0187 | 0.0246 | 38% |
| Ba–O | 2.806 | 1 | 0.0054 | 0.0068 | 0.0104 | 0.0146 | 0.0211 | 0.0278 | 40% |
| Ba–O | 2.809 | 1 | 0.0049 | 0.0059 | 0.0086 | 0.0118 | 0.0170 | 0.0223 | 40% |
| Ba–O | 2.809 | 1 | 0.0050 | 0.0062 | 0.0093 | 0.0129 | 0.0187 | 0.0245 | 38% |
| Ba–O | 2.811 | 1 | 0.0050 | 0.0062 | 0.0093 | 0.0130 | 0.0187 | 0.0246 | 38% |
| Ba–O | 2.812 | 1 | 0.0050 | 0.0062 | 0.0094 | 0.0131 | 0.0190 | 0.0250 | 37% |
| Ba–O | 2.814 | 1 | 0.0049 | 0.0059 | 0.0087 | 0.0119 | 0.0172 | 0.0225 | 40% |
| Ba–O | 2.814 | 1 | 0.0050 | 0.0060 | 0.0088 | 0.0121 | 0.0174 | 0.0229 | 41% |
| Ba–O | 2.815 | 1 | 0.0049 | 0.0060 | 0.0088 | 0.0122 | 0.0175 | 0.0230 | 41% |
| Ba–O | 2.821 | 1 | 0.0049 | 0.0060 | 0.0089 | 0.0122 | 0.0176 | 0.0231 | 40% |
| Ba–O | 2.822 | 1 | 0.0056 | 0.0074 | 0.0116 | 0.0163 | 0.0237 | 0.0312 | 35% |
| Ba–O | 2.823 | 1 | 0.0057 | 0.0074 | 0.0116 | 0.0163 | 0.0237 | 0.0313 | 38% |
| Ba–O | 2.825 | 1 | 0.0051 | 0.0064 | 0.0097 | 0.0134 | 0.0194 | 0.0255 | 38% |
| Ba–O | 2.826 | 1 | 0.0050 | 0.0060 | 0.0090 | 0.0124 | 0.0179 | 0.0235 | 40% |
| Ba–O | 2.826 | 1 | 0.0051 | 0.0063 | 0.0095 | 0.0133 | 0.0192 | 0.0252 | 37% |
| Ba–O | 2.843 | 1 | 0.0052 | 0.0066 | 0.0100 | 0.0139 | 0.0201 | 0.0265 | 36% |
| Ba–O | 2.843 | 1 | 0.0053 | 0.0066 | 0.0100 | 0.0140 | 0.0203 | 0.0267 | 35% |
| Ba–O | 2.966 | 1 | 0.0066 | 0.0092 | 0.0149 | 0.0213 | 0.0312 | 0.0412 | 21% |
| Ba–O | 2.981 | 1 | 0.0067 | 0.0095 | 0.0156 | 0.0224 | 0.0328 | 0.0433 | 21% |
| Ba–O | 2.988 | 1 | 0.0068 | 0.0098 | 0.0162 | 0.0232 | 0.0341 | 0.0451 | 19% |
| Ba–O | 2.988 | 1 | 0.0068 | 0.0098 | 0.0162 | 0.0232 | 0.0341 | 0.0451 | 17% |
| Ba–O | 2.998 | 1 | 0.0068 | 0.0097 | 0.0159 | 0.0228 | 0.0334 | 0.0442 | 17% |
| Ba–O | 3.002 | 1 | 0.0068 | 0.0098 | 0.0162 | 0.0232 | 0.0341 | 0.0451 | 18% |
| Ba–O | 3.006 | 1 | 0.0069 | 0.0099 | 0.0164 | 0.0234 | 0.0344 | 0.0455 | 18% |
| Ba–O | 3.018 | 1 | 0.0070 | 0.0102 | 0.0170 | 0.0245 | 0.0360 | 0.0476 | 14% |
| Ba–O | 3.019 | 1 | 0.0070 | 0.0103 | 0.0172 | 0.0247 | 0.0363 | 0.0480 | 15% |
| Ba–O | 3.020 | 1 | 0.0070 | 0.0102 | 0.0170 | 0.0245 | 0.0359 | 0.0476 | 14% |
| Ba–O | 3.030 | 1 | 0.0070 | 0.0102 | 0.0169 | 0.0243 | 0.0357 | 0.0473 | 15% |
| Ba–O | 3.043 | 1 | 0.0072 | 0.0106 | 0.0177 | 0.0255 | 0.0375 | 0.0496 | 12% |
| Pb–O | 2.511 | 1 | 0.0045 | 0.0063 | 0.0098 | 0.0138 | 0.0200 | 0.0264 | 38% |
| Pb–O | 2.516 | 1 | 0.0046 | 0.0064 | 0.0100 | 0.0141 | 0.0205 | 0.0270 | 38% |
| Pb–O | 2.523 | 1 | 0.0046 | 0.0064 | 0.0102 | 0.0143 | 0.0208 | 0.0274 | 38% |
| Pb–O | 2.528 | 1 | 0.0046 | 0.0066 | 0.0105 | 0.0148 | 0.0216 | 0.0284 | 36% |
| Pb–O | 2.632 | 1 | 0.0063 | 0.0094 | 0.0155 | 0.0222 | 0.0326 | 0.0432 | 27% |
| Pb–O | 2.637 | 1 | 0.0063 | 0.0095 | 0.0157 | 0.0225 | 0.0331 | 0.0437 | 24% |
| Pb–O | 2.671 | 1 | 0.0067 | 0.0107 | 0.0182 | 0.0262 | 0.0386 | 0.0511 | 20% |
| Pb–O | 2.675 | 1 | 0.0070 | 0.0113 | 0.0194 | 0.0280 | 0.0413 | 0.0548 | 16% |
| Pb–O | 2.713 | 1 | 0.0068 | 0.0116 | 0.0201 | 0.0292 | 0.0430 | 0.0570 | 9% |
| Pb–O | 2.724 | 1 | 0.0068 | 0.0116 | 0.0201 | 0.0291 | 0.0429 | 0.0569 | 9% |
| Pb–O | 2.763 | 1 | 0.0061 | 0.0093 | 0.0154 | 0.0221 | 0.0325 | 0.0430 | 19% |
| Pb–O | 2.773 | 1 | 0.0062 | 0.0095 | 0.0159 | 0.0228 | 0.0334 | 0.0442 | 21% |
| Pb–O | 2.783 | 1 | 0.0063 | 0.0096 | 0.0160 | 0.0229 | 0.0337 | 0.0446 | 21% |
| Pb–O | 2.787 | 1 | 0.0062 | 0.0095 | 0.0159 | 0.0229 | 0.0336 | 0.0445 | 18% |
| Pb–O | 3.132 | 1 | 0.0119 | 0.0285 | 0.0534 | 0.0791 | 0.1179 | 0.1569 | −25% |
| Pb–O | 3.136 | 1 | 0.0114 | 0.0274 | 0.0515 | 0.0761 | 0.1135 | 0.1509 | −19% |
| Pb–O | 3.226 | 1 | 0.0101 | 0.0212 | 0.0389 | 0.0573 | 0.0853 | 0.1134 | −17% |
| Pb–O | 3.258 | 1 | 0.0101 | 0.0220 | 0.0406 | 0.0598 | 0.0890 | 0.1183 | −17% |

Where a shell is narrow, a measurement sees its thermal σ² and the static variance of its lengths added together. By kind, and split at any gap of over 0.2 Å, these are:

| Pair | Contacts in the primitive cell | Mean length (Å) | Static variance (Å²) | Thermal σ² at 20 K (Å²) | At 300 K | Range of lengths (Å) | Range of σ² at 300 K |
| --- | --- | --- | --- | --- | --- | --- | --- |
| Se–O | 36 | 1.692 | 0.0000 | 0.0016 | 0.0018 | 1.680 to 1.703 | 0.0017 to 0.0019 |
| Sr–O | 36 | 2.733 | 0.0315 | 0.0069 | 0.0286 | 2.577 to 3.243 | 0.0104 to 0.1099 |
| Ba–O | 54 | 2.841 | 0.0084 | 0.0055 | 0.0156 | 2.721 to 3.043 | 0.0108 to 0.0255 |
| Pb–O from 2.51 Å | 14 | 2.660 | 0.0102 | 0.0059 | 0.0218 | 2.511 to 2.787 | 0.0138 to 0.0292 |
| Pb–O from 3.13 Å | 4 | 3.188 | 0.0030 | 0.0109 | 0.0681 | 3.132 to 3.258 | 0.0573 to 0.0791 |

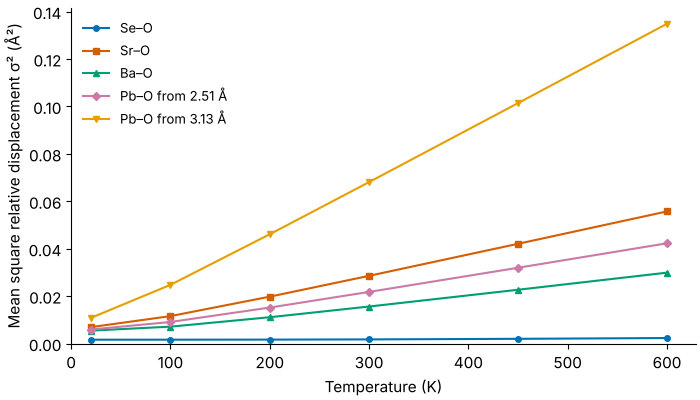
The mean σ² of each kind of near contact in ordering F1-1. A stiff bond has a small value that rises slowly.

#### Pair distribution

Every pair within 13.5 Å adds a Gaussian of variance σ² at its distance. With ρᵢⱼ(r) the pairs of two elements per Å and per atom, each counted from both of its atoms, ρ the atoms per Å³ and w an element's weight, G(r) = Σ wᵢ·wⱼ·ρᵢⱼ(r)/(⟨w⟩²·r) − 4πr·ρ. Here ρ = 1/16.064. For X-rays w is taken as the atomic number, and for neutrons it is the natural element's scattering length in pymatgen's table. At 300 K, in 1/Å²:

| r (Å) | X-rays | neutrons |
| --- | --- | --- |
| 1.20 | −0.94 | −0.94 |
| 1.30 | −1.02 | −1.02 |
| 1.40 | −1.10 | −1.10 |
| 1.50 | −1.17 | −1.17 |
| 1.60 | −0.90 | −0.50 |
| 1.70 | 2.19 | 6.12 |
| 1.80 | −1.27 | −1.12 |
| 1.90 | −1.49 | −1.49 |
| 2.00 | −1.56 | −1.56 |
| 2.10 | −1.64 | −1.64 |
| 2.20 | −1.71 | −1.71 |
| 2.30 | −1.72 | −1.70 |
| 2.40 | −1.54 | −1.44 |
| 2.50 | −0.98 | −0.27 |
| 2.60 | −0.07 | 2.05 |
| 2.70 | 0.45 | 1.84 |
| 2.80 | 0.38 | 0.88 |
| 2.90 | −0.38 | 0.25 |
| 3.00 | −1.21 | −0.41 |
| 3.10 | −1.67 | −0.79 |
| 3.20 | −1.63 | −0.66 |
| 3.30 | −0.76 | 0.07 |
| 3.40 | 0.90 | 0.94 |
| 3.50 | 2.98 | 1.31 |
| 3.60 | 4.31 | 1.15 |
| 3.70 | 3.96 | 0.64 |
| 3.80 | 2.28 | −0.27 |
| 3.90 | −0.17 | −1.18 |
| 4.00 | −1.89 | −1.34 |
| 4.10 | −2.03 | −0.67 |
| 4.20 | −1.23 | 0.09 |
| 4.30 | 0.41 | 0.55 |
| 4.40 | 2.56 | 0.97 |
| 4.50 | 3.41 | 1.14 |
| 4.60 | 2.78 | 0.99 |
| 4.70 | 1.52 | 0.60 |
| 4.80 | −0.11 | −0.01 |
| 4.90 | −1.33 | −0.44 |
| 5.00 | −1.96 | −0.57 |
| 5.10 | −2.30 | −0.60 |
| 5.20 | −2.44 | −0.72 |
| 5.30 | −2.13 | −0.71 |
| 5.40 | −1.03 | −0.18 |
| 5.50 | 0.32 | 0.55 |
| 5.60 | 0.59 | 0.66 |
| 5.70 | −0.15 | 0.24 |
| 5.80 | −0.74 | −0.08 |
| 5.90 | −1.13 | −0.34 |
| 6.00 | −1.39 | −0.66 |
| 6.10 | −1.25 | −0.83 |
| 6.20 | −0.98 | −0.80 |
| 6.30 | −0.86 | −0.69 |
| 6.40 | −0.40 | −0.46 |
| 6.50 | 0.90 | 0.13 |
| 6.60 | 2.58 | 0.92 |
| 6.70 | 3.02 | 1.19 |
| 6.80 | 1.62 | 0.69 |
| 6.90 | −0.05 | 0.15 |
| 7.00 | −0.54 | 0.16 |
| 7.10 | 0.09 | 0.57 |
| 7.20 | 0.72 | 0.81 |
| 7.30 | 0.58 | 0.64 |
| 7.40 | 0.34 | 0.25 |
| 7.50 | 0.42 | −0.12 |
| 7.60 | 0.54 | −0.30 |
| 7.70 | 0.97 | −0.25 |
| 7.80 | 1.15 | −0.38 |
| 7.90 | 0.27 | −0.80 |
| 8.00 | −1.01 | −0.99 |

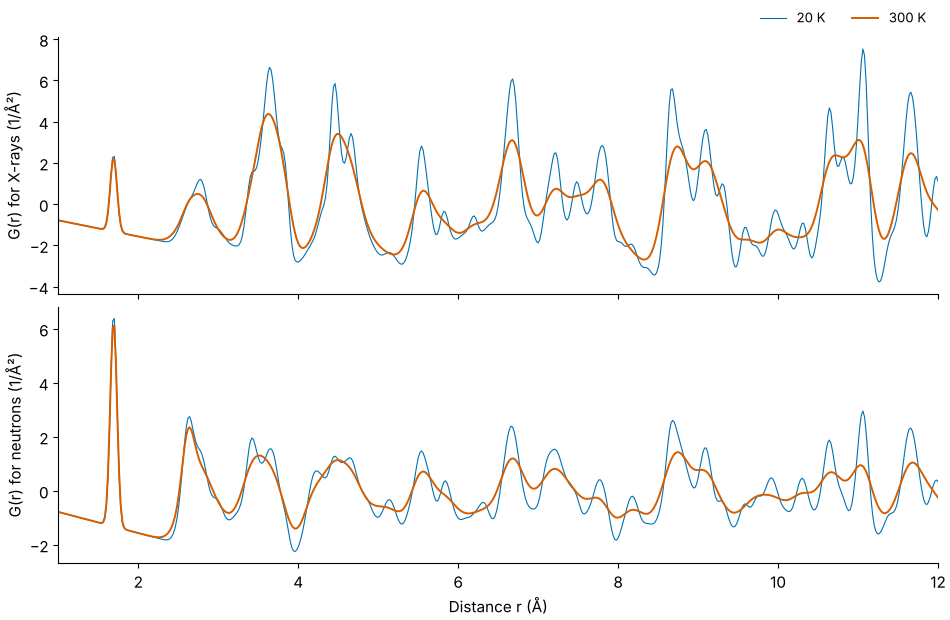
The reduced pair distribution function of ordering F1-1 at 20 and 300 K, weighted for X-rays and for neutrons. The peaks' widths come from harmonic vibration alone, with no instrument's blur.

#### Kinetic energies and isotopes

An atom's kinetic energy K is half of its share of every mode's energy, and its mean force constant is its mass times its mean square angular frequency. K exceeds the classical 3kT/2 by an amount that, when hot, goes as the force constant over the mass, so among one element's sites the stiffest draws the heavy isotopes most. Modes too soft to count elsewhere are given their classical energy here. For a nominal isotope one unit heavier than the element's mean mass m, whether or not it has one, ln β = (K/kT − 3/2)/(m + 1), to first order in the mass. For the first site below at 300 K that is (53.826/25.852 − 1.5)/(16.00 + 1) = 34.24×10⁻³. Between two phases at equilibrium the difference of their 1000 ln β is the vibrational part of the fractionation, per thousand. In the heaviest elements the nucleus's size matters more.

| Element | Atoms | Nearest neighbour (Å) | K at 20 K (meV) | K at 300 K | K at 600 K | Force constant (N/m) | 1000 ln β at 300 K | At 600 K |
| --- | --- | --- | --- | --- | --- | --- | --- | --- |
| O | 1 | 1.695 | 38.643 | 53.826 | 85.946 | 222 | 34.24 | 9.55 |
| O | 1 | 1.696 | 39.353 | 54.142 | 86.111 | 227 | 34.96 | 9.73 |
| O | 1 | 1.680 | 36.789 | 53.719 | 85.995 | 225 | 34.00 | 9.60 |
| O | 1 | 1.682 | 36.616 | 53.470 | 85.836 | 221 | 33.43 | 9.42 |
| O | 1 | 1.689 | 38.083 | 53.637 | 85.859 | 220 | 33.81 | 9.45 |
| O | 1 | 1.691 | 38.870 | 54.031 | 86.077 | 226 | 34.71 | 9.69 |
| O | 1 | 1.688 | 39.768 | 54.487 | 86.341 | 233 | 35.75 | 10.00 |
| O | 1 | 1.692 | 38.726 | 53.937 | 86.019 | 224 | 34.49 | 9.63 |
| O | 1 | 1.694 | 39.166 | 54.112 | 86.109 | 227 | 34.89 | 9.73 |
| O | 1 | 1.698 | 36.715 | 52.919 | 85.443 | 209 | 32.18 | 8.97 |
| O | 1 | 1.702 | 38.849 | 53.721 | 85.848 | 219 | 34.00 | 9.43 |
| O | 1 | 1.695 | 36.755 | 53.024 | 85.517 | 211 | 32.42 | 9.06 |
| O | 1 | 1.690 | 39.725 | 54.435 | 86.303 | 232 | 35.63 | 9.95 |
| O | 1 | 1.692 | 39.261 | 54.189 | 86.160 | 228 | 35.07 | 9.79 |
| O | 1 | 1.684 | 35.323 | 52.900 | 85.508 | 212 | 32.13 | 9.05 |
| O | 1 | 1.684 | 35.610 | 52.961 | 85.538 | 212 | 32.27 | 9.08 |
| O | 1 | 1.693 | 38.721 | 53.931 | 86.015 | 224 | 34.48 | 9.62 |
| O | 1 | 1.694 | 39.139 | 54.102 | 86.100 | 226 | 34.87 | 9.72 |
| O | 1 | 1.703 | 38.705 | 53.628 | 85.790 | 218 | 33.79 | 9.37 |
| O | 1 | 1.703 | 38.662 | 53.625 | 85.790 | 218 | 33.79 | 9.37 |
| O | 1 | 1.690 | 38.252 | 53.679 | 85.873 | 221 | 33.91 | 9.46 |
| O | 1 | 1.695 | 36.771 | 53.016 | 85.510 | 211 | 32.40 | 9.05 |
| O | 1 | 1.690 | 39.636 | 54.420 | 86.298 | 232 | 35.59 | 9.95 |
| O | 1 | 1.698 | 36.738 | 52.919 | 85.442 | 209 | 32.18 | 8.97 |
| O | 1 | 1.702 | 38.843 | 53.694 | 85.829 | 219 | 33.94 | 9.41 |
| O | 1 | 1.691 | 38.244 | 53.664 | 85.863 | 220 | 33.87 | 9.45 |
| O | 1 | 1.683 | 36.788 | 53.478 | 85.834 | 220 | 33.45 | 9.42 |
| O | 1 | 1.681 | 36.857 | 53.711 | 85.987 | 225 | 33.98 | 9.59 |
| O | 1 | 1.694 | 39.141 | 54.102 | 86.102 | 227 | 34.87 | 9.72 |
| O | 1 | 1.690 | 37.945 | 53.546 | 85.803 | 219 | 33.61 | 9.38 |
| O | 1 | 1.695 | 38.636 | 53.811 | 85.935 | 222 | 34.21 | 9.53 |
| O | 1 | 1.688 | 39.588 | 54.435 | 86.316 | 233 | 35.63 | 9.97 |
| O | 1 | 1.695 | 39.390 | 54.179 | 86.138 | 227 | 35.05 | 9.76 |
| O | 1 | 1.696 | 36.822 | 53.024 | 85.511 | 211 | 32.42 | 9.05 |
| O | 1 | 1.692 | 38.632 | 53.910 | 86.005 | 224 | 34.43 | 9.61 |
| O | 1 | 1.696 | 36.833 | 53.029 | 85.514 | 211 | 32.43 | 9.05 |
| Se | 1 | 1.688 | 24.623 | 47.159 | 82.224 | 610 | 4.05 | 1.13 |
| Se | 1 | 1.680 | 24.738 | 47.374 | 82.366 | 630 | 4.16 | 1.16 |
| Se | 1 | 1.684 | 24.469 | 47.242 | 82.283 | 619 | 4.09 | 1.14 |
| Se | 1 | 1.692 | 24.715 | 47.166 | 82.224 | 610 | 4.06 | 1.13 |
| Se | 1 | 1.690 | 24.377 | 47.046 | 82.156 | 601 | 4.00 | 1.11 |
| Se | 1 | 1.684 | 24.458 | 47.239 | 82.281 | 619 | 4.09 | 1.14 |
| Se | 1 | 1.681 | 24.746 | 47.372 | 82.364 | 630 | 4.16 | 1.16 |
| Se | 1 | 1.690 | 24.389 | 47.046 | 82.156 | 601 | 4.00 | 1.11 |
| Se | 1 | 1.692 | 24.701 | 47.159 | 82.220 | 610 | 4.05 | 1.13 |
| Se | 1 | 1.683 | 24.622 | 47.297 | 82.316 | 623 | 4.12 | 1.15 |
| Se | 1 | 1.682 | 24.619 | 47.298 | 82.317 | 624 | 4.12 | 1.15 |
| Se | 1 | 1.688 | 24.583 | 47.147 | 82.217 | 609 | 4.05 | 1.13 |
| Sr | 1 | 2.589 | 11.469 | 40.078 | 78.214 | 92 | 0.57 | 0.14 |
| Sr | 1 | 2.577 | 11.423 | 40.063 | 78.206 | 91 | 0.56 | 0.14 |
| Sr | 1 | 2.588 | 11.290 | 40.039 | 78.194 | 89 | 0.55 | 0.14 |
| Sr | 1 | 2.595 | 11.397 | 40.062 | 78.206 | 91 | 0.56 | 0.14 |
| Ba | 1 | 2.721 | 9.678 | 39.695 | 78.019 | 101 | 0.26 | 0.06 |
| Ba | 1 | 2.744 | 9.637 | 39.689 | 78.016 | 101 | 0.25 | 0.06 |
| Ba | 1 | 2.760 | 9.655 | 39.693 | 78.018 | 101 | 0.26 | 0.06 |
| Ba | 1 | 2.745 | 9.707 | 39.700 | 78.022 | 102 | 0.26 | 0.07 |
| Ba | 1 | 2.753 | 9.548 | 39.672 | 78.007 | 99 | 0.25 | 0.06 |
| Ba | 1 | 2.745 | 9.537 | 39.669 | 78.006 | 98 | 0.25 | 0.06 |
| Pb | 1 | 2.516 | 6.389 | 39.219 | 77.780 | 74 | 0.08 | 0.02 |
| Pb | 1 | 2.511 | 6.379 | 39.219 | 77.780 | 74 | 0.08 | 0.02 |

### Ordering F1-24

The phonons are the learned potential's, from a supercell of 2700 atoms and a mesh of 8×6×6 wave vectors. Distances are those of its static structure, with no thermal expansion.

#### Near contacts

Each row is a set of contacts that symmetry makes equal, in the first shell of its two elements. Two elements are listed if their shortest distance is within 1.25 times the larger of their nearest-neighbour distances. A shell ends at the widest gap in their distances that begins within 1.35 times the shortest. σ² is in Å². The last column is the share of the two atoms' separate motion at 300 K that their moving together removes.

| Pair | Length (Å) | In the primitive cell | σ² at 20 K | σ² at 100 K | σ² at 200 K | σ² at 300 K | σ² at 450 K | σ² at 600 K | Correlation |
| --- | --- | --- | --- | --- | --- | --- | --- | --- | --- |
| Se–O | 1.680 | 1 | 0.0016 | 0.0016 | 0.0016 | 0.0017 | 0.0019 | 0.0022 | 89% |
| Se–O | 1.681 | 1 | 0.0016 | 0.0016 | 0.0016 | 0.0017 | 0.0019 | 0.0022 | 89% |
| Se–O | 1.683 | 1 | 0.0016 | 0.0016 | 0.0016 | 0.0017 | 0.0019 | 0.0023 | 89% |
| Se–O | 1.684 | 1 | 0.0016 | 0.0016 | 0.0017 | 0.0017 | 0.0020 | 0.0023 | 91% |
| Se–O | 1.685 | 1 | 0.0016 | 0.0016 | 0.0016 | 0.0017 | 0.0019 | 0.0022 | 89% |
| Se–O | 1.685 | 1 | 0.0016 | 0.0016 | 0.0016 | 0.0017 | 0.0020 | 0.0023 | 89% |
| Se–O | 1.686 | 1 | 0.0016 | 0.0016 | 0.0017 | 0.0017 | 0.0020 | 0.0023 | 92% |
| Se–O | 1.688 | 1 | 0.0016 | 0.0016 | 0.0016 | 0.0017 | 0.0020 | 0.0023 | 92% |
| Se–O | 1.688 | 1 | 0.0016 | 0.0016 | 0.0017 | 0.0018 | 0.0020 | 0.0023 | 89% |
| Se–O | 1.691 | 1 | 0.0016 | 0.0016 | 0.0017 | 0.0017 | 0.0020 | 0.0023 | 90% |
| Se–O | 1.691 | 1 | 0.0016 | 0.0016 | 0.0017 | 0.0017 | 0.0020 | 0.0023 | 90% |
| Se–O | 1.691 | 1 | 0.0016 | 0.0016 | 0.0017 | 0.0017 | 0.0020 | 0.0023 | 91% |
| Se–O | 1.691 | 1 | 0.0016 | 0.0017 | 0.0017 | 0.0018 | 0.0021 | 0.0025 | 92% |
| Se–O | 1.691 | 1 | 0.0016 | 0.0016 | 0.0017 | 0.0017 | 0.0020 | 0.0023 | 92% |
| Se–O | 1.691 | 1 | 0.0016 | 0.0017 | 0.0017 | 0.0018 | 0.0020 | 0.0024 | 90% |
| Se–O | 1.691 | 1 | 0.0016 | 0.0016 | 0.0017 | 0.0017 | 0.0020 | 0.0023 | 90% |
| Se–O | 1.691 | 1 | 0.0016 | 0.0016 | 0.0017 | 0.0018 | 0.0020 | 0.0024 | 90% |
| Se–O | 1.692 | 1 | 0.0016 | 0.0016 | 0.0017 | 0.0017 | 0.0020 | 0.0023 | 92% |
| Se–O | 1.692 | 1 | 0.0016 | 0.0016 | 0.0017 | 0.0017 | 0.0020 | 0.0023 | 90% |
| Se–O | 1.692 | 1 | 0.0016 | 0.0016 | 0.0017 | 0.0017 | 0.0020 | 0.0023 | 90% |
| Se–O | 1.692 | 1 | 0.0017 | 0.0017 | 0.0017 | 0.0018 | 0.0020 | 0.0024 | 89% |
| Se–O | 1.692 | 1 | 0.0016 | 0.0016 | 0.0017 | 0.0017 | 0.0020 | 0.0023 | 91% |
| Se–O | 1.693 | 1 | 0.0016 | 0.0016 | 0.0017 | 0.0017 | 0.0020 | 0.0023 | 90% |
| Se–O | 1.693 | 1 | 0.0016 | 0.0016 | 0.0017 | 0.0017 | 0.0020 | 0.0023 | 91% |
| Se–O | 1.693 | 1 | 0.0016 | 0.0016 | 0.0017 | 0.0017 | 0.0020 | 0.0023 | 91% |
| Se–O | 1.694 | 1 | 0.0017 | 0.0017 | 0.0017 | 0.0018 | 0.0021 | 0.0024 | 89% |
| Se–O | 1.694 | 1 | 0.0016 | 0.0017 | 0.0017 | 0.0018 | 0.0020 | 0.0023 | 89% |
| Se–O | 1.696 | 1 | 0.0017 | 0.0017 | 0.0017 | 0.0018 | 0.0020 | 0.0023 | 91% |
| Se–O | 1.697 | 1 | 0.0017 | 0.0017 | 0.0017 | 0.0018 | 0.0020 | 0.0024 | 88% |
| Se–O | 1.698 | 1 | 0.0017 | 0.0017 | 0.0018 | 0.0019 | 0.0022 | 0.0025 | 90% |
| Se–O | 1.698 | 1 | 0.0017 | 0.0017 | 0.0017 | 0.0018 | 0.0020 | 0.0024 | 89% |
| Se–O | 1.699 | 1 | 0.0017 | 0.0017 | 0.0017 | 0.0018 | 0.0021 | 0.0025 | 88% |
| Se–O | 1.700 | 1 | 0.0017 | 0.0017 | 0.0017 | 0.0018 | 0.0021 | 0.0025 | 92% |
| Se–O | 1.701 | 1 | 0.0017 | 0.0017 | 0.0018 | 0.0019 | 0.0021 | 0.0025 | 91% |
| Se–O | 1.707 | 1 | 0.0017 | 0.0017 | 0.0018 | 0.0019 | 0.0022 | 0.0026 | 91% |
| Se–O | 1.713 | 1 | 0.0017 | 0.0018 | 0.0018 | 0.0019 | 0.0022 | 0.0026 | 91% |
| Sr–O | 2.573 | 1 | 0.0045 | 0.0053 | 0.0076 | 0.0104 | 0.0148 | 0.0194 | 51% |
| Sr–O | 2.581 | 1 | 0.0046 | 0.0054 | 0.0079 | 0.0108 | 0.0155 | 0.0203 | 50% |
| Sr–O | 2.583 | 1 | 0.0045 | 0.0054 | 0.0079 | 0.0108 | 0.0155 | 0.0203 | 46% |
| Sr–O | 2.583 | 1 | 0.0045 | 0.0053 | 0.0077 | 0.0105 | 0.0151 | 0.0197 | 48% |
| Sr–O | 2.585 | 1 | 0.0046 | 0.0055 | 0.0080 | 0.0109 | 0.0157 | 0.0205 | 49% |
| Sr–O | 2.586 | 1 | 0.0046 | 0.0055 | 0.0079 | 0.0108 | 0.0154 | 0.0202 | 48% |
| Sr–O | 2.606 | 1 | 0.0047 | 0.0056 | 0.0082 | 0.0112 | 0.0161 | 0.0211 | 44% |
| Sr–O | 2.606 | 1 | 0.0047 | 0.0056 | 0.0082 | 0.0113 | 0.0161 | 0.0211 | 45% |
| Sr–O | 2.627 | 1 | 0.0051 | 0.0063 | 0.0094 | 0.0130 | 0.0188 | 0.0247 | 45% |
| Sr–O | 2.640 | 1 | 0.0052 | 0.0064 | 0.0096 | 0.0133 | 0.0193 | 0.0253 | 44% |
| Sr–O | 2.644 | 1 | 0.0052 | 0.0062 | 0.0091 | 0.0126 | 0.0181 | 0.0238 | 50% |
| Sr–O | 2.655 | 1 | 0.0054 | 0.0067 | 0.0102 | 0.0143 | 0.0206 | 0.0272 | 41% |
| Sr–O | 2.657 | 1 | 0.0052 | 0.0062 | 0.0092 | 0.0127 | 0.0183 | 0.0241 | 47% |
| Sr–O | 2.660 | 1 | 0.0057 | 0.0070 | 0.0105 | 0.0147 | 0.0212 | 0.0279 | 46% |
| Sr–O | 2.662 | 1 | 0.0053 | 0.0065 | 0.0096 | 0.0134 | 0.0193 | 0.0253 | 43% |
| Sr–O | 2.667 | 1 | 0.0059 | 0.0074 | 0.0113 | 0.0158 | 0.0229 | 0.0301 | 44% |
| Sr–O | 2.671 | 1 | 0.0060 | 0.0074 | 0.0114 | 0.0159 | 0.0231 | 0.0304 | 39% |
| Sr–O | 2.676 | 1 | 0.0056 | 0.0071 | 0.0108 | 0.0152 | 0.0220 | 0.0289 | 41% |
| Sr–O | 2.680 | 1 | 0.0060 | 0.0075 | 0.0114 | 0.0160 | 0.0232 | 0.0306 | 39% |
| Sr–O | 2.680 | 1 | 0.0054 | 0.0070 | 0.0108 | 0.0151 | 0.0219 | 0.0288 | 37% |
| Sr–O | 2.684 | 1 | 0.0055 | 0.0068 | 0.0102 | 0.0141 | 0.0204 | 0.0268 | 37% |
| Sr–O | 2.686 | 1 | 0.0059 | 0.0072 | 0.0110 | 0.0154 | 0.0223 | 0.0293 | 37% |
| Sr–O | 2.689 | 1 | 0.0061 | 0.0077 | 0.0120 | 0.0168 | 0.0245 | 0.0322 | 37% |
| Sr–O | 2.690 | 1 | 0.0061 | 0.0077 | 0.0119 | 0.0168 | 0.0244 | 0.0321 | 40% |
| Sr–O | 2.693 | 1 | 0.0055 | 0.0069 | 0.0105 | 0.0147 | 0.0213 | 0.0280 | 42% |
| Sr–O | 2.717 | 1 | 0.0058 | 0.0073 | 0.0113 | 0.0158 | 0.0229 | 0.0301 | 33% |
| Sr–O | 2.720 | 1 | 0.0057 | 0.0071 | 0.0108 | 0.0151 | 0.0219 | 0.0289 | 34% |
| Sr–O | 2.744 | 1 | 0.0068 | 0.0091 | 0.0147 | 0.0208 | 0.0305 | 0.0402 | 29% |
| Sr–O | 2.873 | 1 | 0.0091 | 0.0157 | 0.0276 | 0.0403 | 0.0596 | 0.0791 | 1% |
| Sr–O | 2.898 | 1 | 0.0090 | 0.0151 | 0.0265 | 0.0386 | 0.0570 | 0.0757 | 3% |
| Sr–O | 2.937 | 1 | 0.0103 | 0.0197 | 0.0356 | 0.0522 | 0.0775 | 0.1029 | −4% |
| Sr–O | 2.944 | 1 | 0.0108 | 0.0220 | 0.0402 | 0.0592 | 0.0880 | 0.1169 | −12% |
| Sr–O | 3.148 | 1 | 0.0128 | 0.0289 | 0.0540 | 0.0798 | 0.1189 | 0.1582 | −27% |
| Sr–O | 3.152 | 1 | 0.0115 | 0.0239 | 0.0441 | 0.0649 | 0.0966 | 0.1284 | −21% |
| Sr–O | 3.187 | 1 | 0.0115 | 0.0234 | 0.0430 | 0.0634 | 0.0943 | 0.1253 | −27% |
| Sr–O | 3.288 | 1 | 0.0120 | 0.0256 | 0.0475 | 0.0700 | 0.1042 | 0.1386 | −20% |
| Ba–O | 2.713 | 1 | 0.0042 | 0.0050 | 0.0071 | 0.0096 | 0.0137 | 0.0180 | 49% |
| Ba–O | 2.715 | 1 | 0.0042 | 0.0049 | 0.0070 | 0.0095 | 0.0135 | 0.0177 | 47% |
| Ba–O | 2.719 | 1 | 0.0043 | 0.0052 | 0.0075 | 0.0103 | 0.0147 | 0.0193 | 48% |
| Ba–O | 2.723 | 1 | 0.0043 | 0.0051 | 0.0073 | 0.0099 | 0.0142 | 0.0185 | 48% |
| Ba–O | 2.734 | 1 | 0.0046 | 0.0056 | 0.0084 | 0.0116 | 0.0166 | 0.0218 | 45% |
| Ba–O | 2.741 | 1 | 0.0045 | 0.0055 | 0.0082 | 0.0113 | 0.0162 | 0.0212 | 46% |
| Ba–O | 2.754 | 1 | 0.0048 | 0.0058 | 0.0085 | 0.0117 | 0.0169 | 0.0222 | 49% |
| Ba–O | 2.759 | 1 | 0.0046 | 0.0053 | 0.0076 | 0.0104 | 0.0148 | 0.0194 | 46% |
| Ba–O | 2.761 | 1 | 0.0051 | 0.0061 | 0.0090 | 0.0124 | 0.0179 | 0.0235 | 46% |
| Ba–O | 2.762 | 1 | 0.0050 | 0.0059 | 0.0087 | 0.0119 | 0.0172 | 0.0225 | 46% |
| Ba–O | 2.764 | 1 | 0.0046 | 0.0055 | 0.0082 | 0.0113 | 0.0162 | 0.0213 | 43% |
| Ba–O | 2.766 | 1 | 0.0048 | 0.0060 | 0.0090 | 0.0125 | 0.0180 | 0.0236 | 44% |
| Ba–O | 2.770 | 1 | 0.0049 | 0.0062 | 0.0095 | 0.0132 | 0.0191 | 0.0251 | 42% |
| Ba–O | 2.770 | 1 | 0.0047 | 0.0054 | 0.0078 | 0.0107 | 0.0154 | 0.0201 | 46% |
| Ba–O | 2.773 | 1 | 0.0053 | 0.0063 | 0.0094 | 0.0131 | 0.0189 | 0.0248 | 47% |
| Ba–O | 2.774 | 1 | 0.0048 | 0.0057 | 0.0085 | 0.0117 | 0.0169 | 0.0221 | 43% |
| Ba–O | 2.777 | 1 | 0.0049 | 0.0059 | 0.0086 | 0.0119 | 0.0171 | 0.0225 | 43% |
| Ba–O | 2.780 | 1 | 0.0052 | 0.0063 | 0.0094 | 0.0130 | 0.0188 | 0.0247 | 45% |
| Ba–O | 2.781 | 1 | 0.0051 | 0.0063 | 0.0095 | 0.0133 | 0.0192 | 0.0253 | 41% |
| Ba–O | 2.785 | 1 | 0.0049 | 0.0059 | 0.0087 | 0.0120 | 0.0173 | 0.0227 | 44% |
| Ba–O | 2.786 | 1 | 0.0048 | 0.0056 | 0.0082 | 0.0113 | 0.0162 | 0.0212 | 44% |
| Ba–O | 2.786 | 1 | 0.0051 | 0.0062 | 0.0092 | 0.0127 | 0.0183 | 0.0240 | 48% |
| Ba–O | 2.786 | 1 | 0.0048 | 0.0059 | 0.0087 | 0.0121 | 0.0174 | 0.0229 | 42% |
| Ba–O | 2.788 | 1 | 0.0048 | 0.0057 | 0.0082 | 0.0113 | 0.0162 | 0.0213 | 41% |
| Ba–O | 2.794 | 1 | 0.0051 | 0.0067 | 0.0104 | 0.0145 | 0.0211 | 0.0277 | 37% |
| Ba–O | 2.795 | 1 | 0.0050 | 0.0067 | 0.0104 | 0.0146 | 0.0212 | 0.0279 | 38% |
| Ba–O | 2.796 | 1 | 0.0053 | 0.0065 | 0.0097 | 0.0135 | 0.0195 | 0.0256 | 43% |
| Ba–O | 2.802 | 1 | 0.0048 | 0.0058 | 0.0084 | 0.0116 | 0.0167 | 0.0219 | 42% |
| Ba–O | 2.805 | 1 | 0.0050 | 0.0062 | 0.0093 | 0.0129 | 0.0186 | 0.0245 | 40% |
| Ba–O | 2.807 | 1 | 0.0053 | 0.0066 | 0.0099 | 0.0137 | 0.0198 | 0.0261 | 41% |
| Ba–O | 2.807 | 1 | 0.0051 | 0.0065 | 0.0100 | 0.0140 | 0.0203 | 0.0267 | 38% |
| Ba–O | 2.808 | 1 | 0.0054 | 0.0067 | 0.0101 | 0.0141 | 0.0204 | 0.0268 | 40% |
| Ba–O | 2.809 | 1 | 0.0049 | 0.0059 | 0.0086 | 0.0119 | 0.0171 | 0.0225 | 41% |
| Ba–O | 2.809 | 1 | 0.0049 | 0.0058 | 0.0086 | 0.0118 | 0.0170 | 0.0223 | 40% |
| Ba–O | 2.813 | 1 | 0.0053 | 0.0066 | 0.0099 | 0.0138 | 0.0199 | 0.0262 | 42% |
| Ba–O | 2.813 | 1 | 0.0049 | 0.0059 | 0.0087 | 0.0120 | 0.0172 | 0.0226 | 40% |
| Ba–O | 2.814 | 1 | 0.0053 | 0.0066 | 0.0100 | 0.0140 | 0.0202 | 0.0266 | 39% |
| Ba–O | 2.817 | 1 | 0.0055 | 0.0070 | 0.0108 | 0.0152 | 0.0220 | 0.0290 | 38% |
| Ba–O | 2.826 | 1 | 0.0055 | 0.0069 | 0.0106 | 0.0148 | 0.0214 | 0.0282 | 40% |
| Ba–O | 2.828 | 1 | 0.0054 | 0.0074 | 0.0117 | 0.0165 | 0.0240 | 0.0317 | 33% |
| Ba–O | 2.836 | 1 | 0.0051 | 0.0063 | 0.0094 | 0.0131 | 0.0188 | 0.0248 | 39% |
| Ba–O | 2.840 | 1 | 0.0053 | 0.0066 | 0.0101 | 0.0141 | 0.0203 | 0.0268 | 34% |
| Ba–O | 2.955 | 1 | 0.0066 | 0.0093 | 0.0152 | 0.0217 | 0.0317 | 0.0419 | 24% |
| Ba–O | 2.976 | 1 | 0.0068 | 0.0097 | 0.0159 | 0.0227 | 0.0333 | 0.0441 | 19% |
| Ba–O | 2.987 | 1 | 0.0075 | 0.0118 | 0.0201 | 0.0291 | 0.0428 | 0.0568 | 14% |
| Ba–O | 2.991 | 1 | 0.0069 | 0.0100 | 0.0165 | 0.0237 | 0.0347 | 0.0460 | 16% |
| Ba–O | 2.993 | 1 | 0.0073 | 0.0114 | 0.0194 | 0.0280 | 0.0413 | 0.0546 | 14% |
| Ba–O | 2.998 | 1 | 0.0076 | 0.0121 | 0.0206 | 0.0299 | 0.0440 | 0.0584 | 15% |
| Ba–O | 3.016 | 1 | 0.0071 | 0.0106 | 0.0177 | 0.0255 | 0.0375 | 0.0496 | 13% |
| Ba–O | 3.019 | 1 | 0.0070 | 0.0101 | 0.0168 | 0.0242 | 0.0355 | 0.0469 | 16% |
| Ba–O | 3.022 | 1 | 0.0071 | 0.0103 | 0.0171 | 0.0245 | 0.0361 | 0.0477 | 14% |
| Ba–O | 3.039 | 1 | 0.0084 | 0.0148 | 0.0261 | 0.0381 | 0.0564 | 0.0749 | 6% |
| Ba–O | 3.065 | 1 | 0.0074 | 0.0113 | 0.0192 | 0.0277 | 0.0408 | 0.0541 | 8% |
| Ba–O | 3.068 | 1 | 0.0074 | 0.0113 | 0.0191 | 0.0276 | 0.0406 | 0.0538 | 12% |
| Pb–O | 2.476 | 1 | 0.0045 | 0.0061 | 0.0095 | 0.0132 | 0.0192 | 0.0252 | 47% |
| Pb–O | 2.478 | 1 | 0.0044 | 0.0061 | 0.0095 | 0.0133 | 0.0193 | 0.0254 | 44% |
| Pb–O | 2.500 | 1 | 0.0048 | 0.0074 | 0.0120 | 0.0171 | 0.0249 | 0.0329 | 38% |
| Pb–O | 2.529 | 1 | 0.0052 | 0.0084 | 0.0140 | 0.0200 | 0.0293 | 0.0388 | 30% |
| Pb–O | 2.629 | 1 | 0.0070 | 0.0119 | 0.0206 | 0.0299 | 0.0441 | 0.0585 | 17% |
| Pb–O | 2.655 | 1 | 0.0066 | 0.0101 | 0.0169 | 0.0244 | 0.0359 | 0.0475 | 23% |
| Pb–O | 2.661 | 1 | 0.0062 | 0.0102 | 0.0174 | 0.0250 | 0.0369 | 0.0488 | 15% |
| Pb–O | 2.690 | 1 | 0.0070 | 0.0111 | 0.0189 | 0.0274 | 0.0403 | 0.0534 | 17% |
| Pb–O | 2.721 | 1 | 0.0085 | 0.0168 | 0.0304 | 0.0445 | 0.0661 | 0.0877 | −6% |
| Pb–O | 2.778 | 1 | 0.0075 | 0.0142 | 0.0252 | 0.0368 | 0.0545 | 0.0724 | −8% |
| Pb–O | 2.847 | 1 | 0.0063 | 0.0095 | 0.0159 | 0.0229 | 0.0336 | 0.0445 | 18% |
| Pb–O | 2.866 | 1 | 0.0064 | 0.0102 | 0.0173 | 0.0250 | 0.0368 | 0.0487 | 14% |
| Pb–O | 2.916 | 1 | 0.0068 | 0.0115 | 0.0199 | 0.0288 | 0.0424 | 0.0562 | 9% |
| Pb–O | 2.930 | 1 | 0.0071 | 0.0121 | 0.0210 | 0.0305 | 0.0450 | 0.0597 | 5% |
| Pb–O | 3.043 | 1 | 0.0103 | 0.0238 | 0.0443 | 0.0654 | 0.0974 | 0.1295 | −29% |
| Pb–O | 3.074 | 1 | 0.0106 | 0.0245 | 0.0455 | 0.0672 | 0.1001 | 0.1331 | −27% |
| Pb–O | 3.120 | 1 | 0.0097 | 0.0201 | 0.0369 | 0.0543 | 0.0807 | 0.1072 | −11% |

Where a shell is narrow, a measurement sees its thermal σ² and the static variance of its lengths added together. By kind, and split at any gap of over 0.2 Å, these are:

| Pair | Contacts in the primitive cell | Mean length (Å) | Static variance (Å²) | Thermal σ² at 20 K (Å²) | At 300 K | Range of lengths (Å) | Range of σ² at 300 K |
| --- | --- | --- | --- | --- | --- | --- | --- |
| Se–O | 36 | 1.692 | 0.0000 | 0.0016 | 0.0018 | 1.680 to 1.713 | 0.0017 to 0.0019 |
| Sr–O from 2.57 Å | 32 | 2.684 | 0.0095 | 0.0059 | 0.0181 | 2.573 to 2.944 | 0.0104 to 0.0592 |
| Sr–O from 3.15 Å | 4 | 3.194 | 0.0032 | 0.0120 | 0.0695 | 3.148 to 3.288 | 0.0634 to 0.0798 |
| Ba–O | 54 | 2.834 | 0.0100 | 0.0055 | 0.0157 | 2.713 to 3.068 | 0.0095 to 0.0381 |
| Pb–O | 17 | 2.760 | 0.0415 | 0.0070 | 0.0321 | 2.476 to 3.120 | 0.0132 to 0.0672 |

#### Pair distribution

Every pair within 13.5 Å adds a Gaussian of variance σ² at its distance. With ρᵢⱼ(r) the pairs of two elements per Å and per atom, each counted from both of its atoms, ρ the atoms per Å³ and w an element's weight, G(r) = Σ wᵢ·wⱼ·ρᵢⱼ(r)/(⟨w⟩²·r) − 4πr·ρ. Here ρ = 1/16.086. For X-rays w is taken as the atomic number, and for neutrons it is the natural element's scattering length in pymatgen's table. At 300 K, in 1/Å²:

| r (Å) | X-rays | neutrons |
| --- | --- | --- |
| 1.20 | −0.94 | −0.94 |
| 1.30 | −1.02 | −1.02 |
| 1.40 | −1.09 | −1.09 |
| 1.50 | −1.17 | −1.17 |
| 1.60 | −0.89 | −0.49 |
| 1.70 | 2.18 | 6.10 |
| 1.80 | −1.27 | −1.11 |
| 1.90 | −1.48 | −1.48 |
| 2.00 | −1.56 | −1.56 |
| 2.10 | −1.64 | −1.64 |
| 2.20 | −1.70 | −1.69 |
| 2.30 | −1.69 | −1.67 |
| 2.40 | −1.52 | −1.43 |
| 2.50 | −1.04 | −0.35 |
| 2.60 | −0.16 | 1.92 |
| 2.70 | 0.46 | 1.82 |
| 2.80 | 0.40 | 0.90 |
| 2.90 | −0.38 | 0.28 |
| 3.00 | −1.20 | −0.37 |
| 3.10 | −1.65 | −0.74 |
| 3.20 | −1.64 | −0.61 |
| 3.30 | −0.82 | 0.07 |
| 3.40 | 0.91 | 0.89 |
| 3.50 | 3.08 | 1.27 |
| 3.60 | 4.24 | 1.11 |
| 3.70 | 3.88 | 0.61 |
| 3.80 | 2.35 | −0.24 |
| 3.90 | −0.18 | −1.20 |
| 4.00 | −1.92 | −1.43 |
| 4.10 | −2.03 | −0.80 |
| 4.20 | −1.19 | 0.04 |
| 4.30 | 0.37 | 0.61 |
| 4.40 | 2.42 | 1.05 |
| 4.50 | 3.62 | 1.35 |
| 4.60 | 3.14 | 1.16 |
| 4.70 | 1.55 | 0.51 |
| 4.80 | −0.20 | −0.18 |
| 4.90 | −1.36 | −0.49 |
| 5.00 | −1.94 | −0.50 |
| 5.10 | −2.26 | −0.52 |
| 5.20 | −2.39 | −0.67 |
| 5.30 | −2.10 | −0.68 |
| 5.40 | −1.17 | −0.24 |
| 5.50 | 0.00 | 0.35 |
| 5.60 | 0.50 | 0.58 |
| 5.70 | 0.15 | 0.41 |
| 5.80 | −0.52 | 0.07 |
| 5.90 | −1.17 | −0.36 |
| 6.00 | −1.49 | −0.76 |
| 6.10 | −1.23 | −0.89 |
| 6.20 | −0.91 | −0.80 |
| 6.30 | −0.88 | −0.74 |
| 6.40 | −0.44 | −0.53 |
| 6.50 | 0.97 | 0.14 |
| 6.60 | 2.54 | 0.97 |
| 6.70 | 2.86 | 1.23 |
| 6.80 | 1.63 | 0.77 |
| 6.90 | 0.07 | 0.23 |
| 7.00 | −0.59 | 0.19 |
| 7.10 | −0.02 | 0.57 |
| 7.20 | 0.77 | 0.82 |
| 7.30 | 0.71 | 0.64 |
| 7.40 | 0.31 | 0.22 |
| 7.50 | 0.31 | −0.14 |
| 7.60 | 0.49 | −0.31 |
| 7.70 | 0.86 | −0.28 |
| 7.80 | 1.05 | −0.37 |
| 7.90 | 0.28 | −0.72 |
| 8.00 | −0.88 | −0.91 |

#### Kinetic energies and isotopes

An atom's kinetic energy K is half of its share of every mode's energy, and its mean force constant is its mass times its mean square angular frequency. K exceeds the classical 3kT/2 by an amount that, when hot, goes as the force constant over the mass, so among one element's sites the stiffest draws the heavy isotopes most. Modes too soft to count elsewhere are given their classical energy here. For a nominal isotope one unit heavier than the element's mean mass m, whether or not it has one, ln β = (K/kT − 3/2)/(m + 1), to first order in the mass. For the first site below at 300 K that is (54.271/25.852 − 1.5)/(16.00 + 1) = 35.25×10⁻³. Between two phases at equilibrium the difference of their 1000 ln β is the vibrational part of the fractionation, per thousand. In the heaviest elements the nucleus's size matters more.

| Element | Atoms | Nearest neighbour (Å) | K at 20 K (meV) | K at 300 K | K at 600 K | Force constant (N/m) | 1000 ln β at 300 K | At 600 K |
| --- | --- | --- | --- | --- | --- | --- | --- | --- |
| O | 1 | 1.691 | 39.353 | 54.271 | 86.216 | 230 | 35.25 | 9.85 |
| O | 1 | 1.696 | 39.565 | 54.127 | 86.090 | 226 | 34.93 | 9.71 |
| O | 1 | 1.680 | 36.801 | 53.639 | 85.943 | 224 | 33.82 | 9.54 |
| O | 1 | 1.681 | 37.080 | 53.806 | 86.043 | 226 | 34.20 | 9.66 |
| O | 1 | 1.692 | 38.986 | 54.078 | 86.098 | 227 | 34.82 | 9.72 |
| O | 1 | 1.688 | 38.738 | 54.018 | 86.083 | 226 | 34.68 | 9.70 |
| O | 1 | 1.692 | 40.005 | 54.536 | 86.353 | 233 | 35.86 | 10.01 |
| O | 1 | 1.691 | 39.603 | 54.375 | 86.271 | 231 | 35.49 | 9.92 |
| O | 1 | 1.707 | 38.270 | 53.332 | 85.611 | 213 | 33.12 | 9.16 |
| O | 1 | 1.694 | 36.322 | 52.923 | 85.466 | 210 | 32.19 | 9.00 |
| O | 1 | 1.692 | 39.827 | 54.441 | 86.299 | 232 | 35.64 | 9.95 |
| O | 1 | 1.699 | 35.825 | 52.516 | 85.215 | 203 | 31.26 | 8.71 |
| O | 1 | 1.691 | 39.628 | 54.303 | 86.219 | 230 | 35.33 | 9.86 |
| O | 1 | 1.691 | 37.998 | 53.736 | 85.919 | 222 | 34.04 | 9.52 |
| O | 1 | 1.683 | 36.652 | 53.367 | 85.768 | 219 | 33.20 | 9.34 |
| O | 1 | 1.692 | 35.802 | 52.792 | 85.401 | 208 | 31.89 | 8.93 |
| O | 1 | 1.698 | 38.215 | 53.551 | 85.772 | 217 | 33.62 | 9.35 |
| O | 1 | 1.713 | 38.148 | 53.147 | 85.484 | 209 | 32.70 | 9.02 |
| O | 1 | 1.693 | 39.232 | 54.250 | 86.202 | 229 | 35.21 | 9.84 |
| O | 1 | 1.701 | 37.816 | 53.216 | 85.565 | 212 | 32.85 | 9.11 |
| O | 1 | 1.684 | 38.054 | 53.688 | 85.904 | 222 | 33.93 | 9.50 |
| O | 1 | 1.688 | 36.365 | 53.084 | 85.586 | 213 | 32.55 | 9.14 |
| O | 1 | 1.692 | 39.617 | 54.389 | 86.272 | 231 | 35.52 | 9.92 |
| O | 1 | 1.697 | 36.844 | 53.049 | 85.526 | 211 | 32.47 | 9.07 |
| O | 1 | 1.700 | 37.987 | 53.370 | 85.660 | 214 | 33.20 | 9.22 |
| O | 1 | 1.691 | 39.060 | 54.122 | 86.128 | 227 | 34.92 | 9.75 |
| O | 1 | 1.685 | 36.839 | 53.502 | 85.844 | 221 | 33.50 | 9.43 |
| O | 1 | 1.685 | 36.461 | 53.225 | 85.679 | 216 | 32.87 | 9.24 |
| O | 1 | 1.693 | 39.522 | 54.290 | 86.212 | 230 | 35.30 | 9.85 |
| O | 1 | 1.686 | 38.450 | 53.853 | 85.988 | 224 | 34.30 | 9.59 |
| O | 1 | 1.691 | 38.911 | 54.062 | 86.093 | 226 | 34.78 | 9.71 |
| O | 1 | 1.691 | 39.865 | 54.495 | 86.335 | 233 | 35.76 | 9.99 |
| O | 1 | 1.693 | 39.339 | 54.216 | 86.169 | 228 | 35.13 | 9.80 |
| O | 1 | 1.698 | 36.625 | 52.922 | 85.451 | 209 | 32.18 | 8.98 |
| O | 1 | 1.691 | 38.566 | 53.957 | 86.044 | 225 | 34.54 | 9.66 |
| O | 1 | 1.694 | 37.020 | 53.154 | 85.589 | 213 | 32.71 | 9.14 |
| Se | 1 | 1.692 | 24.803 | 47.234 | 82.268 | 616 | 4.09 | 1.14 |
| Se | 1 | 1.680 | 24.646 | 47.245 | 82.282 | 619 | 4.10 | 1.14 |
| Se | 1 | 1.692 | 24.307 | 47.124 | 82.210 | 609 | 4.04 | 1.13 |
| Se | 1 | 1.691 | 24.739 | 47.267 | 82.292 | 620 | 4.11 | 1.15 |
| Se | 1 | 1.692 | 24.417 | 47.166 | 82.236 | 613 | 4.06 | 1.13 |
| Se | 1 | 1.683 | 24.490 | 47.159 | 82.228 | 611 | 4.05 | 1.13 |
| Se | 1 | 1.685 | 24.508 | 47.197 | 82.253 | 615 | 4.07 | 1.14 |
| Se | 1 | 1.691 | 24.356 | 47.063 | 82.166 | 602 | 4.01 | 1.11 |
| Se | 1 | 1.691 | 24.623 | 47.206 | 82.255 | 615 | 4.08 | 1.14 |
| Se | 1 | 1.685 | 24.479 | 47.295 | 82.320 | 624 | 4.12 | 1.15 |
| Se | 1 | 1.681 | 24.849 | 47.399 | 82.380 | 632 | 4.17 | 1.17 |
| Se | 1 | 1.688 | 24.518 | 47.162 | 82.229 | 611 | 4.06 | 1.13 |
| Sr | 1 | 2.581 | 11.273 | 40.019 | 78.184 | 88 | 0.54 | 0.14 |
| Sr | 1 | 2.583 | 11.299 | 40.017 | 78.183 | 87 | 0.54 | 0.14 |
| Sr | 1 | 2.583 | 11.412 | 40.062 | 78.206 | 91 | 0.56 | 0.14 |
| Sr | 1 | 2.573 | 11.236 | 40.039 | 78.194 | 89 | 0.55 | 0.14 |
| Ba | 1 | 2.713 | 9.984 | 39.774 | 78.059 | 110 | 0.28 | 0.07 |
| Ba | 1 | 2.715 | 9.818 | 39.726 | 78.035 | 105 | 0.27 | 0.07 |
| Ba | 1 | 2.719 | 9.684 | 39.699 | 78.021 | 102 | 0.26 | 0.07 |
| Ba | 1 | 2.741 | 9.600 | 39.694 | 78.018 | 101 | 0.26 | 0.06 |
| Ba | 1 | 2.761 | 9.756 | 39.713 | 78.028 | 103 | 0.26 | 0.07 |
| Ba | 1 | 2.734 | 9.629 | 39.688 | 78.015 | 100 | 0.25 | 0.06 |
| Pb | 1 | 2.500 | 5.900 | 39.168 | 77.754 | 66 | 0.07 | 0.02 |
| Pb | 1 | 2.476 | 6.475 | 39.232 | 77.787 | 76 | 0.08 | 0.02 |

### Ordering F1-209

The phonons are the learned potential's, from a supercell of 2700 atoms and a mesh of 8×6×6 wave vectors. Distances are those of its static structure, with no thermal expansion.

#### Near contacts

Each row is a set of contacts that symmetry makes equal, in the first shell of its two elements. Two elements are listed if their shortest distance is within 1.25 times the larger of their nearest-neighbour distances. A shell ends at the widest gap in their distances that begins within 1.35 times the shortest. σ² is in Å². The last column is the share of the two atoms' separate motion at 300 K that their moving together removes.

| Pair | Length (Å) | In the primitive cell | σ² at 20 K | σ² at 100 K | σ² at 200 K | σ² at 300 K | σ² at 450 K | σ² at 600 K | Correlation |
| --- | --- | --- | --- | --- | --- | --- | --- | --- | --- |
| Se–O | 1.681 | 1 | 0.0016 | 0.0016 | 0.0016 | 0.0017 | 0.0019 | 0.0022 | 89% |
| Se–O | 1.684 | 1 | 0.0016 | 0.0016 | 0.0016 | 0.0017 | 0.0019 | 0.0022 | 89% |
| Se–O | 1.684 | 1 | 0.0016 | 0.0016 | 0.0016 | 0.0017 | 0.0019 | 0.0023 | 90% |
| Se–O | 1.684 | 1 | 0.0016 | 0.0016 | 0.0017 | 0.0017 | 0.0020 | 0.0023 | 91% |
| Se–O | 1.687 | 1 | 0.0016 | 0.0016 | 0.0017 | 0.0017 | 0.0020 | 0.0023 | 89% |
| Se–O | 1.687 | 1 | 0.0016 | 0.0016 | 0.0016 | 0.0017 | 0.0019 | 0.0023 | 92% |
| Se–O | 1.687 | 1 | 0.0016 | 0.0016 | 0.0016 | 0.0017 | 0.0019 | 0.0022 | 92% |
| Se–O | 1.688 | 1 | 0.0016 | 0.0016 | 0.0017 | 0.0018 | 0.0020 | 0.0023 | 92% |
| Se–O | 1.688 | 1 | 0.0016 | 0.0016 | 0.0016 | 0.0017 | 0.0020 | 0.0023 | 89% |
| Se–O | 1.689 | 1 | 0.0016 | 0.0016 | 0.0016 | 0.0017 | 0.0019 | 0.0023 | 90% |
| Se–O | 1.689 | 1 | 0.0016 | 0.0016 | 0.0017 | 0.0018 | 0.0020 | 0.0023 | 89% |
| Se–O | 1.690 | 1 | 0.0016 | 0.0016 | 0.0016 | 0.0017 | 0.0019 | 0.0023 | 91% |
| Se–O | 1.690 | 1 | 0.0016 | 0.0016 | 0.0016 | 0.0017 | 0.0020 | 0.0023 | 90% |
| Se–O | 1.690 | 1 | 0.0016 | 0.0017 | 0.0017 | 0.0018 | 0.0021 | 0.0024 | 90% |
| Se–O | 1.690 | 1 | 0.0016 | 0.0017 | 0.0017 | 0.0018 | 0.0020 | 0.0024 | 89% |
| Se–O | 1.690 | 1 | 0.0016 | 0.0016 | 0.0016 | 0.0017 | 0.0020 | 0.0023 | 91% |
| Se–O | 1.691 | 1 | 0.0016 | 0.0016 | 0.0017 | 0.0018 | 0.0020 | 0.0023 | 88% |
| Se–O | 1.691 | 1 | 0.0016 | 0.0016 | 0.0017 | 0.0017 | 0.0020 | 0.0023 | 91% |
| Se–O | 1.692 | 1 | 0.0016 | 0.0016 | 0.0017 | 0.0017 | 0.0020 | 0.0023 | 90% |
| Se–O | 1.692 | 1 | 0.0016 | 0.0017 | 0.0017 | 0.0018 | 0.0021 | 0.0024 | 91% |
| Se–O | 1.693 | 1 | 0.0016 | 0.0016 | 0.0017 | 0.0018 | 0.0020 | 0.0023 | 90% |
| Se–O | 1.693 | 1 | 0.0017 | 0.0017 | 0.0017 | 0.0018 | 0.0020 | 0.0024 | 88% |
| Se–O | 1.694 | 1 | 0.0016 | 0.0017 | 0.0017 | 0.0018 | 0.0020 | 0.0023 | 90% |
| Se–O | 1.694 | 1 | 0.0016 | 0.0016 | 0.0017 | 0.0017 | 0.0020 | 0.0023 | 91% |
| Se–O | 1.694 | 1 | 0.0016 | 0.0016 | 0.0017 | 0.0018 | 0.0020 | 0.0023 | 88% |
| Se–O | 1.695 | 1 | 0.0016 | 0.0017 | 0.0017 | 0.0018 | 0.0020 | 0.0023 | 89% |
| Se–O | 1.695 | 1 | 0.0016 | 0.0016 | 0.0017 | 0.0018 | 0.0020 | 0.0023 | 90% |
| Se–O | 1.696 | 1 | 0.0016 | 0.0016 | 0.0017 | 0.0018 | 0.0020 | 0.0023 | 91% |
| Se–O | 1.696 | 1 | 0.0017 | 0.0017 | 0.0017 | 0.0018 | 0.0021 | 0.0025 | 91% |
| Se–O | 1.696 | 1 | 0.0017 | 0.0017 | 0.0017 | 0.0018 | 0.0021 | 0.0024 | 89% |
| Se–O | 1.698 | 1 | 0.0017 | 0.0017 | 0.0017 | 0.0018 | 0.0020 | 0.0024 | 91% |
| Se–O | 1.699 | 1 | 0.0017 | 0.0017 | 0.0017 | 0.0018 | 0.0021 | 0.0025 | 90% |
| Se–O | 1.699 | 1 | 0.0017 | 0.0017 | 0.0017 | 0.0018 | 0.0021 | 0.0025 | 90% |
| Se–O | 1.703 | 1 | 0.0017 | 0.0017 | 0.0017 | 0.0018 | 0.0021 | 0.0025 | 90% |
| Se–O | 1.706 | 1 | 0.0017 | 0.0017 | 0.0018 | 0.0019 | 0.0022 | 0.0026 | 91% |
| Se–O | 1.708 | 1 | 0.0017 | 0.0017 | 0.0018 | 0.0019 | 0.0022 | 0.0026 | 91% |
| Sr–O | 2.582 | 1 | 0.0045 | 0.0053 | 0.0076 | 0.0104 | 0.0148 | 0.0193 | 49% |
| Sr–O | 2.600 | 1 | 0.0047 | 0.0056 | 0.0083 | 0.0114 | 0.0164 | 0.0215 | 45% |
| Sr–O | 2.601 | 1 | 0.0046 | 0.0055 | 0.0080 | 0.0110 | 0.0157 | 0.0206 | 43% |
| Sr–O | 2.603 | 1 | 0.0048 | 0.0058 | 0.0086 | 0.0119 | 0.0171 | 0.0224 | 45% |
| Sr–O | 2.604 | 1 | 0.0047 | 0.0057 | 0.0083 | 0.0114 | 0.0164 | 0.0215 | 45% |
| Sr–O | 2.605 | 1 | 0.0049 | 0.0061 | 0.0091 | 0.0126 | 0.0181 | 0.0238 | 46% |
| Sr–O | 2.609 | 1 | 0.0047 | 0.0057 | 0.0084 | 0.0115 | 0.0165 | 0.0217 | 42% |
| Sr–O | 2.612 | 1 | 0.0050 | 0.0060 | 0.0089 | 0.0124 | 0.0178 | 0.0233 | 46% |
| Sr–O | 2.630 | 1 | 0.0055 | 0.0066 | 0.0097 | 0.0135 | 0.0194 | 0.0255 | 48% |
| Sr–O | 2.639 | 1 | 0.0052 | 0.0061 | 0.0090 | 0.0123 | 0.0177 | 0.0233 | 47% |
| Sr–O | 2.643 | 1 | 0.0056 | 0.0071 | 0.0108 | 0.0151 | 0.0218 | 0.0287 | 47% |
| Sr–O | 2.648 | 1 | 0.0056 | 0.0067 | 0.0099 | 0.0137 | 0.0198 | 0.0260 | 44% |
| Sr–O | 2.661 | 1 | 0.0054 | 0.0067 | 0.0100 | 0.0140 | 0.0202 | 0.0265 | 50% |
| Sr–O | 2.667 | 1 | 0.0056 | 0.0074 | 0.0117 | 0.0165 | 0.0239 | 0.0316 | 38% |
| Sr–O | 2.667 | 1 | 0.0056 | 0.0070 | 0.0107 | 0.0150 | 0.0218 | 0.0287 | 36% |
| Sr–O | 2.670 | 1 | 0.0053 | 0.0067 | 0.0101 | 0.0141 | 0.0204 | 0.0268 | 36% |
| Sr–O | 2.675 | 1 | 0.0054 | 0.0069 | 0.0106 | 0.0148 | 0.0214 | 0.0281 | 37% |
| Sr–O | 2.680 | 1 | 0.0055 | 0.0070 | 0.0107 | 0.0149 | 0.0216 | 0.0284 | 40% |
| Sr–O | 2.681 | 1 | 0.0055 | 0.0067 | 0.0101 | 0.0140 | 0.0203 | 0.0266 | 41% |
| Sr–O | 2.689 | 1 | 0.0061 | 0.0077 | 0.0119 | 0.0166 | 0.0242 | 0.0318 | 39% |
| Sr–O | 2.690 | 1 | 0.0063 | 0.0080 | 0.0125 | 0.0176 | 0.0256 | 0.0337 | 38% |
| Sr–O | 2.691 | 1 | 0.0056 | 0.0068 | 0.0103 | 0.0143 | 0.0207 | 0.0272 | 40% |
| Sr–O | 2.694 | 1 | 0.0062 | 0.0079 | 0.0122 | 0.0171 | 0.0249 | 0.0328 | 33% |
| Sr–O | 2.696 | 1 | 0.0056 | 0.0071 | 0.0108 | 0.0151 | 0.0219 | 0.0288 | 40% |
| Sr–O | 2.714 | 1 | 0.0066 | 0.0089 | 0.0142 | 0.0201 | 0.0293 | 0.0387 | 30% |
| Sr–O | 2.745 | 1 | 0.0060 | 0.0077 | 0.0119 | 0.0167 | 0.0243 | 0.0320 | 29% |
| Sr–O | 2.749 | 1 | 0.0070 | 0.0099 | 0.0162 | 0.0232 | 0.0340 | 0.0450 | 25% |
| Sr–O | 2.805 | 1 | 0.0085 | 0.0139 | 0.0241 | 0.0351 | 0.0518 | 0.0687 | 15% |
| Sr–O | 2.820 | 1 | 0.0068 | 0.0096 | 0.0156 | 0.0223 | 0.0326 | 0.0431 | 16% |
| Sr–O | 2.847 | 1 | 0.0084 | 0.0132 | 0.0227 | 0.0329 | 0.0486 | 0.0644 | 10% |
| Sr–O | 2.928 | 1 | 0.0100 | 0.0179 | 0.0321 | 0.0469 | 0.0696 | 0.0924 | −7% |
| Sr–O | 2.988 | 1 | 0.0111 | 0.0225 | 0.0411 | 0.0605 | 0.0900 | 0.1196 | −20% |
| Sr–O | 3.037 | 1 | 0.0104 | 0.0195 | 0.0352 | 0.0516 | 0.0766 | 0.1018 | −18% |
| Sr–O | 3.166 | 1 | 0.0123 | 0.0261 | 0.0484 | 0.0714 | 0.1064 | 0.1414 | −28% |
| Sr–O | 3.262 | 1 | 0.0106 | 0.0201 | 0.0364 | 0.0534 | 0.0792 | 0.1053 | −20% |
| Sr–O | 3.291 | 1 | 0.0115 | 0.0230 | 0.0422 | 0.0622 | 0.0925 | 0.1229 | −19% |
| Ba–O | 2.705 | 1 | 0.0042 | 0.0048 | 0.0068 | 0.0092 | 0.0131 | 0.0172 | 49% |
| Ba–O | 2.713 | 1 | 0.0042 | 0.0049 | 0.0069 | 0.0093 | 0.0133 | 0.0174 | 48% |
| Ba–O | 2.716 | 1 | 0.0042 | 0.0049 | 0.0070 | 0.0096 | 0.0136 | 0.0178 | 49% |
| Ba–O | 2.722 | 1 | 0.0043 | 0.0052 | 0.0075 | 0.0102 | 0.0146 | 0.0191 | 47% |
| Ba–O | 2.724 | 1 | 0.0043 | 0.0049 | 0.0068 | 0.0091 | 0.0130 | 0.0169 | 50% |
| Ba–O | 2.731 | 1 | 0.0042 | 0.0050 | 0.0071 | 0.0097 | 0.0139 | 0.0181 | 45% |
| Ba–O | 2.734 | 1 | 0.0046 | 0.0054 | 0.0079 | 0.0108 | 0.0155 | 0.0204 | 48% |
| Ba–O | 2.741 | 1 | 0.0047 | 0.0056 | 0.0082 | 0.0113 | 0.0162 | 0.0212 | 49% |
| Ba–O | 2.745 | 1 | 0.0046 | 0.0056 | 0.0082 | 0.0112 | 0.0161 | 0.0212 | 46% |
| Ba–O | 2.746 | 1 | 0.0047 | 0.0058 | 0.0087 | 0.0121 | 0.0174 | 0.0229 | 44% |
| Ba–O | 2.749 | 1 | 0.0046 | 0.0057 | 0.0084 | 0.0117 | 0.0168 | 0.0220 | 44% |
| Ba–O | 2.755 | 1 | 0.0051 | 0.0059 | 0.0087 | 0.0119 | 0.0172 | 0.0225 | 49% |
| Ba–O | 2.757 | 1 | 0.0045 | 0.0055 | 0.0080 | 0.0111 | 0.0159 | 0.0208 | 42% |
| Ba–O | 2.763 | 1 | 0.0050 | 0.0059 | 0.0086 | 0.0119 | 0.0171 | 0.0225 | 48% |
| Ba–O | 2.764 | 1 | 0.0046 | 0.0053 | 0.0076 | 0.0103 | 0.0148 | 0.0193 | 48% |
| Ba–O | 2.768 | 1 | 0.0047 | 0.0055 | 0.0080 | 0.0109 | 0.0157 | 0.0206 | 44% |
| Ba–O | 2.772 | 1 | 0.0050 | 0.0063 | 0.0097 | 0.0135 | 0.0195 | 0.0257 | 43% |
| Ba–O | 2.777 | 1 | 0.0050 | 0.0059 | 0.0086 | 0.0119 | 0.0171 | 0.0224 | 46% |
| Ba–O | 2.780 | 1 | 0.0047 | 0.0056 | 0.0081 | 0.0112 | 0.0160 | 0.0210 | 41% |
| Ba–O | 2.782 | 1 | 0.0047 | 0.0056 | 0.0081 | 0.0111 | 0.0159 | 0.0208 | 46% |
| Ba–O | 2.786 | 1 | 0.0049 | 0.0060 | 0.0090 | 0.0125 | 0.0180 | 0.0236 | 43% |
| Ba–O | 2.789 | 1 | 0.0048 | 0.0059 | 0.0087 | 0.0120 | 0.0173 | 0.0228 | 41% |
| Ba–O | 2.791 | 1 | 0.0052 | 0.0062 | 0.0092 | 0.0128 | 0.0185 | 0.0243 | 44% |
| Ba–O | 2.791 | 1 | 0.0052 | 0.0067 | 0.0105 | 0.0147 | 0.0213 | 0.0281 | 37% |
| Ba–O | 2.794 | 1 | 0.0050 | 0.0064 | 0.0098 | 0.0137 | 0.0198 | 0.0261 | 39% |
| Ba–O | 2.796 | 1 | 0.0049 | 0.0059 | 0.0087 | 0.0120 | 0.0172 | 0.0226 | 41% |
| Ba–O | 2.802 | 1 | 0.0050 | 0.0061 | 0.0092 | 0.0127 | 0.0184 | 0.0242 | 40% |
| Ba–O | 2.803 | 1 | 0.0056 | 0.0069 | 0.0106 | 0.0149 | 0.0215 | 0.0284 | 40% |
| Ba–O | 2.804 | 1 | 0.0049 | 0.0060 | 0.0088 | 0.0122 | 0.0175 | 0.0230 | 41% |
| Ba–O | 2.810 | 1 | 0.0053 | 0.0065 | 0.0098 | 0.0137 | 0.0197 | 0.0260 | 43% |
| Ba–O | 2.810 | 1 | 0.0053 | 0.0065 | 0.0098 | 0.0136 | 0.0197 | 0.0259 | 40% |
| Ba–O | 2.811 | 1 | 0.0053 | 0.0065 | 0.0098 | 0.0137 | 0.0198 | 0.0260 | 41% |
| Ba–O | 2.811 | 1 | 0.0049 | 0.0059 | 0.0087 | 0.0121 | 0.0174 | 0.0228 | 41% |
| Ba–O | 2.813 | 1 | 0.0048 | 0.0058 | 0.0085 | 0.0117 | 0.0168 | 0.0221 | 41% |
| Ba–O | 2.813 | 1 | 0.0051 | 0.0065 | 0.0099 | 0.0138 | 0.0200 | 0.0264 | 38% |
| Ba–O | 2.814 | 1 | 0.0053 | 0.0064 | 0.0096 | 0.0134 | 0.0193 | 0.0254 | 43% |
| Ba–O | 2.817 | 1 | 0.0054 | 0.0066 | 0.0099 | 0.0139 | 0.0200 | 0.0264 | 41% |
| Ba–O | 2.817 | 1 | 0.0055 | 0.0069 | 0.0106 | 0.0149 | 0.0216 | 0.0285 | 40% |
| Ba–O | 2.822 | 1 | 0.0054 | 0.0067 | 0.0101 | 0.0141 | 0.0205 | 0.0269 | 38% |
| Ba–O | 2.824 | 1 | 0.0051 | 0.0064 | 0.0096 | 0.0133 | 0.0192 | 0.0253 | 36% |
| Ba–O | 2.826 | 1 | 0.0050 | 0.0060 | 0.0089 | 0.0123 | 0.0176 | 0.0232 | 38% |
| Ba–O | 2.856 | 1 | 0.0052 | 0.0065 | 0.0097 | 0.0135 | 0.0196 | 0.0257 | 36% |
| Ba–O | 2.935 | 1 | 0.0066 | 0.0092 | 0.0149 | 0.0213 | 0.0312 | 0.0412 | 27% |
| Ba–O | 2.952 | 1 | 0.0072 | 0.0107 | 0.0181 | 0.0260 | 0.0383 | 0.0507 | 21% |
| Ba–O | 2.960 | 1 | 0.0075 | 0.0117 | 0.0200 | 0.0289 | 0.0426 | 0.0564 | 15% |
| Ba–O | 2.974 | 1 | 0.0068 | 0.0097 | 0.0159 | 0.0228 | 0.0334 | 0.0442 | 19% |
| Ba–O | 2.976 | 1 | 0.0066 | 0.0093 | 0.0151 | 0.0216 | 0.0317 | 0.0418 | 23% |
| Ba–O | 2.990 | 1 | 0.0074 | 0.0116 | 0.0198 | 0.0285 | 0.0421 | 0.0557 | 18% |
| Ba–O | 3.037 | 1 | 0.0075 | 0.0117 | 0.0198 | 0.0287 | 0.0423 | 0.0560 | 9% |
| Ba–O | 3.043 | 1 | 0.0070 | 0.0103 | 0.0171 | 0.0246 | 0.0361 | 0.0478 | 14% |
| Ba–O | 3.049 | 1 | 0.0071 | 0.0106 | 0.0177 | 0.0254 | 0.0374 | 0.0495 | 12% |
| Ba–O | 3.058 | 1 | 0.0072 | 0.0108 | 0.0182 | 0.0261 | 0.0385 | 0.0509 | 13% |
| Ba–O | 3.066 | 1 | 0.0079 | 0.0127 | 0.0220 | 0.0319 | 0.0471 | 0.0625 | 7% |
| Ba–O | 3.072 | 1 | 0.0073 | 0.0111 | 0.0186 | 0.0269 | 0.0396 | 0.0524 | 12% |
| Pb–O | 2.490 | 1 | 0.0046 | 0.0065 | 0.0104 | 0.0147 | 0.0213 | 0.0281 | 38% |
| Pb–O | 2.498 | 1 | 0.0048 | 0.0071 | 0.0114 | 0.0161 | 0.0235 | 0.0310 | 37% |
| Pb–O | 2.498 | 1 | 0.0045 | 0.0065 | 0.0103 | 0.0144 | 0.0210 | 0.0276 | 44% |
| Pb–O | 2.522 | 1 | 0.0050 | 0.0072 | 0.0117 | 0.0166 | 0.0242 | 0.0319 | 37% |
| Pb–O | 2.580 | 1 | 0.0059 | 0.0085 | 0.0139 | 0.0199 | 0.0291 | 0.0385 | 30% |
| Pb–O | 2.600 | 1 | 0.0064 | 0.0095 | 0.0158 | 0.0226 | 0.0332 | 0.0439 | 27% |
| Pb–O | 2.688 | 1 | 0.0071 | 0.0119 | 0.0205 | 0.0297 | 0.0438 | 0.0581 | 15% |
| Pb–O | 2.726 | 1 | 0.0069 | 0.0123 | 0.0215 | 0.0312 | 0.0461 | 0.0612 | 5% |
| Pb–O | 2.756 | 1 | 0.0075 | 0.0135 | 0.0238 | 0.0347 | 0.0513 | 0.0681 | 0% |
| Pb–O | 2.777 | 1 | 0.0082 | 0.0152 | 0.0270 | 0.0394 | 0.0584 | 0.0775 | 1% |
| Pb–O | 2.788 | 1 | 0.0065 | 0.0104 | 0.0176 | 0.0254 | 0.0374 | 0.0495 | 17% |
| Pb–O | 2.842 | 1 | 0.0064 | 0.0101 | 0.0170 | 0.0245 | 0.0360 | 0.0476 | 15% |
| Pb–O | 2.858 | 1 | 0.0063 | 0.0099 | 0.0166 | 0.0238 | 0.0350 | 0.0463 | 14% |
| Pb–O | 2.898 | 1 | 0.0069 | 0.0115 | 0.0199 | 0.0288 | 0.0424 | 0.0562 | 7% |
| Pb–O | 3.128 | 1 | 0.0085 | 0.0159 | 0.0284 | 0.0415 | 0.0616 | 0.0817 | −9% |
| Pb–O | 3.150 | 1 | 0.0094 | 0.0198 | 0.0362 | 0.0532 | 0.0791 | 0.1051 | −17% |
| Pb–O | 3.235 | 1 | 0.0109 | 0.0249 | 0.0464 | 0.0685 | 0.1020 | 0.1356 | −22% |
| Pb–O | 3.263 | 1 | 0.0095 | 0.0193 | 0.0353 | 0.0518 | 0.0770 | 0.1024 | −15% |

Where a shell is narrow, a measurement sees its thermal σ² and the static variance of its lengths added together. By kind, and split at any gap of over 0.2 Å, these are:

| Pair | Contacts in the primitive cell | Mean length (Å) | Static variance (Å²) | Thermal σ² at 20 K (Å²) | At 300 K | Range of lengths (Å) | Range of σ² at 300 K |
| --- | --- | --- | --- | --- | --- | --- | --- |
| Se–O | 36 | 1.692 | 0.0000 | 0.0016 | 0.0018 | 1.681 to 1.708 | 0.0017 to 0.0019 |
| Sr–O | 36 | 2.747 | 0.0334 | 0.0066 | 0.0230 | 2.582 to 3.291 | 0.0104 to 0.0714 |
| Ba–O | 54 | 2.831 | 0.0107 | 0.0054 | 0.0152 | 2.705 to 3.072 | 0.0091 to 0.0319 |
| Pb–O from 2.49 Å | 14 | 2.680 | 0.0199 | 0.0062 | 0.0244 | 2.490 to 2.898 | 0.0144 to 0.0394 |
| Pb–O from 3.13 Å | 4 | 3.194 | 0.0032 | 0.0096 | 0.0538 | 3.128 to 3.263 | 0.0415 to 0.0685 |

#### Pair distribution

Every pair within 13.5 Å adds a Gaussian of variance σ² at its distance. With ρᵢⱼ(r) the pairs of two elements per Å and per atom, each counted from both of its atoms, ρ the atoms per Å³ and w an element's weight, G(r) = Σ wᵢ·wⱼ·ρᵢⱼ(r)/(⟨w⟩²·r) − 4πr·ρ. Here ρ = 1/16.099. For X-rays w is taken as the atomic number, and for neutrons it is the natural element's scattering length in pymatgen's table. At 300 K, in 1/Å²:

| r (Å) | X-rays | neutrons |
| --- | --- | --- |
| 1.20 | −0.94 | −0.94 |
| 1.30 | −1.01 | −1.01 |
| 1.40 | −1.09 | −1.09 |
| 1.50 | −1.17 | −1.17 |
| 1.60 | −0.90 | −0.50 |
| 1.70 | 2.19 | 6.13 |
| 1.80 | −1.27 | −1.11 |
| 1.90 | −1.48 | −1.48 |
| 2.00 | −1.56 | −1.56 |
| 2.10 | −1.64 | −1.64 |
| 2.20 | −1.70 | −1.70 |
| 2.30 | −1.69 | −1.68 |
| 2.40 | −1.53 | −1.44 |
| 2.50 | −1.05 | −0.38 |
| 2.60 | −0.14 | 1.92 |
| 2.70 | 0.51 | 1.85 |
| 2.80 | 0.40 | 0.91 |
| 2.90 | −0.40 | 0.28 |
| 3.00 | −1.21 | −0.38 |
| 3.10 | −1.65 | −0.73 |
| 3.20 | −1.62 | −0.58 |
| 3.30 | −0.83 | 0.06 |
| 3.40 | 0.83 | 0.83 |
| 3.50 | 2.97 | 1.21 |
| 3.60 | 4.24 | 1.10 |
| 3.70 | 4.00 | 0.65 |
| 3.80 | 2.49 | −0.16 |
| 3.90 | −0.18 | −1.16 |
| 4.00 | −1.97 | −1.47 |
| 4.10 | −2.08 | −0.91 |
| 4.20 | −1.22 | −0.01 |
| 4.30 | 0.41 | 0.72 |
| 4.40 | 2.43 | 1.18 |
| 4.50 | 3.61 | 1.37 |
| 4.60 | 3.09 | 1.15 |
| 4.70 | 1.44 | 0.47 |
| 4.80 | −0.23 | −0.21 |
| 4.90 | −1.34 | −0.50 |
| 5.00 | −1.91 | −0.48 |
| 5.10 | −2.24 | −0.50 |
| 5.20 | −2.41 | −0.69 |
| 5.30 | −2.16 | −0.73 |
| 5.40 | −1.24 | −0.33 |
| 5.50 | −0.02 | 0.32 |
| 5.60 | 0.57 | 0.69 |
| 5.70 | 0.27 | 0.58 |
| 5.80 | −0.44 | 0.15 |
| 5.90 | −1.18 | −0.46 |
| 6.00 | −1.52 | −0.90 |
| 6.10 | −1.27 | −0.93 |
| 6.20 | −0.95 | −0.79 |
| 6.30 | −0.90 | −0.75 |
| 6.40 | −0.50 | −0.55 |
| 6.50 | 0.91 | 0.13 |
| 6.60 | 2.63 | 0.99 |
| 6.70 | 2.97 | 1.28 |
| 6.80 | 1.61 | 0.83 |
| 6.90 | −0.01 | 0.30 |
| 7.00 | −0.64 | 0.22 |
| 7.10 | −0.04 | 0.55 |
| 7.20 | 0.83 | 0.84 |
| 7.30 | 0.85 | 0.68 |
| 7.40 | 0.31 | 0.18 |
| 7.50 | 0.14 | −0.22 |
| 7.60 | 0.39 | −0.33 |
| 7.70 | 0.88 | −0.27 |
| 7.80 | 1.14 | −0.35 |
| 7.90 | 0.40 | −0.68 |
| 8.00 | −0.84 | −0.90 |

#### Kinetic energies and isotopes

An atom's kinetic energy K is half of its share of every mode's energy, and its mean force constant is its mass times its mean square angular frequency. K exceeds the classical 3kT/2 by an amount that, when hot, goes as the force constant over the mass, so among one element's sites the stiffest draws the heavy isotopes most. Modes too soft to count elsewhere are given their classical energy here. For a nominal isotope one unit heavier than the element's mean mass m, whether or not it has one, ln β = (K/kT − 3/2)/(m + 1), to first order in the mass. For the first site below at 300 K that is (52.890/25.852 − 1.5)/(16.00 + 1) = 32.11×10⁻³. Between two phases at equilibrium the difference of their 1000 ln β is the vibrational part of the fractionation, per thousand. In the heaviest elements the nucleus's size matters more.

| Element | Atoms | Nearest neighbour (Å) | K at 20 K (meV) | K at 300 K | K at 600 K | Force constant (N/m) | 1000 ln β at 300 K | At 600 K |
| --- | --- | --- | --- | --- | --- | --- | --- | --- |
| O | 1 | 1.706 | 37.469 | 52.890 | 85.359 | 206 | 32.11 | 8.88 |
| O | 1 | 1.690 | 39.925 | 54.478 | 86.320 | 232 | 35.73 | 9.97 |
| O | 1 | 1.684 | 36.637 | 53.446 | 85.815 | 220 | 33.38 | 9.40 |
| O | 1 | 1.687 | 36.763 | 53.275 | 85.695 | 216 | 32.99 | 9.26 |
| O | 1 | 1.690 | 39.860 | 54.436 | 86.294 | 232 | 35.63 | 9.94 |
| O | 1 | 1.688 | 37.804 | 53.549 | 85.815 | 219 | 33.61 | 9.40 |
| O | 1 | 1.690 | 38.651 | 53.974 | 86.051 | 225 | 34.58 | 9.67 |
| O | 1 | 1.694 | 39.252 | 54.053 | 86.065 | 225 | 34.76 | 9.68 |
| O | 1 | 1.696 | 39.142 | 54.070 | 86.077 | 226 | 34.80 | 9.70 |
| O | 1 | 1.695 | 36.923 | 53.139 | 85.584 | 213 | 32.68 | 9.13 |
| O | 1 | 1.696 | 38.736 | 53.858 | 85.953 | 222 | 34.32 | 9.55 |
| O | 1 | 1.691 | 37.092 | 53.265 | 85.668 | 215 | 32.97 | 9.23 |
| O | 1 | 1.692 | 39.582 | 54.247 | 86.185 | 229 | 35.20 | 9.82 |
| O | 1 | 1.698 | 39.006 | 53.950 | 86.001 | 224 | 34.52 | 9.61 |
| O | 1 | 1.681 | 36.846 | 53.621 | 85.930 | 223 | 33.77 | 9.53 |
| O | 1 | 1.688 | 37.204 | 53.404 | 85.762 | 218 | 33.28 | 9.34 |
| O | 1 | 1.693 | 39.551 | 54.199 | 86.146 | 228 | 35.09 | 9.77 |
| O | 1 | 1.687 | 38.689 | 54.096 | 86.139 | 228 | 34.86 | 9.77 |
| O | 1 | 1.695 | 39.819 | 54.365 | 86.239 | 230 | 35.47 | 9.88 |
| O | 1 | 1.689 | 39.745 | 54.400 | 86.284 | 232 | 35.55 | 9.93 |
| O | 1 | 1.703 | 38.514 | 53.618 | 85.791 | 218 | 33.77 | 9.37 |
| O | 1 | 1.689 | 36.644 | 53.123 | 85.597 | 214 | 32.64 | 9.15 |
| O | 1 | 1.687 | 38.929 | 54.292 | 86.254 | 231 | 35.30 | 9.90 |
| O | 1 | 1.690 | 35.643 | 52.807 | 85.424 | 209 | 31.92 | 8.95 |
| O | 1 | 1.691 | 39.749 | 54.408 | 86.282 | 231 | 35.57 | 9.93 |
| O | 1 | 1.699 | 38.592 | 53.641 | 85.813 | 218 | 33.82 | 9.39 |
| O | 1 | 1.684 | 36.896 | 53.503 | 85.841 | 220 | 33.51 | 9.43 |
| O | 1 | 1.696 | 35.384 | 52.561 | 85.262 | 204 | 31.36 | 8.77 |
| O | 1 | 1.692 | 37.739 | 53.605 | 85.848 | 220 | 33.74 | 9.43 |
| O | 1 | 1.708 | 38.221 | 53.349 | 85.622 | 213 | 33.16 | 9.18 |
| O | 1 | 1.690 | 39.294 | 54.369 | 86.280 | 232 | 35.48 | 9.93 |
| O | 1 | 1.699 | 37.616 | 53.202 | 85.570 | 212 | 32.82 | 9.12 |
| O | 1 | 1.684 | 38.390 | 53.882 | 86.015 | 225 | 34.37 | 9.62 |
| O | 1 | 1.693 | 36.277 | 52.861 | 85.431 | 209 | 32.05 | 8.96 |
| O | 1 | 1.694 | 39.410 | 54.252 | 86.192 | 229 | 35.21 | 9.83 |
| O | 1 | 1.694 | 36.876 | 53.260 | 85.666 | 215 | 32.95 | 9.23 |
| Se | 1 | 1.690 | 24.627 | 47.181 | 82.238 | 612 | 4.06 | 1.13 |
| Se | 1 | 1.684 | 24.604 | 47.293 | 82.314 | 623 | 4.12 | 1.15 |
| Se | 1 | 1.688 | 24.823 | 47.358 | 82.351 | 628 | 4.15 | 1.16 |
| Se | 1 | 1.693 | 24.483 | 47.038 | 82.144 | 599 | 4.00 | 1.11 |
| Se | 1 | 1.687 | 24.587 | 47.267 | 82.298 | 621 | 4.11 | 1.15 |
| Se | 1 | 1.681 | 24.520 | 47.250 | 82.290 | 620 | 4.10 | 1.15 |
| Se | 1 | 1.693 | 24.339 | 47.096 | 82.189 | 606 | 4.02 | 1.12 |
| Se | 1 | 1.689 | 24.821 | 47.312 | 82.319 | 623 | 4.13 | 1.15 |
| Se | 1 | 1.690 | 24.400 | 47.198 | 82.259 | 616 | 4.07 | 1.14 |
| Se | 1 | 1.684 | 24.303 | 47.133 | 82.217 | 610 | 4.04 | 1.13 |
| Se | 1 | 1.687 | 24.686 | 47.209 | 82.255 | 615 | 4.08 | 1.14 |
| Se | 1 | 1.689 | 24.434 | 47.138 | 82.215 | 609 | 4.04 | 1.13 |
| Sr | 1 | 2.582 | 11.104 | 40.001 | 78.175 | 86 | 0.53 | 0.14 |
| Sr | 1 | 2.600 | 11.342 | 40.046 | 78.197 | 89 | 0.55 | 0.14 |
| Sr | 1 | 2.605 | 10.839 | 39.947 | 78.147 | 82 | 0.51 | 0.13 |
| Sr | 1 | 2.601 | 11.243 | 39.987 | 78.168 | 85 | 0.53 | 0.13 |
| Ba | 1 | 2.734 | 9.740 | 39.729 | 78.037 | 105 | 0.27 | 0.07 |
| Ba | 1 | 2.713 | 9.781 | 39.725 | 78.034 | 104 | 0.26 | 0.07 |
| Ba | 1 | 2.745 | 9.606 | 39.684 | 78.013 | 100 | 0.25 | 0.06 |
| Ba | 1 | 2.749 | 9.748 | 39.709 | 78.026 | 103 | 0.26 | 0.07 |
| Ba | 1 | 2.731 | 9.940 | 39.748 | 78.046 | 107 | 0.27 | 0.07 |
| Ba | 1 | 2.705 | 9.990 | 39.772 | 78.058 | 110 | 0.28 | 0.07 |
| Pb | 1 | 2.498 | 6.214 | 39.200 | 77.770 | 71 | 0.08 | 0.02 |
| Pb | 1 | 2.490 | 6.289 | 39.214 | 77.777 | 73 | 0.08 | 0.02 |

### Ordering S18

The phonons are the learned potential's, from a supercell of 2520 atoms and a mesh of 6×6×6 wave vectors. Distances are those of its static structure, with no thermal expansion.

#### Near contacts

Each row is a set of contacts that symmetry makes equal, in the first shell of its two elements. Two elements are listed if their shortest distance is within 1.25 times the larger of their nearest-neighbour distances. A shell ends at the widest gap in their distances that begins within 1.35 times the shortest. σ² is in Å². The last column is the share of the two atoms' separate motion at 300 K that their moving together removes.

| Pair | Length (Å) | In the primitive cell | σ² at 20 K | σ² at 100 K | σ² at 200 K | σ² at 300 K | σ² at 450 K | σ² at 600 K | Correlation |
| --- | --- | --- | --- | --- | --- | --- | --- | --- | --- |
| Se–O | 1.681 | 2 | 0.0016 | 0.0016 | 0.0016 | 0.0017 | 0.0019 | 0.0022 | 90% |
| Se–O | 1.684 | 2 | 0.0016 | 0.0016 | 0.0016 | 0.0017 | 0.0019 | 0.0022 | 91% |
| Se–O | 1.686 | 2 | 0.0016 | 0.0016 | 0.0016 | 0.0017 | 0.0019 | 0.0023 | 89% |
| Se–O | 1.686 | 2 | 0.0016 | 0.0016 | 0.0017 | 0.0017 | 0.0020 | 0.0023 | 89% |
| Se–O | 1.686 | 2 | 0.0016 | 0.0016 | 0.0016 | 0.0017 | 0.0019 | 0.0023 | 91% |
| Se–O | 1.688 | 2 | 0.0016 | 0.0016 | 0.0017 | 0.0018 | 0.0020 | 0.0023 | 90% |
| Se–O | 1.691 | 2 | 0.0016 | 0.0017 | 0.0017 | 0.0018 | 0.0020 | 0.0024 | 91% |
| Se–O | 1.691 | 2 | 0.0016 | 0.0016 | 0.0017 | 0.0018 | 0.0020 | 0.0023 | 90% |
| Se–O | 1.693 | 2 | 0.0017 | 0.0017 | 0.0017 | 0.0018 | 0.0021 | 0.0025 | 91% |
| Se–O | 1.693 | 2 | 0.0016 | 0.0016 | 0.0017 | 0.0017 | 0.0020 | 0.0023 | 96% |
| Se–O | 1.693 | 2 | 0.0016 | 0.0017 | 0.0017 | 0.0018 | 0.0020 | 0.0024 | 89% |
| Se–O | 1.694 | 2 | 0.0016 | 0.0016 | 0.0017 | 0.0018 | 0.0020 | 0.0023 | 95% |
| Se–O | 1.697 | 2 | 0.0017 | 0.0017 | 0.0017 | 0.0018 | 0.0020 | 0.0024 | 94% |
| Se–O | 1.697 | 2 | 0.0017 | 0.0017 | 0.0017 | 0.0018 | 0.0020 | 0.0023 | 90% |
| Se–O | 1.697 | 2 | 0.0017 | 0.0017 | 0.0017 | 0.0018 | 0.0020 | 0.0023 | 95% |
| Se–O | 1.697 | 2 | 0.0017 | 0.0017 | 0.0017 | 0.0018 | 0.0021 | 0.0024 | 91% |
| Se–O | 1.701 | 2 | 0.0017 | 0.0017 | 0.0017 | 0.0019 | 0.0021 | 0.0025 | 91% |
| Se–O | 1.705 | 2 | 0.0017 | 0.0017 | 0.0018 | 0.0019 | 0.0022 | 0.0026 | 89% |
| Sr–O | 2.568 | 2 | 0.0044 | 0.0054 | 0.0078 | 0.0107 | 0.0153 | 0.0200 | 50% |
| Sr–O | 2.581 | 2 | 0.0048 | 0.0061 | 0.0091 | 0.0127 | 0.0182 | 0.0239 | 53% |
| Sr–O | 2.600 | 2 | 0.0049 | 0.0060 | 0.0088 | 0.0121 | 0.0175 | 0.0229 | 51% |
| Sr–O | 2.601 | 2 | 0.0047 | 0.0059 | 0.0088 | 0.0121 | 0.0174 | 0.0229 | 50% |
| Sr–O | 2.619 | 2 | 0.0052 | 0.0067 | 0.0102 | 0.0143 | 0.0206 | 0.0271 | 49% |
| Sr–O | 2.621 | 2 | 0.0051 | 0.0062 | 0.0093 | 0.0130 | 0.0187 | 0.0245 | 49% |
| Sr–O | 2.652 | 2 | 0.0053 | 0.0066 | 0.0100 | 0.0139 | 0.0200 | 0.0264 | 55% |
| Sr–O | 2.659 | 2 | 0.0054 | 0.0068 | 0.0103 | 0.0143 | 0.0206 | 0.0272 | 58% |
| Sr–O | 2.660 | 2 | 0.0055 | 0.0073 | 0.0113 | 0.0158 | 0.0230 | 0.0303 | 50% |
| Sr–O | 2.667 | 2 | 0.0055 | 0.0073 | 0.0114 | 0.0160 | 0.0232 | 0.0305 | 58% |
| Sr–O | 2.677 | 2 | 0.0062 | 0.0081 | 0.0126 | 0.0178 | 0.0259 | 0.0342 | 43% |
| Sr–O | 2.677 | 2 | 0.0060 | 0.0077 | 0.0119 | 0.0168 | 0.0243 | 0.0321 | 42% |
| Sr–O | 2.692 | 2 | 0.0062 | 0.0084 | 0.0132 | 0.0187 | 0.0272 | 0.0359 | 39% |
| Sr–O | 2.723 | 2 | 0.0065 | 0.0088 | 0.0140 | 0.0198 | 0.0289 | 0.0382 | 34% |
| Sr–O | 3.049 | 2 | 0.0224 | 0.0785 | 0.1533 | 0.2287 | 0.3423 | 0.4560 | −27% |
| Sr–O | 3.049 | 2 | 0.0195 | 0.0640 | 0.1242 | 0.1852 | 0.2770 | 0.3689 | −29% |
| Sr–O | 3.130 | 2 | 0.0263 | 0.0968 | 0.1900 | 0.2838 | 0.4249 | 0.5662 | −37% |
| Sr–O | 3.133 | 2 | 0.0228 | 0.0791 | 0.1545 | 0.2306 | 0.3451 | 0.4598 | −39% |
| Ba–O | 2.732 | 2 | 0.0044 | 0.0053 | 0.0076 | 0.0105 | 0.0150 | 0.0196 | 47% |
| Ba–O | 2.738 | 2 | 0.0044 | 0.0052 | 0.0075 | 0.0103 | 0.0148 | 0.0193 | 48% |
| Ba–O | 2.747 | 2 | 0.0049 | 0.0073 | 0.0116 | 0.0164 | 0.0239 | 0.0315 | 48% |
| Ba–O | 2.760 | 2 | 0.0051 | 0.0081 | 0.0133 | 0.0189 | 0.0276 | 0.0365 | 45% |
| Ba–O | 2.775 | 2 | 0.0054 | 0.0089 | 0.0148 | 0.0211 | 0.0310 | 0.0410 | 39% |
| Ba–O | 2.776 | 2 | 0.0050 | 0.0063 | 0.0095 | 0.0133 | 0.0192 | 0.0252 | 40% |
| Ba–O | 2.777 | 2 | 0.0055 | 0.0097 | 0.0164 | 0.0236 | 0.0347 | 0.0459 | 41% |
| Ba–O | 2.784 | 2 | 0.0047 | 0.0056 | 0.0082 | 0.0112 | 0.0161 | 0.0211 | 50% |
| Ba–O | 2.787 | 2 | 0.0052 | 0.0064 | 0.0097 | 0.0134 | 0.0194 | 0.0255 | 42% |
| Ba–O | 2.790 | 2 | 0.0052 | 0.0065 | 0.0098 | 0.0136 | 0.0196 | 0.0258 | 41% |
| Ba–O | 2.796 | 2 | 0.0048 | 0.0057 | 0.0083 | 0.0115 | 0.0165 | 0.0216 | 48% |
| Ba–O | 2.796 | 2 | 0.0048 | 0.0058 | 0.0085 | 0.0117 | 0.0168 | 0.0221 | 42% |
| Ba–O | 2.800 | 2 | 0.0056 | 0.0081 | 0.0129 | 0.0183 | 0.0267 | 0.0352 | 34% |
| Ba–O | 2.800 | 2 | 0.0056 | 0.0080 | 0.0128 | 0.0182 | 0.0266 | 0.0351 | 34% |
| Ba–O | 2.801 | 2 | 0.0051 | 0.0065 | 0.0099 | 0.0138 | 0.0200 | 0.0264 | 37% |
| Ba–O | 2.803 | 2 | 0.0049 | 0.0060 | 0.0091 | 0.0126 | 0.0182 | 0.0239 | 38% |
| Ba–O | 2.803 | 2 | 0.0057 | 0.0082 | 0.0131 | 0.0186 | 0.0271 | 0.0358 | 39% |
| Ba–O | 2.811 | 2 | 0.0058 | 0.0087 | 0.0141 | 0.0202 | 0.0295 | 0.0390 | 35% |
| Ba–O | 2.820 | 2 | 0.0050 | 0.0061 | 0.0090 | 0.0125 | 0.0179 | 0.0236 | 43% |
| Ba–O | 2.827 | 2 | 0.0051 | 0.0065 | 0.0098 | 0.0136 | 0.0196 | 0.0258 | 37% |
| Ba–O | 2.834 | 2 | 0.0051 | 0.0063 | 0.0094 | 0.0130 | 0.0188 | 0.0246 | 41% |
| Ba–O | 2.932 | 2 | 0.0067 | 0.0095 | 0.0157 | 0.0224 | 0.0329 | 0.0435 | 25% |
| Ba–O | 2.933 | 2 | 0.0070 | 0.0109 | 0.0184 | 0.0265 | 0.0390 | 0.0516 | 19% |
| Ba–O | 2.952 | 2 | 0.0068 | 0.0100 | 0.0165 | 0.0237 | 0.0348 | 0.0461 | 21% |
| Ba–O | 2.954 | 2 | 0.0069 | 0.0104 | 0.0175 | 0.0251 | 0.0370 | 0.0489 | 19% |
| Ba–O | 3.081 | 2 | 0.0079 | 0.0128 | 0.0221 | 0.0321 | 0.0474 | 0.0629 | 7% |
| Ba–O | 3.093 | 2 | 0.0078 | 0.0130 | 0.0224 | 0.0326 | 0.0481 | 0.0638 | 4% |
| Pb–O | 2.504 | 2 | 0.0047 | 0.0070 | 0.0112 | 0.0159 | 0.0232 | 0.0306 | 39% |
| Pb–O | 2.547 | 2 | 0.0048 | 0.0074 | 0.0121 | 0.0172 | 0.0251 | 0.0332 | 35% |
| Pb–O | 2.554 | 2 | 0.0060 | 0.0090 | 0.0149 | 0.0214 | 0.0313 | 0.0414 | 30% |
| Pb–O | 2.591 | 2 | 0.0067 | 0.0111 | 0.0190 | 0.0275 | 0.0405 | 0.0537 | 20% |
| Pb–O | 2.824 | 2 | 0.0066 | 0.0108 | 0.0184 | 0.0266 | 0.0391 | 0.0518 | 16% |
| Pb–O | 2.891 | 2 | 0.0070 | 0.0122 | 0.0212 | 0.0307 | 0.0454 | 0.0602 | 10% |
| Pb–O | 2.902 | 2 | 0.0073 | 0.0130 | 0.0229 | 0.0333 | 0.0492 | 0.0652 | −5% |
| Pb–O | 3.067 | 2 | 0.0099 | 0.0223 | 0.0413 | 0.0608 | 0.0905 | 0.1204 | −26% |
| Pb–O | 3.210 | 2 | 0.0105 | 0.0244 | 0.0455 | 0.0672 | 0.1000 | 0.1330 | −29% |

Where a shell is narrow, a measurement sees its thermal σ² and the static variance of its lengths added together. By kind, and split at any gap of over 0.2 Å, these are:

| Pair | Contacts in the primitive cell | Mean length (Å) | Static variance (Å²) | Thermal σ² at 20 K (Å²) | At 300 K | Range of lengths (Å) | Range of σ² at 300 K |
| --- | --- | --- | --- | --- | --- | --- | --- |
| Se–O | 36 | 1.692 | 0.0000 | 0.0016 | 0.0018 | 1.681 to 1.705 | 0.0017 to 0.0019 |
| Sr–O from 2.57 Å | 28 | 2.643 | 0.0019 | 0.0054 | 0.0148 | 2.568 to 2.723 | 0.0107 to 0.0198 |
| Sr–O from 3.05 Å | 8 | 3.090 | 0.0017 | 0.0228 | 0.2321 | 3.049 to 3.133 | 0.1852 to 0.2838 |
| Ba–O | 54 | 2.833 | 0.0087 | 0.0056 | 0.0177 | 2.732 to 3.093 | 0.0103 to 0.0326 |
| Pb–O from 2.50 Å | 8 | 2.549 | 0.0010 | 0.0055 | 0.0205 | 2.504 to 2.591 | 0.0159 to 0.0275 |
| Pb–O from 2.82 Å | 10 | 2.979 | 0.0198 | 0.0083 | 0.0437 | 2.824 to 3.210 | 0.0266 to 0.0672 |

#### Pair distribution

Every pair within 13.5 Å adds a Gaussian of variance σ² at its distance. With ρᵢⱼ(r) the pairs of two elements per Å and per atom, each counted from both of its atoms, ρ the atoms per Å³ and w an element's weight, G(r) = Σ wᵢ·wⱼ·ρᵢⱼ(r)/(⟨w⟩²·r) − 4πr·ρ. Here ρ = 1/16.093. For X-rays w is taken as the atomic number, and for neutrons it is the natural element's scattering length in pymatgen's table. At 300 K, in 1/Å²:

| r (Å) | X-rays | neutrons |
| --- | --- | --- |
| 1.20 | −0.94 | −0.94 |
| 1.30 | −1.02 | −1.01 |
| 1.40 | −1.09 | −1.09 |
| 1.50 | −1.17 | −1.17 |
| 1.60 | −0.89 | −0.49 |
| 1.70 | 2.18 | 6.11 |
| 1.80 | −1.27 | −1.11 |
| 1.90 | −1.48 | −1.48 |
| 2.00 | −1.56 | −1.55 |
| 2.10 | −1.63 | −1.62 |
| 2.20 | −1.68 | −1.67 |
| 2.30 | −1.67 | −1.64 |
| 2.40 | −1.46 | −1.34 |
| 2.50 | −0.93 | −0.18 |
| 2.60 | −0.12 | 1.93 |
| 2.70 | 0.34 | 1.67 |
| 2.80 | 0.29 | 0.82 |
| 2.90 | −0.36 | 0.34 |
| 3.00 | −1.15 | −0.29 |
| 3.10 | −1.56 | −0.68 |
| 3.20 | −1.39 | −0.58 |
| 3.30 | −0.61 | −0.03 |
| 3.40 | 0.59 | 0.59 |
| 3.50 | 2.55 | 1.04 |
| 3.60 | 3.95 | 1.08 |
| 3.70 | 3.71 | 0.66 |
| 3.80 | 2.40 | −0.10 |
| 3.90 | 0.18 | −0.91 |
| 4.00 | −1.52 | −1.11 |
| 4.10 | −1.79 | −0.64 |
| 4.20 | −1.06 | −0.06 |
| 4.30 | 0.42 | 0.36 |
| 4.40 | 2.23 | 0.83 |
| 4.50 | 3.22 | 1.24 |
| 4.60 | 2.83 | 1.22 |
| 4.70 | 1.42 | 0.62 |
| 4.80 | −0.20 | −0.18 |
| 4.90 | −1.31 | −0.59 |
| 5.00 | −1.88 | −0.60 |
| 5.10 | −2.16 | −0.52 |
| 5.20 | −2.22 | −0.54 |
| 5.30 | −1.90 | −0.49 |
| 5.40 | −1.00 | −0.09 |
| 5.50 | 0.13 | 0.46 |
| 5.60 | 0.54 | 0.58 |
| 5.70 | 0.05 | 0.21 |
| 5.80 | −0.60 | −0.17 |
| 5.90 | −1.14 | −0.47 |
| 6.00 | −1.47 | −0.74 |
| 6.10 | −1.32 | −0.83 |
| 6.20 | −0.97 | −0.74 |
| 6.30 | −0.77 | −0.63 |
| 6.40 | −0.39 | −0.41 |
| 6.50 | 0.66 | 0.15 |
| 6.60 | 2.03 | 0.86 |
| 6.70 | 2.60 | 1.15 |
| 6.80 | 1.79 | 0.79 |
| 6.90 | 0.40 | 0.30 |
| 7.00 | −0.39 | 0.21 |
| 7.10 | −0.12 | 0.52 |
| 7.20 | 0.56 | 0.78 |
| 7.30 | 0.77 | 0.65 |
| 7.40 | 0.51 | 0.22 |
| 7.50 | 0.30 | −0.15 |
| 7.60 | 0.48 | −0.25 |
| 7.70 | 1.03 | −0.18 |
| 7.80 | 1.24 | −0.31 |
| 7.90 | 0.40 | −0.70 |
| 8.00 | −0.87 | −0.93 |

#### Kinetic energies and isotopes

An atom's kinetic energy K is half of its share of every mode's energy, and its mean force constant is its mass times its mean square angular frequency. K exceeds the classical 3kT/2 by an amount that, when hot, goes as the force constant over the mass, so among one element's sites the stiffest draws the heavy isotopes most. Modes too soft to count elsewhere are given their classical energy here. For a nominal isotope one unit heavier than the element's mean mass m, whether or not it has one, ln β = (K/kT − 3/2)/(m + 1), to first order in the mass. For the first site below at 300 K that is (54.570/25.852 − 1.5)/(16.00 + 1) = 35.94×10⁻³. Between two phases at equilibrium the difference of their 1000 ln β is the vibrational part of the fractionation, per thousand. In the heaviest elements the nucleus's size matters more.

| Element | Atoms | Nearest neighbour (Å) | K at 20 K (meV) | K at 300 K | K at 600 K | Force constant (N/m) | 1000 ln β at 300 K | At 600 K |
| --- | --- | --- | --- | --- | --- | --- | --- | --- |
| O | 2 | 1.684 | 39.718 | 54.570 | 86.405 | 235 | 35.94 | 10.07 |
| O | 2 | 1.688 | 35.932 | 52.868 | 85.460 | 210 | 32.06 | 8.99 |
| O | 2 | 1.691 | 38.622 | 53.855 | 85.973 | 223 | 34.31 | 9.58 |
| O | 2 | 1.693 | 37.609 | 53.408 | 85.720 | 216 | 33.29 | 9.29 |
| O | 2 | 1.697 | 39.016 | 53.959 | 86.008 | 224 | 34.54 | 9.62 |
| O | 2 | 1.681 | 36.650 | 53.627 | 85.938 | 223 | 33.79 | 9.54 |
| O | 2 | 1.705 | 38.653 | 53.619 | 85.787 | 218 | 33.77 | 9.36 |
| O | 2 | 1.686 | 36.536 | 53.455 | 85.818 | 220 | 33.40 | 9.40 |
| O | 2 | 1.701 | 38.663 | 53.664 | 85.819 | 219 | 33.87 | 9.40 |
| O | 2 | 1.693 | 38.923 | 53.994 | 86.044 | 225 | 34.62 | 9.66 |
| O | 2 | 1.697 | 39.633 | 54.205 | 86.143 | 227 | 35.10 | 9.77 |
| O | 2 | 1.691 | 36.898 | 53.204 | 85.634 | 215 | 32.83 | 9.19 |
| O | 2 | 1.694 | 39.138 | 54.071 | 86.083 | 226 | 34.80 | 9.70 |
| O | 2 | 1.686 | 36.605 | 53.163 | 85.630 | 215 | 32.73 | 9.19 |
| O | 2 | 1.697 | 38.802 | 53.866 | 85.957 | 223 | 34.33 | 9.56 |
| O | 2 | 1.697 | 38.710 | 53.767 | 85.895 | 221 | 34.11 | 9.49 |
| O | 2 | 1.686 | 39.731 | 54.528 | 86.371 | 234 | 35.84 | 10.03 |
| O | 2 | 1.693 | 36.635 | 53.057 | 85.544 | 212 | 32.49 | 9.09 |
| Se | 2 | 1.686 | 24.402 | 47.170 | 82.240 | 613 | 4.06 | 1.13 |
| Se | 2 | 1.691 | 24.625 | 47.181 | 82.238 | 612 | 4.06 | 1.13 |
| Se | 2 | 1.686 | 24.518 | 47.077 | 82.171 | 603 | 4.01 | 1.12 |
| Se | 2 | 1.681 | 24.716 | 47.345 | 82.346 | 628 | 4.14 | 1.16 |
| Se | 2 | 1.686 | 24.486 | 47.193 | 82.250 | 614 | 4.07 | 1.14 |
| Se | 2 | 1.684 | 24.546 | 47.244 | 82.283 | 619 | 4.09 | 1.14 |
| Sr | 2 | 2.581 | 11.216 | 40.034 | 78.191 | 89 | 0.55 | 0.14 |
| Sr | 2 | 2.568 | 11.356 | 40.058 | 78.204 | 90 | 0.56 | 0.14 |
| Ba | 2 | 2.732 | 9.994 | 39.758 | 78.051 | 108 | 0.27 | 0.07 |
| Ba | 2 | 2.775 | 9.724 | 39.701 | 78.022 | 102 | 0.26 | 0.07 |
| Ba | 2 | 2.747 | 9.507 | 39.674 | 78.009 | 99 | 0.25 | 0.06 |
| Pb | 2 | 2.504 | 6.285 | 39.219 | 77.780 | 74 | 0.08 | 0.02 |

### Limits

As a test, six supercells were drawn from the harmonic phonons' own distribution of displacements, with zero-point motion. This is the rms force that the harmonic constants miss in them, as a share of the whole, at the first of 100, 300 and 600 K where it passes 40%. The test's supercell is smaller than the phonons', and has harmonic constants of its own. A large share need not shift an element's mean frequency much.

| T (K) | All atoms of ordering F1-1 | O | Se | Sr | Ba | Pb |
| --- | --- | --- | --- | --- | --- | --- |
| 300 | 33% | 35% | 27% | 62% | 31% | 38% |
| 600 | 44% | 47% | 34% | 71% | 54% | 59% |

| T (K) | All atoms of ordering F1-24 | O | Se | Sr | Ba | Pb |
| --- | --- | --- | --- | --- | --- | --- |
| 300 | 28% | 30% | 24% | 48% | 31% | 52% |

| T (K) | All atoms of ordering F1-209 | O | Se | Pb | Ba | Sr |
| --- | --- | --- | --- | --- | --- | --- |
| 300 | 25% | 27% | 23% | 43% | 29% | 31% |

| T (K) | All atoms of ordering S18 | O | Se | Sr | Ba | Pb |
| --- | --- | --- | --- | --- | --- | --- |
| 300 | 28% | 29% | 24% | 41% | 28% | 61% |

The motion is harmonic, so the peaks are symmetric. These values have no error bar of their own. With the force constants interpolated between the supercell's own wave vectors, ordering S18 has imaginary modes down to 0.88i THz, which are left out of any sum that meets them. At Γ, where nothing is interpolated, the lowest is 0.73i THz. So the structure may distort when cold, and values that hang on the lowest modes are unsure. In ordering F1-1 44% of the rms force at 600 K isn't harmonic, so its values at that temperature and above are rough. For Sr in ordering F1-1 62% of the rms force isn't harmonic at 300 K, so that element's motion is rough from there. For Pb in ordering F1-24 52% of the rms force isn't harmonic at 300 K, so that element's motion is rough from there. For Pb in ordering F1-209 43% of the rms force isn't harmonic at 300 K, so that element's motion is rough from there. For Pb in ordering S18 61% of the rms force isn't harmonic at 300 K, so that element's motion is rough from there. No separate long-range electric term is added to the phonons, so the splitting of longitudinal from transverse optical modes is missing at Γ and rough near it.

## Optical properties of Ba3Sr2PbSe6O18 in polymorph F1

Values are weighted means over 3 orderings of this polymorph, ordering F1-1 (P1) (42%), ordering F1-24 (P1) (29%) and ordering F1-209 (P1) (22%), which together stand for 93% of its weight at 300 K. Each one's share includes the orderings that it stands for, which have no DFT of their own.

### Ordering F1-1 (P1)

#### Set-up

The cell has 60 atoms, and these vectors in Å, which fix the axes x, y and z and all fractional coordinates: a₁ = (8.6704, -0.0073, -0.0060); a₂ = (-1.5192, 10.5827, -0.0144); a₃ = (-0.4604, -3.3539, 10.5810). The ground state is that of r²SCAN+rVV10 in VASP, at 600 eV on a 2×2×2 mesh, with 420 valence electrons.

```
       N       E                     dE             d eps       ncg     rms          rms(c)
DAV:   1    -0.848352001046E+03   -0.84835E+03   -0.10907E+01  6264   0.161E+01    0.161E+01
DAV:   2    -0.848353052540E+03   -0.10515E-02   -0.99400E-01  7176   0.426E+00    0.923E+00
DAV:   3    -0.848357514176E+03   -0.44616E-02   -0.46720E-01  7456   0.281E+00    0.161E+00
DAV:   4    -0.848334494961E+03    0.23019E-01   -0.95371E-02  7376   0.139E+00    0.681E-01
DAV:   5    -0.848333541719E+03    0.95324E-03   -0.49218E-02  7936   0.823E-01    0.253E-01
DAV:   6    -0.848333254533E+03    0.28719E-03   -0.32139E-03  7384   0.331E-01    0.154E-01
DAV:   7    -0.848333391424E+03   -0.13689E-03   -0.19808E-03  7768   0.173E-01    0.100E-01
DAV:   8    -0.848333325194E+03    0.66231E-04   -0.26794E-04  6264   0.110E-01    0.231E-02
DAV:   9    -0.848333338094E+03   -0.12901E-04   -0.13541E-04  5488   0.390E-02
   1 F= -.84833334E+03 E0= -.84833334E+03  d E =-.187707E-59
```

Its density was then held while many empty bands were found on other meshes. ε₂ is the sum of the squared dipoles of all the vertical transitions at each energy, integrated by tetrahedra, and ε₁ follows from it by the Kramers–Kronig relation. This treats electrons and holes as independent, so it has no excitons, no local fields and no transitions that need a phonon. These are the optical run's main settings.

```
ENCUT = 600
NBANDS = 482
ISMEAR = -5
SIGMA = 0.03
METAGGA = R2SCAN
LUSE_VDW = True
BPARAM = 11.95
CPARAM = 0.0093
ICHARG = 11
LOPTICS = True
OMEGAMAX = 120
NEDOS = 12001
CSHIFT = 1e-06
```

#### Convergence

On the 2×2×2 mesh VASP's real part begins with the static tensor:

```
  frequency dependent      REAL DIELECTRIC FUNCTION (independent particle, no local field effects) density-density
     E(ev)        X           Y           Z          XY          YZ          ZX
    0.000000    3.560179    3.707434    3.802653   -0.211499   -0.150479   -0.098406
```

On the 3×2×2 mesh VASP's real part begins with the static tensor:

```
  frequency dependent      REAL DIELECTRIC FUNCTION (independent particle, no local field effects) density-density
     E(ev)        X           Y           Z          XY          YZ          ZX
    0.000000    3.561914    3.710758    3.805807   -0.211600   -0.151292   -0.098270
```

| Mesh | Distinct points | Bands | Complete to (eV) | Least direct gap (eV) | ε₁(0) along x | Along y | Along z | Mean |
| --- | --- | --- | --- | --- | --- | --- | --- | --- |
| 2×2×2 | 8 | 496 | 22.07 | 4.186 | 3.560 | 3.707 | 3.803 | 3.690 |
| 3×2×2 | 8 | 496 | 22.03 | 4.186 | 3.562 | 3.711 | 3.806 | 3.693 |

A run is complete up to its top band's lowest level, measured from the valence top. VASP rounds the number of bands up to suit its processors, so two meshes can have unlike numbers. The finer mesh is the one used from here on. As a check, the static limit was also summed directly from the dipoles at the mesh's points, as ε = 1 + (8π e²/V) Σ w r²/ΔE, where r² is the squared dipole as a mean over x, y and z, with e² = 14.400 eV Å, V = 970.28 Å³ and w each point's weight with its spins. That gives 3.690, against 3.693 from VASP. Up to 20 eV, where both runs are complete, this sum is 3.510 on the coarser mesh and 3.510 on the finer. The table shows how this sum and the oscillator strengths build up with the transitions' energy.

| Up to (eV) | ε₁(0) so far | Electrons' worth of strength |
| --- | --- | --- |
| 5 | 1.086 | 1.37 |
| 6 | 1.425 | 8.65 |
| 7 | 1.766 | 18.78 |
| 8 | 2.039 | 29.49 |
| 9 | 2.265 | 41.07 |
| 10 | 2.557 | 59.66 |
| 11 | 2.772 | 76.18 |
| 12 | 2.928 | 90.65 |
| 14 | 3.121 | 113.25 |
| 16 | 3.249 | 133.47 |
| 18 | 3.370 | 158.13 |
| 20 | 3.510 | 193.76 |
| 22 | 3.585 | 216.78 |
| 24 | 3.635 | 235.65 |
| 26 | 3.668 | 249.73 |
| 28 | 3.676 | 253.78 |
| 30 | 3.681 | 256.65 |
| all | 3.690 | 264.36 |

A complete set of bands would give about the cell's 420 electrons, so 156 are missing, all in transitions above 22.03 eV. One electron's strength at the energy ΔE adds (4π e² ħ²/mV)/ΔE² = 1.42 eV²/ΔE² to the static permittivity. So the permittivity here is too low, by at most 156 × 1.42/22.03² = 0.46, and by less as far as those transitions lie higher.

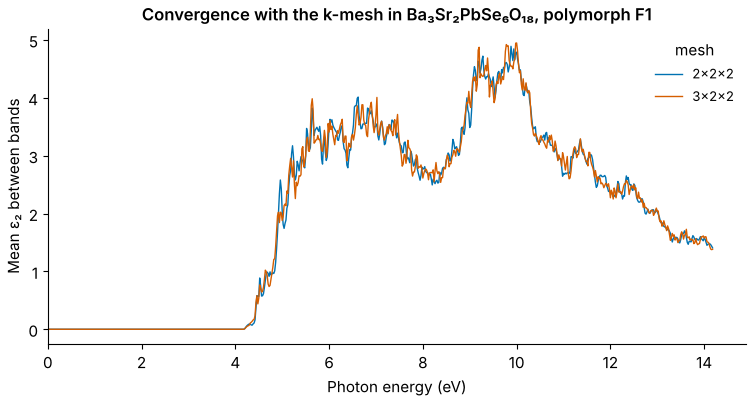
Ordering F1-1 (P1). The mean ε₂ of transitions between bands on each k-mesh, as calculated, with no shift and no further smoothing.

#### The gap

The band edges were sought on the finer mesh and in a further run at the held density, at Γ and at the band edges' own points. These are VASP's levels in eV round the gap, where the edges and the least direct gap lie.

```
 k-point     2 :       0.3333    0.0000    0.5000
  band No.  band energies     occupation
    209       2.5416      2.00000
    210       2.7383      2.00000
    211       6.9289      0.00000
    212       7.1139      0.00000
 k-point     1 :       0.0000    0.0000    0.5000
  band No.  band energies     occupation
    209       2.5337      2.00000
    210       2.7162      2.00000
    211       6.9018      0.00000
    212       6.9687      0.00000
```

So r²SCAN+rVV10 has the valence top at (0.333, 0, 0.5) and the conduction bottom at (0, 0, 0.5), and its gap is 6.9018 − 2.7383 = 4.163 eV. The least direct gap is 4.186 eV, at (0, 0, 0.5).

A semilocal functional tends to make gaps too narrow, so the levels were calculated again in the hybrid HSE06. A gap needs fewer k-points than a spectrum does. It was run at 500 eV on a 2×2×2 mesh, with the band edges' own points added at no weight where the mesh lacks them. r²SCAN was run first with the same settings and no rVV10, to give the starting orbitals and a gap to compare with.

```
 k-point     6 :       0.5000    0.0000    0.5000
  band No.  band energies     occupation
    209       2.5587      2.00000
    210       2.7555      2.00000
    211       6.9837      0.00000
    212       7.2363      0.00000
 k-point     5 :       0.0000    0.0000    0.5000
  band No.  band energies     occupation
    209       2.5496      2.00000
    210       2.7312      2.00000
    211       6.9453      0.00000
    212       7.0115      0.00000
```

Its gap is 6.9453 − 2.7555 = 4.190 eV, and its least direct gap among these few points 4.214 eV. The hybrid then took these settings and cycles.

```
ENCUT = 500
NBANDS = 256
GGA = PE
LHFCALC = True
HFSCREEN = 0.20787
PRECFOCK = Fast
```

```
       N       E                     dE             d eps       ncg     rms          rms(c)
DAV:   1    -0.471962663680E+03   -0.47196E+03   -0.13175E+01  6624   0.165E+01    0.558E+00
DAV:   2    -0.472015412097E+03   -0.52748E-01   -0.74242E-01  7760   0.377E+00    0.726E+00
DAV:   3    -0.471972325659E+03    0.43086E-01   -0.11256E-01  7920   0.180E+00    0.704E+00
DAV:   4    -0.471953322700E+03    0.19003E-01   -0.31535E-02  7296   0.100E+00    0.574E+00
DAV:   5    -0.471945997525E+03    0.73252E-02   -0.10527E-02  5312   0.565E-01    0.446E+00
DAV:   6    -0.471943205969E+03    0.27916E-02   -0.38658E-03  4256   0.345E-01    0.340E+00
DAV:   7    -0.471942091301E+03    0.11147E-02   -0.17328E-03  3344   0.241E-01    0.258E+00
DAV:   8    -0.471941663796E+03    0.42750E-03   -0.12139E-03  3312   0.202E-01
   1 F= -.47194166E+03 E0= -.47194166E+03  d E =-.334876E-54
```

These are its levels at every point that was run.

```
 k-point     1 :       0.0000    0.0000    0.0000
  band No.  band energies     occupation
    209       2.0670      2.00000
    210       2.1017      2.00000
    211       7.3716      0.00000
    212       7.4178      0.00000
 k-point     2 :       0.5000    0.0000    0.0000
  band No.  band energies     occupation
    209       1.9894      2.00000
    210       2.1877      2.00000
    211       7.3334      0.00000
    212       7.3762      0.00000
 k-point     3 :       0.0000    0.5000    0.0000
  band No.  band energies     occupation
    209       2.0644      2.00000
    210       2.1194      2.00000
    211       7.3861      0.00000
    212       7.4639      0.00000
 k-point     4 :       0.5000    0.5000    0.0000
  band No.  band energies     occupation
    209       1.9805      2.00000
    210       2.1380      2.00000
    211       7.3726      0.00000
    212       7.4185      0.00000
 k-point     5 :       0.0000    0.0000    0.5000
  band No.  band energies     occupation
    209       1.9821      2.00000
    210       2.1716      2.00000
    211       7.2554      0.00000
    212       7.3383      0.00000
 k-point     6 :       0.5000    0.0000    0.5000
  band No.  band energies     occupation
    209       1.9529      2.00000
    210       2.1866      2.00000
    211       7.2953      0.00000
    212       7.5567      0.00000
 k-point     7 :       0.0000    0.5000    0.5000
  band No.  band energies     occupation
    209       2.0704      2.00000
    210       2.1361      2.00000
    211       7.3368      0.00000
    212       7.4330      0.00000
 k-point     8 :       0.5000    0.5000    0.5000
  band No.  band energies     occupation
    209       2.0518      2.00000
    210       2.1373      2.00000
    211       7.3092      0.00000
    212       7.3222      0.00000
 k-point     9 :       0.3333    0.0000    0.5000
  band No.  band energies     occupation
    209       1.9685      2.00000
    210       2.1858      2.00000
    211       7.2810      0.00000
    212       7.4841      0.00000
```

The valence top lies at (0.5, 0, 0) and the conduction bottom at (0, 0, 0.5), so the gap is 7.2554 − 2.1877 = 5.068 eV. Among these points the least direct gap is 5.084 eV, at (0, 0, 0.5). At the same settings the hybrid thus changes the gap by +0.878 eV. Those settings, with no rVV10, a lower cutoff and fewer points, take the gap from r²SCAN+rVV10's 4.163 to 4.190 eV, which no error bar here covers. Against the gap of the spectrum's own bands, HSE06's lies 5.0677 − 4.1635 = 0.9042 eV higher. Moving all their empty levels up by that puts their least direct gap at 4.186 + 0.904 = 5.09 eV.

For an error bar both were run again on a 1×1×1 mesh. First r²SCAN, then HSE06:

```
 k-point     2 :       0.3333    0.0000    0.5000
  band No.  band energies     occupation
    209       2.5595      2.00000
    210       2.7576      2.00000
    211       6.9710      0.00000
    212       7.1613      0.00000
 k-point     3 :       0.0000    0.0000    0.5000
  band No.  band energies     occupation
    209       2.5526      2.00000
    210       2.7362      2.00000
    211       6.9462      0.00000
    212       7.0139      0.00000
```

```
 k-point     2 :       0.3333    0.0000    0.5000
  band No.  band energies     occupation
    209       1.9763      2.00000
    210       2.1954      2.00000
    211       7.2790      0.00000
    212       7.4839      0.00000
 k-point     3 :       0.0000    0.0000    0.5000
  band No.  band energies     occupation
    209       1.9690      2.00000
    210       2.1592      2.00000
    211       7.2636      0.00000
    212       7.3472      0.00000
```

Here the gaps are 6.9462 − 2.7576 = 4.189 eV and 7.2636 − 2.1954 = 5.068 eV, so the hybrid's change is +0.880 eV. HSE06's gaps on the two meshes differ by |5.0677 − 5.0682| = 0.0005 eV.

Heavy atoms' orbitals make up part of the band edges, so r²SCAN was also run with spinors and spin–orbit coupling, self-consistently on a 2×1×1 mesh with the band edges' own points added. These are the edges without the coupling, and then with it, where each level holds one electron.

```
 k-point     3 :       0.3333    0.0000    0.5000
  band No.  band energies     occupation
    209       2.5586      2.00000
    210       2.7541      2.00000
    211       6.9703      0.00000
    212       7.1598      0.00000
 k-point     4 :       0.0000    0.0000    0.5000
  band No.  band energies     occupation
    209       2.5512      2.00000
    210       2.7324      2.00000
    211       6.9459      0.00000
    212       7.0123      0.00000
```

```
 k-point     3 :       0.3333    0.0000    0.5000
  band No.  band energies     occupation
    417       2.5565      1.00000
    418       2.5567      1.00000
    419       2.7560      1.00000
    420       2.7561      1.00000
    421       6.8689      0.00000
    422       6.8700      0.00000
    423       6.9882      0.00000
    424       6.9947      0.00000
 k-point     4 :       0.0000    0.0000    0.5000
  band No.  band energies     occupation
    417       2.5535      1.00000
    418       2.5535      1.00000
    419       2.7357      1.00000
    420       2.7357      1.00000
    421       6.8539      0.00000
    422       6.8539      0.00000
    423       6.9672      0.00000
    424       6.9672      0.00000
```

The gap goes from 6.9459 − 2.7541 = 4.192 eV to 6.8539 − 2.7561 = 4.098 eV, a change of -0.094 eV. Added to HSE06's gap, that gives 4.97 eV. The spectrum below leaves the coupling out.

#### Which transitions are allowed

A transition's oscillator strength along an axis is f = ΔE |r|² / (ħ²/2m), with r the dipole between its two states, read from VASP's file WAVEDER. It is added up over degenerate levels, for one spin. ħ²/2m is 3.810 eV Å². Here and below, physical constants are CODATA's. V1 is the highest filled band and C1 the lowest empty one. Here a transition counts as allowed if f reaches 0.05 along some axis, as forbidden if it stays under 0.001, and as weak in between. These are the lowest at the points of the further run, among those from at most the 11 highest filled bands to at most the 7 lowest empty ones, with r²SCAN+rVV10's own energies.

At (0, 0, 0.5):

| ΔE (eV) | From | To | r² along x, y, z (Å²) | f along x | f along y | f along z | Kind |
| --- | --- | --- | --- | --- | --- | --- | --- |
| 4.186 | V1 (O p 71% and Pb s 13%) | C1 (O p 42%, Se p 26% and Se d 14%) | 0.0200, 0.0215, 0.0044 | 0.0220 | 0.0236 | 0.0049 | weak |
| 4.252 | V1 (O p 71% and Pb s 13%) | C2 (O p 42%, Se p 28% and Se d 16%) | 0.0000, 0.0001, 0.0001 | 0.0000 | 0.0002 | 0.0001 | forbidden |
| 4.368 | V2 (O p 70% and Pb s 13%) | C1 (O p 42%, Se p 26% and Se d 14%) | 0.0003, 0.0003, 0.0000 | 0.0003 | 0.0004 | 0.0000 | forbidden |
| 4.398 | V3 (O p 74% and Se p 13%) | C1 (O p 42%, Se p 26% and Se d 14%) | 0.0006, 0.0006, 0.0002 | 0.0006 | 0.0006 | 0.0002 | forbidden |
| 4.435 | V2 (O p 70% and Pb s 13%) | C2 (O p 42%, Se p 28% and Se d 16%) | 0.0039, 0.0230, 0.0006 | 0.0045 | 0.0267 | 0.0006 | weak |
| 4.465 | V3 (O p 74% and Se p 13%) | C2 (O p 42%, Se p 28% and Se d 16%) | 0.0704, 0.0852, 0.0146 | 0.0825 | 0.0999 | 0.0171 | allowed |
| 4.508 | V4 (O p 70% and Se p 16%) | C1 (O p 42%, Se p 26% and Se d 14%) | 0.1305, 0.0747, 0.0091 | 0.1545 | 0.0883 | 0.0107 | allowed |
| 4.511 | V1 (O p 71% and Pb s 13%) | C3 (O p 41%, Se p 27% and Se d 14%) | 0.0010, 0.0002, 0.0001 | 0.0012 | 0.0002 | 0.0001 | weak |
| 4.575 | V4 (O p 70% and Se p 16%) | C2 (O p 42%, Se p 28% and Se d 16%) | 0.0021, 0.0003, 0.0008 | 0.0026 | 0.0004 | 0.0010 | weak |
| 4.587 | V1 (O p 71% and Pb s 13%) | C4 (O p 44%, Se p 29% and Se d 15%) | 0.0001, 0.0005, 0.0000 | 0.0001 | 0.0006 | 0.0000 | forbidden |
| 4.592 | V5+6 (O p 75% and Se p 15%) | C1 (O p 42%, Se p 26% and Se d 14%) | 0.0028, 0.0014, 0.0002 | 0.0033 | 0.0017 | 0.0002 | weak |
| 4.650 | V7 (O p 75% and Se p 14%) | C1 (O p 42%, Se p 26% and Se d 14%) | 0.0059, 0.0087, 0.0198 | 0.0072 | 0.0106 | 0.0242 | weak |

At (0.333, 0, 0.5):

| ΔE (eV) | From | To | r² along x, y, z (Å²) | f along x | f along y | f along z | Kind |
| --- | --- | --- | --- | --- | --- | --- | --- |
| 4.191 | V1 (O p 71% and Pb s 11%) | C1 (O p 46%, Se p 25% and Se d 14%) | 0.0027, 0.0114, 0.0001 | 0.0029 | 0.0125 | 0.0002 | weak |
| 4.376 | V1 (O p 71% and Pb s 11%) | C2 (O p 41%, Se p 28% and Se d 14%) | 0.0008, 0.0003, 0.0017 | 0.0009 | 0.0003 | 0.0020 | weak |
| 4.387 | V2 (O p 71% and Se p 12%) | C1 (O p 46%, Se p 25% and Se d 14%) | 0.0115, 0.0096, 0.0023 | 0.0132 | 0.0110 | 0.0026 | weak |
| 4.458 | V1 (O p 71% and Pb s 11%) | C3 (O p 37%, Se p 29% and Se d 13%) | 0.0021, 0.0038, 0.0028 | 0.0024 | 0.0044 | 0.0033 | weak |
| 4.467 | V3 (O p 71% and Pb s 12%) | C1 (O p 46%, Se p 25% and Se d 14%) | 0.0065, 0.0069, 0.0025 | 0.0077 | 0.0081 | 0.0029 | weak |
| 4.512 | V4 (O p 73% and Se p 15%) | C1 (O p 46%, Se p 25% and Se d 14%) | 0.0027, 0.0059, 0.0047 | 0.0032 | 0.0069 | 0.0056 | weak |
| 4.572 | V2 (O p 71% and Se p 12%) | C2 (O p 41%, Se p 28% and Se d 14%) | 0.0041, 0.0059, 0.0006 | 0.0049 | 0.0071 | 0.0007 | weak |
| 4.576 | V1 (O p 71% and Pb s 11%) | C4 (O p 39%, Se p 29% and Se d 12%) | 0.0009, 0.0001, 0.0033 | 0.0011 | 0.0001 | 0.0040 | weak |
| 4.576 | V5 (O p 74% and Se p 15%) | C1 (O p 46%, Se p 25% and Se d 14%) | 0.0002, 0.0012, 0.0005 | 0.0002 | 0.0014 | 0.0006 | weak |
| 4.652 | V3 (O p 71% and Pb s 12%) | C2 (O p 41%, Se p 28% and Se d 14%) | 0.0005, 0.0002, 0.0046 | 0.0006 | 0.0002 | 0.0056 | weak |
| 4.653 | V6 (O p 78% and Se p 12%) | C1 (O p 46%, Se p 25% and Se d 14%) | 0.0001, 0.0041, 0.0008 | 0.0001 | 0.0050 | 0.0010 | weak |
| 4.655 | V1 (O p 71% and Pb s 11%) | C5 (O p 39%, Se p 29% and Se d 14%) | 0.0094, 0.0246, 0.0002 | 0.0115 | 0.0300 | 0.0003 | weak |

At Γ:

| ΔE (eV) | From | To | r² along x, y, z (Å²) | f along x | f along y | f along z | Kind |
| --- | --- | --- | --- | --- | --- | --- | --- |
| 4.371 | V1 (O p 69% and Pb s 17%) | C1 (O p 36%, Se p 30% and Se d 13%) | 0.0210, 0.0003, 0.0048 | 0.0241 | 0.0003 | 0.0055 | weak |
| 4.386 | V2 (O p 71% and Pb s 14%) | C1 (O p 36%, Se p 30% and Se d 13%) | 0.0002, 0.0001, 0.0000 | 0.0002 | 0.0001 | 0.0001 | forbidden |
| 4.406 | V1 (O p 69% and Pb s 17%) | C2 (O p 44%, Se p 27% and Se d 16%) | 0.0007, 0.0000, 0.0002 | 0.0008 | 0.0000 | 0.0003 | forbidden |
| 4.422 | V2 (O p 71% and Pb s 14%) | C2 (O p 44%, Se p 27% and Se d 16%) | 0.0042, 0.0070, 0.0051 | 0.0048 | 0.0081 | 0.0060 | weak |
| 4.429 | V1 (O p 69% and Pb s 17%) | C3 (O p 38%, Se p 30% and Se d 15%) | 0.0003, 0.0002, 0.0000 | 0.0004 | 0.0002 | 0.0001 | forbidden |
| 4.445 | V2 (O p 71% and Pb s 14%) | C3 (O p 38%, Se p 30% and Se d 15%) | 0.0220, 0.0030, 0.0180 | 0.0257 | 0.0035 | 0.0210 | weak |
| 4.511 | V3 (O p 75% and Se p 14%) | C1 (O p 36%, Se p 30% and Se d 13%) | 0.0025, 0.0006, 0.0000 | 0.0030 | 0.0008 | 0.0000 | weak |
| 4.546 | V3 (O p 75% and Se p 14%) | C2 (O p 44%, Se p 27% and Se d 16%) | 0.0430, 0.0236, 0.0014 | 0.0513 | 0.0282 | 0.0017 | allowed |
| 4.554 | V4 (O p 74% and Se p 14%) | C1 (O p 36%, Se p 30% and Se d 13%) | 0.0534, 0.0432, 0.0189 | 0.0638 | 0.0516 | 0.0226 | allowed |
| 4.561 | V1 (O p 69% and Pb s 17%) | C4 (O p 40%, Se p 29% and Se d 15%) | 0.0013, 0.0072, 0.0076 | 0.0016 | 0.0086 | 0.0091 | weak |
| 4.569 | V3 (O p 75% and Se p 14%) | C3 (O p 38%, Se p 30% and Se d 15%) | 0.0150, 0.0117, 0.0274 | 0.0180 | 0.0140 | 0.0329 | weak |
| 4.575 | V5 (O p 69% and Se p 18%) | C1 (O p 36%, Se p 30% and Se d 13%) | 0.0024, 0.0011, 0.0006 | 0.0029 | 0.0013 | 0.0007 | weak |

The lowest transition, at (0, 0, 0.5), goes from O p 71% and Pb s 13% to O p 42%, Se p 26% and Se d 14%. It is weak, with f = 0.024 along y. The lowest allowed one at the points listed lies 0.279 eV higher, at (0, 0, 0.5).

#### The spectrum

These are rows of VASP's imaginary part, every 0.1 eV and then every 0.5, on the 3×2×2 mesh, from just under the gap, before any shift.

```
  frequency dependent IMAGINARY DIELECTRIC FUNCTION (independent particle, no local field effects) density-density
     E(ev)      X         Y         Z        XY        YZ        ZX
    3.900000    0.000000    0.000000    0.000000    0.000000    0.000000    0.000000
    4.000000    0.000000    0.000000    0.000000    0.000000    0.000000    0.000000
    4.100000    0.000000    0.000000    0.000000    0.000000    0.000000    0.000000
    4.200000    0.009459    0.012589    0.009042   -0.007220    0.000762   -0.004149
    4.300000    0.065762    0.045317    0.081584   -0.004608   -0.015093   -0.039536
    4.400000    0.097176    0.126314    0.291207   -0.049962   -0.126173    0.034350
    4.500000    0.431322    0.476703    0.662388   -0.306205   -0.075308   -0.210919
    4.600000    0.714112    0.722701    0.769004   -0.389651    0.182314   -0.391778
    4.700000    0.751091    0.823962    0.684176   -0.295618    0.278214   -0.281794
    4.800000    1.068325    1.101274    0.994971   -0.477932    0.192964   -0.467853
    4.900000    2.101646    2.293415    1.503949    0.783245    0.496321   -0.425713
    5.000000    1.550823    1.846428    2.213941   -0.434482   -0.037750   -0.449806
    5.100000    2.047247    2.926012    2.689638   -0.607792   -0.401832    0.032404
    5.200000    2.207647    3.556445    2.942786   -0.270089   -1.002550    0.110790
    5.300000    2.247085    2.835431    2.561396    0.079911   -0.559084    0.042245
    5.400000    1.883203    3.062535    2.967732   -0.050881   -1.142812    0.630885
    5.500000    2.425919    3.225535    3.249468    0.209378   -0.805606   -0.054409
    5.600000    2.881320    4.101558    3.222397    0.028792   -1.223760   -0.289667
    5.700000    2.751553    3.617894    3.503605   -0.599535   -1.038514    0.085083
    5.800000    2.685116    4.247785    2.925685   -0.222789   -0.781835    0.036614
    5.900000    2.924112    3.427309    4.035280    0.017976    0.088582    0.047561
    6.000000    2.986141    3.507618    3.369953   -0.324712   -0.401762   -0.152191
    6.100000    2.914876    3.290088    3.630091   -0.245659   -0.520132   -0.076656
    6.200000    3.150383    4.002257    3.005592   -0.334139   -0.394573   -0.142227
    6.300000    3.060045    3.159370    3.420694   -0.580353   -0.265172    0.164135
    6.400000    2.782837    3.363085    3.276903   -0.398970   -0.110892   -0.025039
    6.500000    3.116239    3.496849    3.535025   -0.009621   -0.301949    0.086252
    6.600000    3.837194    3.294799    4.288787   -0.056773   -0.281086   -0.191537
    6.700000    3.900664    3.540151    4.131982   -0.422552   -0.419226   -0.051753
    6.800000    2.875842    3.198990    3.915622   -0.713457   -0.252120   -0.289223
    6.900000    3.865694    3.442758    4.387588   -0.810834    0.066773   -0.802097
    7.000000    3.233245    3.571284    4.000454   -0.859466   -0.208515   -0.589410
    7.100000    2.949485    3.508684    4.089118   -1.060383   -0.616744   -0.636648
    7.200000    2.806320    3.520080    3.847337   -1.019838   -0.581904   -0.487709
    7.300000    2.848005    3.920322    3.999872   -1.106772   -0.444212   -0.713976
    7.400000    3.170596    3.881514    3.996292   -0.914083   -0.400924   -0.377804
    7.500000    2.516747    3.381707    3.681486   -0.986275   -0.640423   -0.204215
    7.600000    2.706768    2.971406    3.509047   -0.837924   -0.460428   -0.357243
    7.700000    2.873517    3.029421    3.493153   -0.943987   -0.807837   -0.176831
    7.800000    2.544955    2.740277    2.927053   -0.585224   -0.395902   -0.459251
    7.900000    2.449355    2.697888    3.209967   -0.628902   -0.501966   -0.197061
    8.000000    2.278064    2.581532    2.975075   -0.429462   -0.184023   -0.219606
    8.100000    2.460115    2.683412    3.046758   -0.776971   -0.257920   -0.343689
    8.200000    2.370415    2.738837    3.007600   -0.753587   -0.101724   -0.323325
    8.300000    2.539529    2.322232    3.277903   -0.763387   -0.032441   -0.512511
    8.400000    2.415232    2.388579    2.952876   -0.782044   -0.147180   -0.520903
    8.500000    2.847210    2.608461    3.435487   -0.906681   -0.064660   -0.572117
    8.600000    2.677487    2.635272    3.109821   -0.914472   -0.039810   -0.499744
    8.700000    2.733551    2.841908    3.441758   -0.847357   -0.260676   -0.487884
    8.800000    2.978294    2.922735    3.549010   -1.015835    0.058253   -1.134486
    8.900000    3.167689    3.443574    4.368682   -0.940979   -0.067658   -1.165387
    9.000000    3.944191    3.170317    4.692319   -1.148378    0.538231   -0.638953
    9.100000    4.509979    3.552825    4.816840   -0.765055    0.277370   -0.125000
    9.200000    5.415817    3.567290    5.789956   -0.174491    0.337950    1.408373
    9.300000    4.770127    3.770827    4.743885   -0.290711    0.378982    0.537417
    9.400000    4.932422    3.956634    4.611977   -0.080131    0.031397    0.996326
    9.500000    4.071263    3.533120    4.383251   -0.161468    0.019114    0.202294
    9.600000    4.410891    3.599981    4.730699   -0.392867   -0.033174    0.343431
    9.700000    4.468007    4.331707    4.508112   -0.157952   -0.185909    0.436807
    9.800000    4.727389    5.274907    4.580403    0.059702    0.031518   -0.026968
    9.900000    4.769214    4.750049    4.188381    0.075647    0.017353    0.555659
   10.000000    4.962074    4.804152    5.131078    0.271894   -0.087120   -0.097482
   10.100000    4.614731    3.966075    4.364166   -0.145707    0.077753   -0.149111
   10.200000    4.049299    4.881054    3.937622    0.352614    0.011703    0.001160
   10.300000    3.747506    3.700590    3.814068    0.111104   -0.009576    0.039600
   10.400000    3.422016    3.489229    3.409277    0.229808   -0.254411   -0.004149
   10.500000    3.430483    3.269030    3.275894   -0.108129    0.162885   -0.367456
   10.600000    3.166270    3.369932    3.072207   -0.267661   -0.022818   -0.547780
   10.700000    3.601276    3.377113    3.337943   -0.134955    0.180922   -0.585242
   10.800000    2.862931    3.250118    3.243447   -0.112781    0.081079   -0.213827
   10.900000    2.866482    3.235285    3.296174    0.022989   -0.235622   -0.287314
   11.000000    2.955657    2.854395    2.945075   -0.031566   -0.203331   -0.033674
   11.100000    2.493404    2.878827    2.723987    0.059372   -0.088558   -0.020740
   11.200000    3.075553    3.378719    2.704052   -0.111120   -0.190561   -0.322990
   11.300000    2.772458    3.275526    3.102584    0.203978   -0.242139   -0.089943
   11.400000    2.877276    3.528748    2.812154    0.198446   -0.360023   -0.066659
   11.500000    3.052512    2.949004    2.829536    0.153152    0.075872    0.015980
   11.600000    3.012797    2.816128    2.722699    0.235339    0.028615    0.142155
   11.700000    2.702453    2.733840    2.504036    0.103840    0.145737    0.447627
   11.800000    2.523775    2.246283    2.431986    0.116344    0.007198    0.200450
   11.900000    2.769764    2.469610    2.482175    0.309696    0.207670    0.355253
   12.000000    2.519117    1.989518    2.225765    0.090611    0.135509    0.306461
   12.100000    2.556418    2.286064    2.301750    0.173229    0.129254    0.348748
   12.200000    2.431197    2.220371    2.359705    0.229292    0.117364    0.266549
   12.300000    2.733608    2.357936    2.527329    0.159761    0.205609    0.083774
   12.400000    2.617309    2.137476    1.990834    0.160063    0.217702    0.209211
   12.500000    2.861720    2.337114    2.341788    0.366528    0.298815    0.131453
   12.600000    2.598072    2.396196    2.377244    0.148725    0.202409    0.004923
   12.700000    2.217629    2.034703    1.880069    0.314801    0.068140    0.102116
   12.800000    2.063049    2.186923    1.885221    0.231486   -0.039105    0.099767
   12.900000    2.082866    2.153418    1.918796    0.164558   -0.017988   -0.035382
   13.000000    1.794613    2.162774    2.056086    0.149129    0.023953    0.048254
   13.100000    1.826570    1.860232    1.597063    0.121229   -0.097283    0.039252
   13.200000    1.580275    1.825896    1.590952    0.093439   -0.100564   -0.038614
   13.300000    1.446684    1.735466    1.508733    0.011344    0.039080   -0.013564
   13.400000    1.533872    1.682185    1.489262    0.130174   -0.080220    0.037216
   13.500000    1.522345    1.743641    1.589962    0.069875   -0.103994    0.111061
   13.600000    1.591742    1.847864    1.508401    0.169168   -0.183031    0.045736
   13.700000    1.395673    1.606361    1.592870    0.028905   -0.267984    0.042346
   13.800000    1.393627    1.526270    1.587495   -0.021705   -0.114939    0.106341
   13.900000    1.510158    1.505175    1.442642   -0.081180    0.016321    0.030787
   14.000000    1.503159    1.705253    1.423957   -0.007777   -0.030884    0.043176
   14.100000    1.413400    1.637105    1.413930   -0.057199   -0.115960   -0.033420
   14.500000    1.553991    1.503434    1.637216   -0.156447    0.035064   -0.141987
   15.000000    1.510836    1.396153    1.369312    0.019461   -0.035289    0.119946
   15.500000    1.599768    1.787918    1.593940    0.021702   -0.056555    0.046298
   16.000000    1.538706    1.655659    1.642631   -0.017884   -0.050150   -0.016535
   16.500000    1.462834    1.465976    1.352322   -0.069385    0.007271    0.005500
   17.000000    1.513549    1.491637    1.584368    0.078553   -0.025014    0.176761
   17.500000    1.545874    1.610389    1.672486    0.117808    0.000744    0.216560
   18.000000    1.729257    1.785807    1.650234    0.083506    0.057376    0.115101
   18.500000    2.008412    1.676570    2.138634   -0.309164    0.119610   -0.140189
   19.000000    2.091893    1.911385    2.225063   -0.436308    0.173941   -0.448752
   19.500000    2.563122    2.254634    2.499642   -0.143064    0.083021   -0.209004
   20.000000    1.599661    1.914899    1.659241    0.109690   -0.142628   -0.044723
   20.500000    1.444214    1.356859    1.397685    0.156802    0.051891    0.118509
   21.000000    1.101567    1.190872    1.059370    0.092061    0.008801    0.060136
   21.500000    1.043579    1.105991    0.865620    0.131240    0.093614    0.001791
   22.000000    0.979231    0.918935    0.909564    0.065069   -0.040247   -0.003333
```

Every transition under 30 eV was moved up by the 0.904 eV that brings the gap to HSE06's, with its dipole kept, and ε₁ was found again. That takes the mean static permittivity from 3.69 to 3.45, with principal values from 3.14 to 3.65.

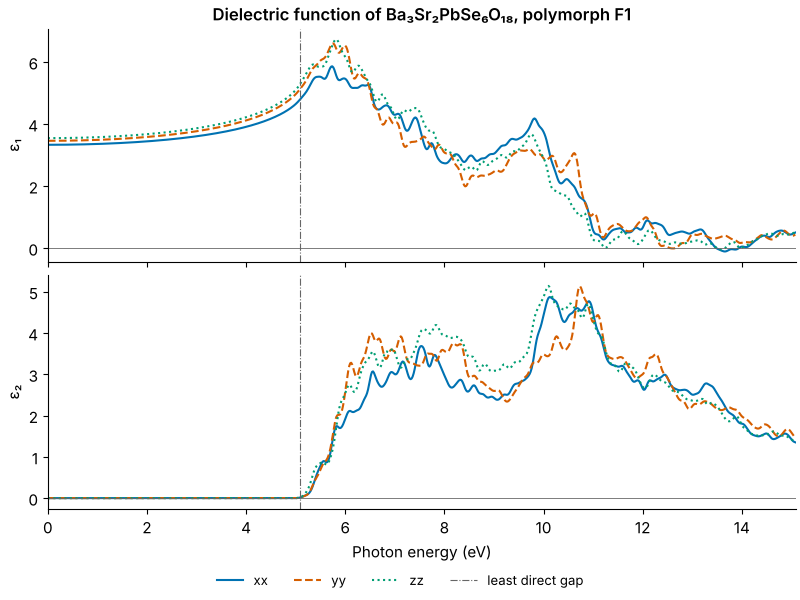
Ordering F1-1 (P1). The real (top) and imaginary (bottom) diagonal parts of the dielectric tensor from independent transitions in r²SCAN+rVV10, moved up by 0.90 eV to HSE06's gap, smoothed by 0.05 eV.

The table gives the tensor that results, in the axes above, each value as a mean over 0.02 eV. The complex index is n + ik = √ε, the absorption coefficient is α = 4πk/λ, and the reflectance face on is |(√ε − 1)/(√ε + 1)|². In the table n, k and α are those of the mean of the tensor's diagonal, and R is the mean over its three principal polarisations.

| Energy (eV) | ε₁ xx | ε₁ yy | ε₁ zz | ε₁ xy | ε₁ xz | ε₁ yz | ε₂ xx | ε₂ yy | ε₂ zz | ε₂ xy | ε₂ xz | ε₂ yz | n | k | α (1/µm) | R (%) |
| --- | --- | --- | --- | --- | --- | --- | --- | --- | --- | --- | --- | --- | --- | --- | --- | --- |
| 0.0 | 3.33 | 3.46 | 3.55 | -0.19 | -0.09 | -0.13 | 0.00 | 0.00 | 0.00 | 0.00 | 0.00 | 0.00 | 1.856 | 0.000 | 0.00 | 9.0 |
| 0.5 | 3.34 | 3.47 | 3.55 | -0.19 | -0.09 | -0.13 | 0.00 | 0.00 | 0.00 | 0.00 | 0.00 | 0.00 | 1.858 | 0.000 | 0.00 | 9.0 |
| 1.0 | 3.36 | 3.49 | 3.58 | -0.19 | -0.09 | -0.13 | 0.00 | 0.00 | 0.00 | 0.00 | 0.00 | 0.00 | 1.864 | 0.000 | 0.00 | 9.1 |
| 1.5 | 3.39 | 3.53 | 3.61 | -0.19 | -0.09 | -0.14 | 0.00 | 0.00 | 0.00 | 0.00 | 0.00 | 0.00 | 1.874 | 0.000 | 0.00 | 9.2 |
| 2.0 | 3.44 | 3.58 | 3.67 | -0.20 | -0.09 | -0.14 | 0.00 | 0.00 | 0.00 | 0.00 | 0.00 | 0.00 | 1.888 | 0.000 | 0.00 | 9.4 |
| 2.5 | 3.51 | 3.66 | 3.75 | -0.21 | -0.10 | -0.15 | 0.00 | 0.00 | 0.00 | 0.00 | 0.00 | 0.00 | 1.908 | 0.000 | 0.00 | 9.7 |
| 3.0 | 3.60 | 3.77 | 3.86 | -0.22 | -0.10 | -0.16 | 0.00 | 0.00 | 0.00 | 0.00 | 0.00 | 0.00 | 1.935 | 0.000 | 0.00 | 10.1 |
| 3.5 | 3.73 | 3.91 | 4.01 | -0.24 | -0.11 | -0.18 | 0.00 | 0.00 | 0.00 | 0.00 | 0.00 | 0.00 | 1.971 | 0.000 | 0.00 | 10.7 |
| 4.0 | 3.91 | 4.11 | 4.22 | -0.26 | -0.13 | -0.20 | 0.00 | 0.00 | 0.00 | 0.00 | 0.00 | 0.00 | 2.020 | 0.000 | 0.00 | 11.4 |
| 4.1 | 3.95 | 4.17 | 4.27 | -0.27 | -0.13 | -0.20 | 0.00 | 0.00 | 0.00 | 0.00 | 0.00 | 0.00 | 2.032 | 0.000 | 0.00 | 11.6 |
| 4.2 | 4.00 | 4.22 | 4.33 | -0.28 | -0.14 | -0.21 | 0.00 | 0.00 | 0.00 | 0.00 | 0.00 | 0.00 | 2.045 | 0.000 | 0.00 | 11.8 |
| 4.3 | 4.05 | 4.28 | 4.39 | -0.28 | -0.14 | -0.21 | 0.00 | 0.00 | 0.00 | 0.00 | 0.00 | 0.00 | 2.059 | 0.000 | 0.00 | 12.0 |
| 4.4 | 4.11 | 4.35 | 4.45 | -0.29 | -0.15 | -0.22 | 0.00 | 0.00 | 0.00 | 0.00 | 0.00 | 0.00 | 2.074 | 0.000 | 0.00 | 12.2 |
| 4.5 | 4.17 | 4.42 | 4.53 | -0.30 | -0.16 | -0.23 | 0.00 | 0.00 | 0.00 | 0.00 | 0.00 | 0.00 | 2.091 | 0.000 | 0.00 | 12.4 |
| 4.6 | 4.24 | 4.50 | 4.61 | -0.31 | -0.16 | -0.23 | 0.00 | 0.00 | 0.00 | 0.00 | 0.00 | 0.00 | 2.109 | 0.000 | 0.00 | 12.7 |
| 4.7 | 4.32 | 4.59 | 4.70 | -0.32 | -0.17 | -0.24 | 0.00 | 0.00 | 0.00 | 0.00 | 0.00 | 0.00 | 2.130 | 0.000 | 0.00 | 13.0 |
| 4.8 | 4.41 | 4.69 | 4.81 | -0.34 | -0.18 | -0.25 | 0.00 | 0.00 | 0.00 | 0.00 | 0.00 | 0.00 | 2.153 | 0.000 | 0.00 | 13.3 |
| 4.9 | 4.51 | 4.81 | 4.94 | -0.36 | -0.20 | -0.26 | 0.00 | 0.00 | 0.00 | 0.00 | 0.00 | 0.00 | 2.180 | 0.000 | 0.00 | 13.7 |
| 5.0 | 4.64 | 4.95 | 5.09 | -0.38 | -0.22 | -0.28 | 0.00 | 0.00 | 0.00 | 0.00 | 0.00 | 0.00 | 2.212 | 0.000 | 0.00 | 14.2 |
| 5.1 | 4.81 | 5.15 | 5.31 | -0.43 | -0.26 | -0.30 | 0.01 | 0.01 | 0.01 | -0.01 | 0.00 | 0.00 | 2.257 | 0.002 | 0.09 | 14.8 |
| 5.2 | 5.00 | 5.36 | 5.60 | -0.46 | -0.29 | -0.32 | 0.07 | 0.05 | 0.10 | -0.01 | -0.04 | -0.01 | 2.306 | 0.016 | 0.82 | 15.5 |
| 5.3 | 5.27 | 5.69 | 5.88 | -0.57 | -0.37 | -0.38 | 0.10 | 0.12 | 0.28 | -0.05 | 0.04 | -0.12 | 2.369 | 0.036 | 1.92 | 16.4 |
| 5.4 | 5.63 | 5.89 | 5.91 | -0.71 | -0.57 | -0.04 | 0.41 | 0.46 | 0.67 | -0.28 | -0.20 | -0.10 | 2.414 | 0.107 | 5.84 | 17.1 |
| 5.5 | 5.59 | 6.12 | 5.90 | -0.43 | -0.43 | -0.09 | 0.69 | 0.69 | 0.75 | -0.38 | -0.37 | 0.16 | 2.427 | 0.146 | 8.15 | 17.5 |
| 5.6 | 5.23 | 6.08 | 5.81 | -0.16 | 0.04 | -0.49 | 0.86 | 0.84 | 0.73 | -0.32 | -0.35 | 0.30 | 2.395 | 0.169 | 9.61 | 17.1 |
| 5.7 | 5.88 | 6.55 | 6.38 | 0.01 | -0.20 | -0.49 | 1.05 | 1.12 | 0.98 | -0.46 | -0.45 | 0.19 | 2.513 | 0.209 | 12.08 | 18.9 |
| 5.8 | 5.72 | 6.64 | 6.83 | -0.31 | -0.15 | -0.66 | 2.03 | 2.21 | 1.48 | 0.67 | -0.43 | 0.47 | 2.556 | 0.373 | 21.95 | 20.2 |
| 5.9 | 5.43 | 6.20 | 6.31 | -0.58 | 0.34 | -1.17 | 1.56 | 1.88 | 2.28 | -0.44 | -0.49 | -0.01 | 2.476 | 0.385 | 23.03 | 19.0 |
| 6.0 | 5.52 | 6.65 | 6.17 | -0.51 | 0.55 | -1.31 | 1.91 | 2.65 | 2.45 | -0.46 | -0.05 | -0.28 | 2.516 | 0.464 | 28.23 | 19.8 |
| 6.1 | 5.08 | 5.90 | 5.56 | 0.06 | 0.16 | -0.77 | 2.20 | 3.40 | 2.88 | -0.32 | 0.13 | -0.95 | 2.420 | 0.584 | 36.11 | 19.4 |
| 6.2 | 5.28 | 5.40 | 5.84 | -0.05 | 0.45 | -0.79 | 2.21 | 2.74 | 2.50 | 0.08 | 0.02 | -0.51 | 2.403 | 0.517 | 32.46 | 18.7 |
| 6.3 | 5.20 | 5.93 | 5.99 | -0.28 | -0.11 | -0.92 | 1.96 | 3.07 | 2.97 | -0.02 | 0.63 | -1.13 | 2.451 | 0.544 | 34.71 | 19.6 |
| 6.4 | 5.21 | 5.69 | 5.68 | -0.41 | -0.32 | -0.42 | 2.42 | 3.25 | 3.27 | 0.16 | -0.06 | -0.84 | 2.430 | 0.613 | 39.77 | 19.9 |
| 6.5 | 5.62 | 5.41 | 5.51 | -0.23 | -0.24 | -0.17 | 2.81 | 4.04 | 3.20 | 0.01 | -0.25 | -1.25 | 2.446 | 0.685 | 45.14 | 20.8 |
| 6.6 | 4.50 | 4.45 | 4.69 | -0.64 | -0.13 | 0.14 | 2.72 | 3.53 | 3.44 | -0.55 | 0.07 | -0.98 | 2.250 | 0.718 | 48.03 | 18.8 |
| 6.7 | 4.42 | 4.10 | 4.86 | -0.35 | -0.20 | 0.62 | 2.69 | 4.22 | 2.93 | -0.21 | 0.03 | -0.80 | 2.236 | 0.734 | 49.83 | 19.2 |
| 6.8 | 4.60 | 3.94 | 5.02 | -0.60 | -0.37 | 0.46 | 2.88 | 3.42 | 3.90 | 0.05 | 0.05 | 0.05 | 2.255 | 0.754 | 51.97 | 19.3 |
| 6.9 | 4.52 | 4.33 | 4.65 | -0.32 | -0.18 | -0.15 | 3.15 | 3.72 | 3.45 | -0.34 | -0.18 | -0.40 | 2.254 | 0.763 | 53.35 | 19.2 |
| 7.0 | 4.19 | 3.98 | 4.09 | -0.67 | -0.06 | 0.04 | 2.94 | 3.31 | 3.64 | -0.26 | -0.07 | -0.54 | 2.161 | 0.763 | 54.14 | 18.2 |
| 7.1 | 4.40 | 3.92 | 4.14 | -0.70 | 0.14 | 0.16 | 3.14 | 4.01 | 3.04 | -0.34 | -0.16 | -0.39 | 2.182 | 0.779 | 56.02 | 18.7 |
| 7.2 | 3.64 | 2.93 | 4.53 | -0.43 | -0.08 | 0.26 | 3.23 | 3.35 | 3.42 | -0.55 | 0.25 | -0.28 | 2.083 | 0.800 | 58.36 | 17.9 |
| 7.3 | 3.93 | 3.49 | 4.46 | -0.38 | -0.48 | 0.08 | 2.68 | 3.25 | 3.19 | -0.40 | 0.02 | -0.14 | 2.115 | 0.719 | 53.22 | 17.3 |
| 7.4 | 4.26 | 3.41 | 4.42 | -0.33 | -0.55 | 0.03 | 3.06 | 3.42 | 3.59 | -0.10 | 0.10 | -0.30 | 2.153 | 0.780 | 58.50 | 18.5 |
| 7.5 | 3.82 | 3.47 | 4.49 | -0.65 | -0.57 | -0.04 | 3.92 | 3.33 | 4.24 | -0.12 | -0.21 | -0.25 | 2.169 | 0.883 | 67.09 | 19.8 |
| 7.6 | 3.28 | 3.93 | 4.00 | -0.59 | -0.46 | 0.08 | 3.90 | 3.41 | 4.20 | -0.48 | -0.16 | -0.42 | 2.132 | 0.899 | 69.25 | 19.6 |
| 7.7 | 3.30 | 3.26 | 3.66 | -0.75 | -0.65 | 0.32 | 2.92 | 3.28 | 3.98 | -0.67 | -0.29 | -0.28 | 2.027 | 0.838 | 65.39 | 17.7 |
| 7.8 | 3.10 | 3.00 | 3.79 | -0.81 | -0.54 | 0.10 | 3.85 | 3.47 | 4.41 | -0.77 | -0.76 | 0.02 | 2.050 | 0.954 | 75.38 | 19.4 |
| 7.9 | 2.89 | 3.85 | 3.32 | -0.51 | -0.12 | -0.31 | 3.32 | 3.57 | 4.11 | -0.90 | -0.62 | -0.14 | 2.040 | 0.899 | 71.95 | 18.5 |
| 8.0 | 2.83 | 3.17 | 3.29 | -0.28 | -0.11 | -0.36 | 2.98 | 3.55 | 4.07 | -1.03 | -0.63 | -0.66 | 1.974 | 0.895 | 72.60 | 17.7 |
| 8.1 | 2.86 | 3.18 | 3.08 | -0.51 | -0.06 | 0.00 | 2.70 | 3.46 | 3.82 | -0.97 | -0.47 | -0.59 | 1.943 | 0.856 | 70.27 | 16.9 |
| 8.2 | 3.07 | 2.59 | 3.04 | -0.16 | -0.05 | 0.14 | 2.77 | 3.90 | 3.93 | -1.13 | -0.62 | -0.50 | 1.933 | 0.914 | 75.95 | 18.0 |
| 8.3 | 3.01 | 2.61 | 2.67 | 0.09 | 0.02 | 0.06 | 3.00 | 3.84 | 3.97 | -0.94 | -0.36 | -0.45 | 1.911 | 0.943 | 79.34 | 18.4 |
| 8.4 | 2.63 | 1.81 | 2.43 | -0.06 | 0.15 | 0.22 | 2.60 | 3.53 | 3.73 | -1.01 | -0.23 | -0.66 | 1.774 | 0.925 | 78.79 | 17.0 |
| 8.5 | 3.04 | 2.31 | 2.71 | 0.11 | 0.24 | 0.05 | 2.64 | 2.90 | 3.42 | -0.84 | -0.34 | -0.46 | 1.830 | 0.815 | 70.20 | 15.8 |
| 8.6 | 2.89 | 2.33 | 2.55 | 0.22 | -0.10 | 0.36 | 2.90 | 3.06 | 3.53 | -0.92 | -0.17 | -0.80 | 1.827 | 0.866 | 75.47 | 16.7 |
| 8.7 | 2.88 | 2.36 | 2.67 | 0.19 | 0.07 | 0.44 | 2.48 | 2.73 | 2.90 | -0.58 | -0.41 | -0.40 | 1.791 | 0.755 | 66.54 | 14.8 |
| 8.8 | 2.78 | 2.25 | 2.73 | 0.10 | 0.07 | 0.50 | 2.50 | 2.72 | 3.25 | -0.60 | -0.20 | -0.53 | 1.791 | 0.789 | 70.33 | 15.2 |
| 8.9 | 3.05 | 2.33 | 2.58 | 0.03 | -0.13 | 0.61 | 2.31 | 2.62 | 3.00 | -0.46 | -0.20 | -0.23 | 1.789 | 0.739 | 66.67 | 14.5 |
| 9.0 | 2.96 | 2.42 | 2.78 | -0.11 | -0.01 | 0.50 | 2.45 | 2.62 | 3.07 | -0.74 | -0.35 | -0.29 | 1.811 | 0.749 | 68.28 | 14.6 |
| 9.1 | 3.20 | 2.49 | 2.95 | 0.02 | -0.15 | 0.46 | 2.39 | 2.73 | 2.99 | -0.79 | -0.32 | -0.12 | 1.848 | 0.732 | 67.47 | 14.8 |
| 9.2 | 3.27 | 2.46 | 2.91 | -0.01 | -0.17 | 0.50 | 2.59 | 2.40 | 3.31 | -0.78 | -0.50 | -0.05 | 1.854 | 0.746 | 69.59 | 14.9 |
| 9.3 | 3.51 | 2.90 | 2.88 | 0.07 | 0.05 | 0.36 | 2.44 | 2.39 | 2.98 | -0.80 | -0.54 | -0.16 | 1.889 | 0.689 | 64.92 | 14.7 |
| 9.4 | 3.59 | 3.13 | 3.19 | -0.10 | 0.12 | 0.53 | 2.78 | 2.55 | 3.33 | -0.85 | -0.54 | -0.10 | 1.960 | 0.736 | 70.16 | 16.0 |
| 9.5 | 3.60 | 3.22 | 3.10 | 0.13 | 0.09 | 0.35 | 2.72 | 2.65 | 3.21 | -0.95 | -0.53 | -0.03 | 1.959 | 0.730 | 70.33 | 16.0 |
| 9.6 | 3.60 | 3.21 | 3.20 | 0.18 | -0.01 | 0.42 | 2.74 | 2.84 | 3.44 | -0.88 | -0.50 | -0.23 | 1.978 | 0.760 | 73.92 | 16.6 |
| 9.7 | 3.81 | 3.28 | 3.60 | 0.38 | 0.18 | 0.65 | 2.96 | 2.90 | 3.53 | -1.05 | -1.07 | 0.04 | 2.038 | 0.767 | 75.42 | 17.6 |
| 9.8 | 4.37 | 3.00 | 3.69 | 0.40 | 0.56 | 0.73 | 3.18 | 3.42 | 4.38 | -0.98 | -1.17 | -0.04 | 2.107 | 0.869 | 86.29 | 20.0 |
| 9.9 | 3.69 | 2.97 | 3.12 | 0.94 | 1.26 | 0.29 | 4.03 | 3.18 | 4.64 | -1.13 | -0.59 | 0.53 | 2.047 | 0.965 | 96.82 | 20.8 |
| 10.0 | 3.76 | 2.75 | 2.88 | 1.07 | 1.44 | -0.02 | 4.52 | 3.57 | 4.83 | -0.80 | -0.13 | 0.30 | 2.056 | 1.048 | 106.19 | 22.3 |
| 10.1 | 3.05 | 2.78 | 2.33 | 1.05 | 1.09 | 0.16 | 5.37 | 3.55 | 5.67 | -0.27 | 1.31 | 0.33 | 2.036 | 1.194 | 122.23 | 23.6 |
| 10.2 | 2.61 | 3.12 | 1.92 | 0.83 | 0.39 | 0.05 | 4.76 | 3.73 | 4.65 | -0.28 | 0.54 | 0.34 | 1.952 | 1.123 | 116.10 | 22.1 |
| 10.3 | 1.86 | 2.25 | 1.70 | 0.67 | -0.23 | -0.19 | 4.93 | 3.95 | 4.64 | -0.11 | 1.03 | 0.04 | 1.850 | 1.218 | 127.13 | 23.0 |
| 10.4 | 1.93 | 2.41 | 1.57 | 0.54 | -0.17 | 0.09 | 4.25 | 3.61 | 4.55 | -0.13 | 0.24 | 0.03 | 1.810 | 1.142 | 120.35 | 21.6 |
| 10.5 | 2.24 | 2.67 | 1.78 | 0.67 | 0.19 | -0.06 | 4.42 | 3.68 | 4.66 | -0.40 | 0.31 | 0.01 | 1.875 | 1.134 | 120.68 | 21.8 |
| 10.6 | 2.08 | 3.11 | 1.15 | 0.99 | -0.16 | 0.01 | 4.46 | 4.02 | 4.58 | -0.21 | 0.47 | -0.11 | 1.864 | 1.168 | 125.45 | 23.0 |
| 10.7 | 1.64 | 2.64 | 1.04 | 0.96 | 0.13 | 0.27 | 4.74 | 5.32 | 4.64 | -0.01 | -0.04 | -0.05 | 1.868 | 1.311 | 142.22 | 25.5 |
| 10.8 | 1.62 | 1.46 | 1.16 | 0.53 | -0.26 | 0.07 | 4.65 | 4.80 | 4.18 | 0.11 | 0.46 | 0.04 | 1.758 | 1.293 | 141.56 | 24.3 |
| 10.9 | 1.32 | 1.10 | 0.76 | 0.71 | -0.41 | 0.16 | 4.92 | 4.84 | 5.08 | 0.22 | -0.05 | -0.09 | 1.750 | 1.414 | 156.17 | 27.2 |
| 11.0 | 0.36 | 1.14 | 0.20 | 0.37 | 0.12 | 0.23 | 4.58 | 3.94 | 4.33 | -0.14 | -0.25 | 0.11 | 1.564 | 1.370 | 152.79 | 26.2 |
| 11.1 | 0.52 | 0.90 | 0.24 | 0.40 | 0.10 | 0.01 | 4.02 | 4.76 | 3.92 | 0.28 | -0.03 | 0.05 | 1.553 | 1.363 | 153.29 | 26.1 |
| 11.2 | 0.12 | 0.09 | -0.08 | 0.27 | -0.25 | -0.07 | 3.74 | 3.87 | 3.91 | 0.11 | 0.12 | -0.07 | 1.393 | 1.377 | 156.30 | 27.0 |
| 11.3 | 0.50 | 0.58 | 0.14 | 0.31 | -0.12 | 0.27 | 3.33 | 3.47 | 3.33 | 0.18 | -0.02 | -0.23 | 1.380 | 1.223 | 140.11 | 23.1 |
| 11.4 | 0.68 | 0.67 | 0.47 | 0.06 | -0.37 | 0.27 | 3.30 | 3.34 | 3.21 | -0.11 | -0.36 | 0.13 | 1.405 | 1.169 | 135.05 | 21.7 |
| 11.5 | 0.56 | 0.81 | 0.27 | 0.40 | 0.03 | 0.03 | 3.19 | 3.36 | 3.07 | -0.29 | -0.55 | -0.04 | 1.378 | 1.164 | 135.68 | 21.3 |
| 11.6 | 0.59 | 0.62 | 0.70 | 0.33 | 0.16 | 0.10 | 3.40 | 3.36 | 3.21 | -0.08 | -0.56 | 0.16 | 1.417 | 1.172 | 137.81 | 21.3 |
| 11.7 | 0.62 | 0.56 | 0.41 | 0.28 | 0.30 | -0.05 | 2.86 | 3.18 | 3.24 | -0.11 | -0.24 | 0.08 | 1.355 | 1.142 | 135.40 | 20.9 |
| 11.8 | 0.55 | 0.52 | 0.38 | 0.43 | 0.30 | -0.06 | 2.74 | 3.07 | 3.17 | -0.04 | -0.25 | -0.15 | 1.326 | 1.129 | 134.98 | 20.8 |
| 11.9 | 0.67 | 0.74 | 0.06 | 0.65 | 0.54 | 0.04 | 3.00 | 2.92 | 3.06 | -0.08 | -0.04 | -0.22 | 1.327 | 1.128 | 136.11 | 21.7 |
| 12.0 | 0.44 | 0.73 | 0.19 | 0.36 | 0.23 | 0.13 | 2.57 | 2.96 | 2.73 | 0.10 | -0.02 | -0.11 | 1.274 | 1.081 | 131.46 | 20.0 |
| 12.1 | 1.05 | 1.10 | 0.60 | 0.43 | 0.18 | -0.02 | 2.98 | 3.34 | 2.67 | -0.04 | -0.26 | -0.20 | 1.424 | 1.053 | 129.12 | 18.6 |
| 12.2 | 0.73 | 0.76 | 0.47 | 0.47 | 0.48 | -0.09 | 2.76 | 3.19 | 3.08 | 0.20 | -0.11 | -0.20 | 1.366 | 1.101 | 136.17 | 20.4 |
| 12.3 | 0.76 | 0.22 | 0.27 | 0.59 | 0.45 | 0.28 | 2.88 | 3.52 | 2.84 | 0.13 | -0.12 | -0.34 | 1.327 | 1.160 | 144.61 | 22.1 |
| 12.4 | 0.77 | 0.02 | 0.23 | 0.30 | 0.55 | 0.39 | 2.95 | 2.96 | 2.81 | 0.16 | 0.04 | 0.06 | 1.277 | 1.137 | 142.85 | 22.1 |
| 12.5 | 0.37 | -0.02 | 0.14 | 0.24 | 0.39 | 0.29 | 2.99 | 2.88 | 2.71 | 0.25 | 0.18 | -0.01 | 1.230 | 1.163 | 147.29 | 22.8 |
| 12.6 | 0.45 | -0.06 | 0.11 | 0.14 | 0.29 | 0.17 | 2.72 | 2.72 | 2.57 | 0.16 | 0.44 | 0.14 | 1.192 | 1.119 | 142.96 | 21.8 |
| 12.7 | 0.52 | -0.04 | 0.16 | 0.29 | 0.29 | 0.19 | 2.64 | 2.41 | 2.55 | 0.09 | 0.23 | 0.02 | 1.173 | 1.079 | 138.92 | 21.0 |
| 12.8 | 0.57 | 0.23 | 0.14 | 0.22 | 0.27 | 0.42 | 2.68 | 2.41 | 2.45 | 0.27 | 0.28 | 0.11 | 1.193 | 1.054 | 136.71 | 20.2 |
| 12.9 | 0.52 | 0.08 | 0.20 | 0.26 | 0.20 | 0.18 | 2.56 | 2.08 | 2.26 | 0.09 | 0.32 | 0.15 | 1.136 | 1.014 | 132.52 | 19.3 |
| 13.0 | 0.45 | 0.46 | 0.15 | 0.26 | -0.02 | 0.16 | 2.52 | 2.32 | 2.35 | 0.17 | 0.34 | 0.16 | 1.179 | 1.017 | 134.01 | 18.6 |
| 13.1 | 0.51 | 0.36 | 0.29 | 0.18 | -0.04 | 0.09 | 2.51 | 2.27 | 2.36 | 0.22 | 0.28 | 0.16 | 1.183 | 1.006 | 133.55 | 18.2 |
| 13.2 | 0.57 | 0.51 | 0.29 | 0.19 | -0.09 | 0.25 | 2.74 | 2.33 | 2.45 | 0.17 | 0.07 | 0.18 | 1.224 | 1.022 | 136.78 | 18.6 |
| 13.3 | 0.26 | 0.35 | 0.10 | 0.18 | 0.01 | 0.09 | 2.80 | 2.22 | 2.07 | 0.16 | 0.25 | 0.23 | 1.143 | 1.034 | 139.37 | 19.4 |
| 13.4 | 0.24 | 0.26 | 0.09 | 0.23 | -0.11 | -0.10 | 2.80 | 2.30 | 2.35 | 0.36 | 0.15 | 0.29 | 1.161 | 1.071 | 145.50 | 20.2 |
| 13.5 | 0.03 | 0.34 | 0.03 | 0.09 | 0.01 | -0.19 | 2.52 | 2.24 | 2.27 | 0.19 | 0.04 | 0.17 | 1.114 | 1.053 | 144.12 | 20.1 |
| 13.6 | -0.07 | 0.36 | -0.07 | 0.15 | -0.06 | -0.13 | 2.31 | 2.12 | 1.98 | 0.30 | 0.12 | 0.06 | 1.050 | 1.016 | 140.07 | 19.9 |
| 13.7 | -0.13 | 0.38 | 0.05 | -0.01 | -0.08 | -0.10 | 2.10 | 2.21 | 1.89 | 0.24 | 0.10 | -0.02 | 1.042 | 0.993 | 137.90 | 19.3 |
| 13.8 | -0.03 | 0.21 | 0.21 | -0.08 | -0.08 | -0.03 | 2.08 | 2.18 | 1.92 | 0.21 | 0.01 | 0.02 | 1.047 | 0.982 | 137.41 | 18.7 |
| 13.9 | -0.09 | 0.24 | 0.13 | -0.08 | -0.04 | -0.23 | 1.86 | 2.19 | 2.09 | 0.15 | 0.06 | 0.05 | 1.034 | 0.990 | 139.41 | 19.4 |
| 14.0 | 0.10 | 0.18 | -0.05 | -0.02 | -0.06 | -0.16 | 1.83 | 1.90 | 1.67 | 0.12 | 0.05 | -0.10 | 0.969 | 0.929 | 131.86 | 18.4 |
| 14.1 | 0.03 | 0.22 | 0.10 | 0.00 | -0.06 | 0.01 | 1.64 | 1.87 | 1.64 | 0.09 | -0.03 | -0.10 | 0.959 | 0.895 | 127.84 | 17.4 |
| 14.2 | 0.21 | 0.20 | 0.28 | -0.12 | -0.08 | -0.07 | 1.47 | 1.75 | 1.49 | 0.05 | 0.00 | 0.05 | 0.953 | 0.824 | 118.61 | 15.2 |
| 14.3 | 0.27 | 0.34 | 0.24 | -0.03 | 0.09 | -0.13 | 1.53 | 1.67 | 1.51 | 0.12 | 0.03 | -0.08 | 0.969 | 0.810 | 117.33 | 14.6 |
| 14.4 | 0.44 | 0.53 | 0.42 | 0.04 | -0.02 | -0.02 | 1.52 | 1.74 | 1.58 | 0.04 | 0.12 | -0.12 | 1.035 | 0.780 | 113.82 | 12.8 |
| 14.5 | 0.48 | 0.35 | 0.47 | -0.01 | 0.03 | -0.12 | 1.59 | 1.81 | 1.52 | 0.16 | 0.06 | -0.17 | 1.032 | 0.793 | 116.59 | 13.3 |
| 14.6 | 0.42 | 0.22 | 0.47 | -0.17 | -0.06 | -0.01 | 1.40 | 1.66 | 1.61 | 0.04 | 0.06 | -0.25 | 0.992 | 0.783 | 115.82 | 13.4 |
| 14.7 | 0.57 | 0.42 | 0.39 | -0.11 | -0.10 | 0.06 | 1.40 | 1.49 | 1.58 | -0.01 | 0.11 | -0.12 | 1.004 | 0.742 | 110.58 | 12.1 |
| 14.8 | 0.61 | 0.57 | 0.47 | -0.08 | -0.10 | 0.11 | 1.49 | 1.49 | 1.46 | -0.09 | 0.03 | -0.01 | 1.032 | 0.717 | 107.62 | 11.2 |
| 14.9 | 0.49 | 0.52 | 0.43 | 0.05 | -0.11 | 0.05 | 1.54 | 1.74 | 1.47 | -0.03 | 0.04 | -0.05 | 1.034 | 0.766 | 115.69 | 12.5 |
| 15.0 | 0.42 | 0.33 | 0.49 | -0.05 | -0.13 | 0.07 | 1.41 | 1.64 | 1.42 | -0.03 | -0.04 | -0.12 | 0.991 | 0.754 | 114.59 | 12.6 |
| 15.5 | 0.76 | 0.60 | 0.76 | 0.09 | 0.06 | 0.03 | 1.50 | 1.41 | 1.59 | -0.09 | -0.09 | 0.07 | 1.088 | 0.690 | 108.34 | 10.0 |
| 16.0 | 0.96 | 1.00 | 0.78 | 0.16 | 0.04 | 0.09 | 1.43 | 1.45 | 1.59 | 0.03 | 0.01 | -0.05 | 1.153 | 0.647 | 104.86 | 8.9 |
| 16.5 | 0.83 | 0.81 | 0.81 | 0.13 | -0.02 | 0.15 | 1.56 | 1.72 | 1.63 | 0.04 | 0.00 | -0.06 | 1.150 | 0.712 | 118.99 | 10.4 |
| 17.0 | 0.89 | 0.81 | 0.84 | 0.01 | 0.02 | 0.12 | 1.62 | 1.70 | 1.76 | 0.02 | -0.09 | 0.01 | 1.170 | 0.723 | 124.64 | 10.6 |
| 17.5 | 0.83 | 0.65 | 0.69 | 0.12 | 0.10 | 0.09 | 1.67 | 1.60 | 1.65 | 0.02 | -0.01 | -0.01 | 1.121 | 0.731 | 129.59 | 11.0 |
| 18.0 | 0.85 | 0.80 | 0.62 | 0.13 | 0.00 | 0.03 | 1.62 | 1.67 | 1.50 | 0.17 | 0.16 | -0.14 | 1.123 | 0.710 | 129.57 | 10.4 |
| 18.5 | 1.08 | 0.77 | 0.83 | -0.01 | -0.11 | 0.17 | 1.92 | 1.62 | 1.60 | 0.21 | 0.19 | 0.10 | 1.189 | 0.721 | 135.23 | 10.6 |
| 19.0 | 0.94 | 0.70 | 1.07 | -0.35 | -0.28 | 0.12 | 1.87 | 1.68 | 1.70 | -0.03 | 0.03 | 0.02 | 1.198 | 0.731 | 140.71 | 11.3 |
| 19.5 | 0.64 | 0.82 | 1.05 | -0.11 | -0.25 | 0.01 | 1.82 | 1.96 | 2.22 | -0.31 | -0.11 | -0.11 | 1.225 | 0.816 | 161.31 | 13.0 |
| 20.0 | 0.50 | 0.61 | 0.34 | 0.21 | 0.16 | 0.05 | 2.37 | 2.00 | 2.42 | -0.52 | -0.43 | 0.25 | 1.182 | 0.957 | 194.02 | 16.4 |
| 20.5 | -0.07 | 0.32 | -0.08 | 0.52 | 0.03 | -0.15 | 2.30 | 2.30 | 2.28 | 0.06 | -0.13 | 0.11 | 1.084 | 1.058 | 219.79 | 21.3 |
| 21.0 | -0.43 | -0.53 | -0.51 | 0.16 | 0.18 | 0.13 | 1.65 | 1.88 | 1.68 | 0.13 | 0.06 | -0.08 | 0.810 | 1.071 | 228.06 | 27.1 |
| 21.5 | -0.39 | -0.37 | -0.56 | 0.12 | 0.00 | 0.04 | 1.32 | 1.33 | 1.22 | 0.05 | 0.09 | 0.02 | 0.680 | 0.949 | 206.81 | 27.2 |
| 22.0 | -0.19 | -0.24 | -0.30 | 0.09 | -0.03 | 0.04 | 1.22 | 1.12 | 1.08 | 0.04 | 0.02 | 0.06 | 0.677 | 0.840 | 187.29 | 23.2 |
| 22.5 | -0.20 | -0.28 | -0.23 | 0.00 | 0.02 | -0.03 | 1.04 | 1.08 | 0.94 | 0.12 | -0.01 | 0.01 | 0.637 | 0.801 | 182.56 | 23.4 |

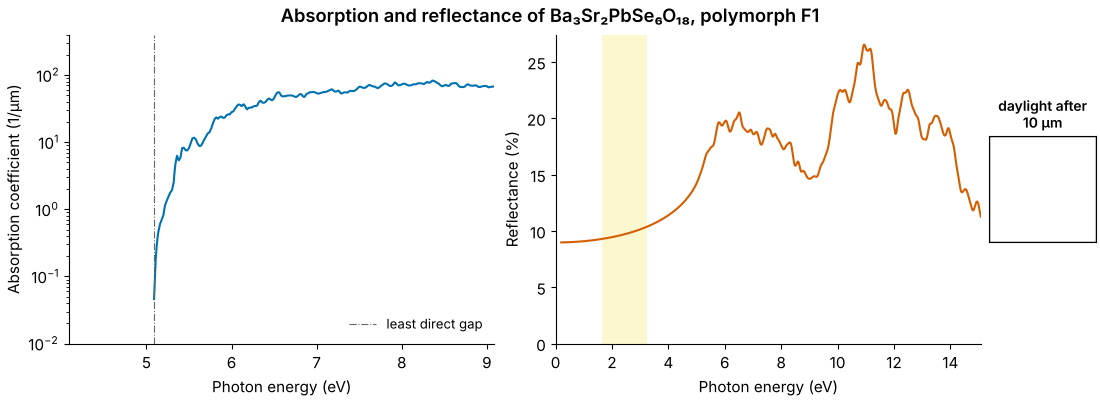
Ordering F1-1 (P1). The absorption coefficient of the mean permittivity (left), and the reflectance face on as a mean over polarisations, smoothed by 0.05 eV (middle), moved up by 0.90 eV to HSE06's gap. Yellow marks the visible range. The square is the colour of daylight after 10 µm of the crystal, with no loss to reflection.

Daylight that has passed 10 µm of the crystal has the CIELAB coordinates L* 100, a* 0, b* 0, which is colourless. With no shift it has L* 100, a* 0, b* 0, which is colourless. Daylight and the eye are the CIE's standards, D65 and the observer of 1931.

These are the most prominent peaks of the mean ε₂ between bands below 15 eV, after smoothing by 0.1 eV. The shares are those of the transitions within 0.25 eV of each, by the shells on which they start and end.

| Energy (eV) | ε₂ | Largest shares |
| --- | --- | --- |
| 7.64 | 3.62 | O p → O p 26%, O p → Se p 21% and O p → Pb p 11% |
| 10.78 | 4.65 | O p → O p 20%, O p → Se p 15% and O p → Sr d 13% |

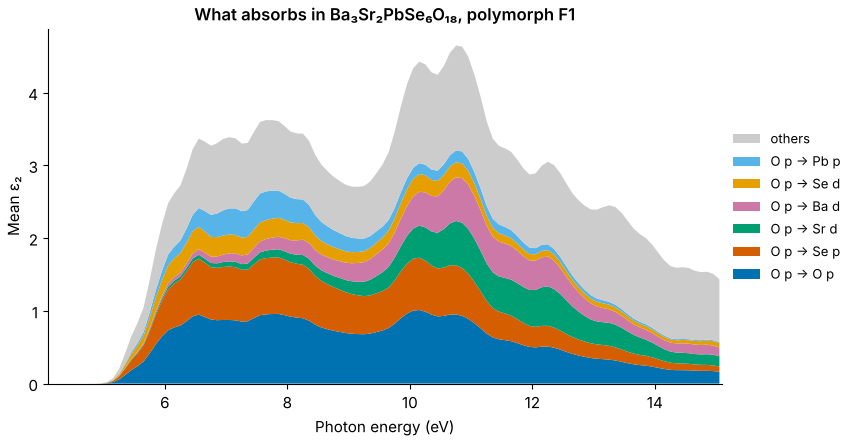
Ordering F1-1 (P1). The mean ε₂, moved up by 0.90 eV to HSE06's gap, smoothed by 0.1 eV and split by the shells on which its transitions start and end. The shares are those at the coarser mesh's points, by the states' weights in the atoms' spheres.

#### Energy loss and films

A fast electron loses energy in proportion to −Im(1/ε), which peaks at a plasmon, where ε₁ passes through zero. A peak at which ε₁ stays far from zero comes from transitions between bands, and the main plasmon can lie above the range shown. Local fields, which are left out, move such peaks, and transitions above 30 eV count here only by their static part. The curve is highest near the end of its range, and isn't reliable there, since local fields can damp such a rise strongly and the calculated bands are running out.

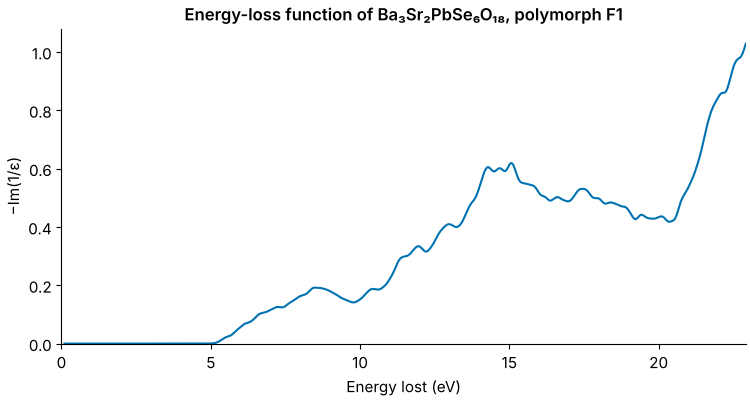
Ordering F1-1 (P1). The loss function of the mean permittivity, as fast electrons would see it at small angles, moved up by 0.90 eV to HSE06's gap, smoothed by 0.1 eV.

| Peak (eV) | −Im(1/ε) | ε₁ there | ε₂ there |
| --- | --- | --- | --- |
| 15.06 | 0.62 | 0.48 | 1.38 |

A free-standing film of thickness d passes the share |(1 − r²) e^(iδ) / (1 − r² e^(2iδ))|² of the light, with r = (√ε − 1)/(√ε + 1) and δ = 2π √ε d/λ. The table gives it in %, for the mean permittivity.

| Wavelength (nm) | 50 nm | 200 nm | 1000 nm |
| --- | --- | --- | --- |
| 193 | 7.6 | 0.0 | 0.0 |
| 248 | 92.1 | 57.5 | 84.8 |
| 355 | 65.8 | 82.1 | 95.0 |
| 405 | 66.5 | 96.6 | 67.6 |
| 486 | 70.0 | 68.7 | 92.3 |
| 589 | 75.0 | 77.9 | 69.5 |
| 656 | 78.0 | 91.4 | 81.0 |
| 1064 | 89.2 | 77.7 | 69.3 |
| 1550 | 94.4 | 69.6 | 71.6 |
| 2500 | 97.7 | 78.0 | 69.7 |

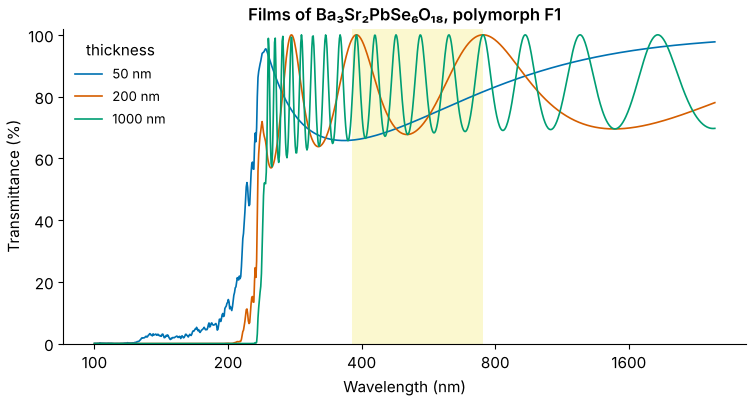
Ordering F1-1 (P1). The transmittance of free-standing films of fine grains, with their interference fringes, moved up by 0.90 eV to HSE06's gap. Yellow marks the visible range.

#### Refractive index

Under the gap the principal indices are the roots of the tensor's eigenvalues, and the birefringence is the greatest less the least. The lattice's part, which lowers the index in the infrared, is left out.

| Wavelength (nm) | Least | Middle | Greatest | Mean | Birefringence |
| --- | --- | --- | --- | --- | --- |
| 355 | 1.868 | 2.001 | 2.038 | 1.969 | 0.169 |
| 405 | 1.842 | 1.968 | 2.003 | 1.938 | 0.160 |
| 486 | 1.819 | 1.939 | 1.971 | 1.910 | 0.152 |
| 589 | 1.803 | 1.919 | 1.950 | 1.891 | 0.147 |
| 656 | 1.797 | 1.912 | 1.942 | 1.884 | 0.145 |
| 1064 | 1.782 | 1.893 | 1.922 | 1.866 | 0.140 |
| 1550 | 1.777 | 1.887 | 1.916 | 1.860 | 0.139 |
| 2500 | 1.774 | 1.884 | 1.913 | 1.857 | 0.138 |
| 5000 | 1.773 | 1.883 | 1.911 | 1.856 | 0.138 |

The Abbe number is (n₅₈₉ − 1)/(n₄₈₆ − n₆₅₆) = 0.8909/0.02599 = 34. Infrared phonons and excitons, which are missing, would both lower it.

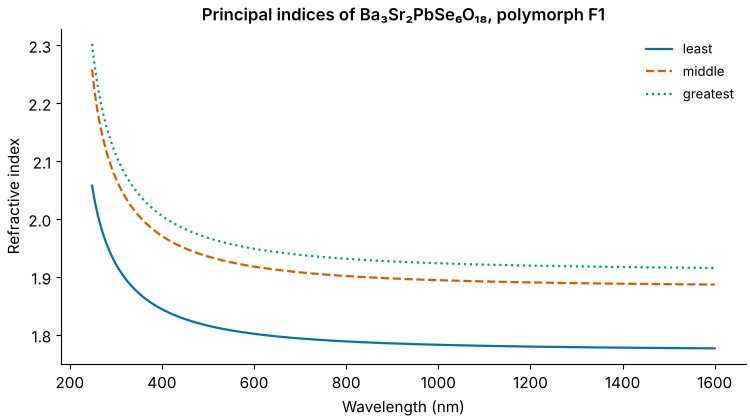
Ordering F1-1 (P1). The three principal refractive indices where the crystal doesn't absorb by direct transitions, moved up by 0.90 eV to HSE06's gap. The lattice's part is left out.

Up to 3.82 eV the mean permittivity fits Sellmeier's form n² = 1.9663 + 1.4793 λ²/(λ² − 0.02876), with λ in µm, and misses by 3.0e-04 as a root mean square. From it come the group index, n − λ dn/dλ, and the dispersion of the group velocity, λ³/(2πc²) d²n/dλ². The lattice's part, which turns the dispersion negative in the infrared, is left out.

| Wavelength (nm) | Index | Group index | Dispersion (fs²/mm) |
| --- | --- | --- | --- |
| 355 | 1.971 | 2.258 | 730 |
| 405 | 1.939 | 2.136 | 529 |
| 486 | 1.911 | 2.033 | 367 |
| 589 | 1.892 | 1.969 | 267 |
| 656 | 1.885 | 1.945 | 228 |
| 1064 | 1.867 | 1.888 | 124 |
| 1550 | 1.861 | 1.871 | 81 |
| 2500 | 1.858 | 1.862 | 49 |

#### Excitons

The gap is indirect, so this is the exciton between the two band edges, and not the one that light makes directly. The band structure's run gave the edges' curvatures along x, y and z, as inverse masses in units of the free electron's: 0.079, 0.262, 0.136 for holes and 0.147, 0.325, 0.157 for electrons. Their means are 0.159 and 0.210, so the reduced mass is μ = 1/(0.159 + 0.210) = 2.712. With the electronic permittivity ε = 3.45, the hydrogen model binds an exciton by 13.606 eV × μ/ε² = 3109 meV, at a radius of 0.529 Å × ε/μ = 0.7 Å. That radius is under 8 Å, the least at which the model is trusted here, so the number only says that the exciton is tightly bound.

#### Error bars

Each value was found again from the coarser mesh's spectrum, and with the gap raised by its own error bar. Its error bar is the root of the sum of the two changes' squares. That covers the sampling of the Brillouin zone alone, and not along a₂ and a₃, where both meshes have the same count. The last column has each value with r²SCAN+rVV10's own gap, and so shows how much it hangs on the functional. Neither covers excitons, local fields or the lattice's motion.

|  | Finer mesh | Coarser mesh | Gap raised by its error bar | ± | With no shift |
| --- | --- | --- | --- | --- | --- |
| Mean electronic permittivity after the shift | 3.445 | 3.443 | 3.445 | 0.003 | 3.693 |
| Least principal permittivity | 3.143 | 3.142 | 3.143 | 0.002 | 3.349 |
| Greatest principal permittivity | 3.650 | 3.646 | 3.650 | 0.004 | 3.927 |
| Mean index at 589 nm | 1.8909 | 1.8902 | 1.8909 | 0.0007 | 1.9720 |
| Birefringence at 589 nm without local fields | 0.1473 | 0.1467 | 0.1473 | 0.0006 | 0.1662 |
| Abbe number | 34.3 | 34.3 | 34.3 | 0.0 | 24.9 |
| Energy at which absorption first reaches 1 per µm (eV) | 5.210 | 5.193 | 5.211 | 0.017 | 4.319 |
| Absorption 0.5 eV above the least direct gap (1/µm) | 10.37 | 11.40 | 10.36 | 1.03 | 8.70 |
| Absorption 1 eV above the least direct gap (1/µm) | 36.33 | 34.73 | 36.30 | 1.60 | 31.03 |
| Reflectance at 589 nm (%) | 9.50 | 9.49 | 9.50 | 0.01 | 10.70 |

The error bar of HSE06's gaps is the 0.0005 eV between its two meshes, and covers the mesh alone.

### Ordering F1-24 (P1)

#### Set-up

The cell has 60 atoms, and these vectors in Å, which fix the axes x, y and z and all fractional coordinates: a₁ = (8.6802, -0.0149, -0.0108); a₂ = (-1.5010, 10.5900, -0.0208); a₃ = (-0.4807, -3.3591, 10.5753). The ground state is that of r²SCAN+rVV10 in VASP, at 600 eV on a 2×2×2 mesh, with 420 valence electrons.

```
       N       E                     dE             d eps       ncg     rms          rms(c)
DAV:   1    -0.848228212110E+03   -0.84823E+03   -0.10838E+01  6296   0.162E+01    0.159E+01
DAV:   2    -0.848241211280E+03   -0.12999E-01   -0.98683E-01  7136   0.403E+00    0.904E+00
DAV:   3    -0.848241590096E+03   -0.37882E-03   -0.42376E-01  7480   0.271E+00    0.142E+00
DAV:   4    -0.848221911516E+03    0.19679E-01   -0.86068E-02  7336   0.127E+00    0.650E-01
DAV:   5    -0.848221130804E+03    0.78071E-03   -0.40491E-02  7952   0.739E-01    0.208E-01
DAV:   6    -0.848220920558E+03    0.21025E-03   -0.26220E-03  7464   0.297E-01    0.150E-01
DAV:   7    -0.848221030416E+03   -0.10986E-03   -0.13423E-03  7680   0.134E-01    0.794E-02
DAV:   8    -0.848220986687E+03    0.43730E-04   -0.15226E-04  5440   0.887E-02    0.211E-02
DAV:   9    -0.848220996377E+03   -0.96908E-05   -0.11775E-04  5192   0.367E-02
   1 F= -.84822100E+03 E0= -.84822100E+03  d E =-.857789E-30
```

Its density was then held while many empty bands were found on other meshes. ε₂ is the sum of the squared dipoles of all the vertical transitions at each energy, integrated by tetrahedra, and ε₁ follows from it by the Kramers–Kronig relation. This treats electrons and holes as independent, so it has no excitons, no local fields and no transitions that need a phonon. These are the optical run's main settings.

```
ENCUT = 600
NBANDS = 483
ISMEAR = -5
SIGMA = 0.03
METAGGA = R2SCAN
LUSE_VDW = True
BPARAM = 11.95
CPARAM = 0.0093
ICHARG = 11
LOPTICS = True
OMEGAMAX = 120
NEDOS = 12001
CSHIFT = 1e-06
```

#### Convergence

On the 2×2×2 mesh VASP's real part begins with the static tensor:

```
  frequency dependent      REAL DIELECTRIC FUNCTION (independent particle, no local field effects) density-density
     E(ev)        X           Y           Z          XY          YZ          ZX
    0.000000    3.555600    3.705739    3.799524   -0.214152   -0.149610   -0.099662
```

On the 3×2×2 mesh VASP's real part begins with the static tensor:

```
  frequency dependent      REAL DIELECTRIC FUNCTION (independent particle, no local field effects) density-density
     E(ev)        X           Y           Z          XY          YZ          ZX
    0.000000    3.561361    3.713484    3.807682   -0.214503   -0.150597   -0.100187
```

| Mesh | Distinct points | Bands | Complete to (eV) | Least direct gap (eV) | ε₁(0) along x | Along y | Along z | Mean |
| --- | --- | --- | --- | --- | --- | --- | --- | --- |
| 2×2×2 | 8 | 496 | 22.04 | 4.183 | 3.556 | 3.706 | 3.800 | 3.687 |
| 3×2×2 | 8 | 496 | 22.17 | 4.191 | 3.561 | 3.713 | 3.808 | 3.694 |

A run is complete up to its top band's lowest level, measured from the valence top. VASP rounds the number of bands up to suit its processors, so two meshes can have unlike numbers. The finer mesh is the one used from here on. As a check, the static limit was also summed directly from the dipoles at the mesh's points, as ε = 1 + (8π e²/V) Σ w r²/ΔE, where r² is the squared dipole as a mean over x, y and z, with e² = 14.400 eV Å, V = 971.17 Å³ and w each point's weight with its spins. That gives 3.687, against 3.694 from VASP. Up to 20 eV, where both runs are complete, this sum is 3.506 on the coarser mesh and 3.506 on the finer. The table shows how this sum and the oscillator strengths build up with the transitions' energy.

| Up to (eV) | ε₁(0) so far | Electrons' worth of strength |
| --- | --- | --- |
| 5 | 1.089 | 1.42 |
| 6 | 1.427 | 8.67 |
| 7 | 1.771 | 18.94 |
| 8 | 2.037 | 29.39 |
| 9 | 2.259 | 40.77 |
| 10 | 2.555 | 59.61 |
| 11 | 2.768 | 76.03 |
| 12 | 2.925 | 90.63 |
| 14 | 3.120 | 113.41 |
| 16 | 3.248 | 133.76 |
| 18 | 3.368 | 158.09 |
| 20 | 3.506 | 193.25 |
| 22 | 3.582 | 216.53 |
| 24 | 3.632 | 235.48 |
| 26 | 3.665 | 249.63 |
| 28 | 3.673 | 253.59 |
| 30 | 3.678 | 256.51 |
| all | 3.687 | 264.28 |

A complete set of bands would give about the cell's 420 electrons, so 156 are missing, all in transitions above 22.17 eV. One electron's strength at the energy ΔE adds (4π e² ħ²/mV)/ΔE² = 1.42 eV²/ΔE² to the static permittivity. So the permittivity here is too low, by at most 156 × 1.42/22.17² = 0.45, and by less as far as those transitions lie higher.

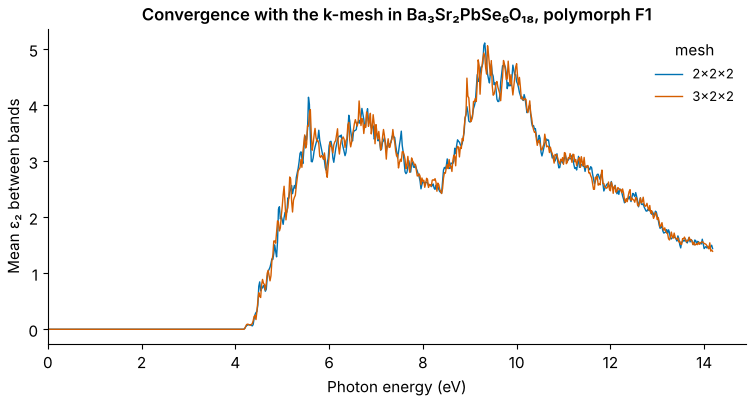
Ordering F1-24 (P1). The mean ε₂ of transitions between bands on each k-mesh, as calculated, with no shift and no further smoothing.

#### The gap

The band edges were sought on the finer mesh and in a further run at the held density, at Γ and at the band edges' own points. These are VASP's levels in eV round the gap, where the edges and the least direct gap lie.

```
 k-point     1 :       0.3333    0.0000    0.5000
  band No.  band energies     occupation
    209       2.4902      2.00000
    210       2.7045      2.00000
    211       6.8951      0.00000
    212       7.0875      0.00000
```

So r²SCAN+rVV10 has the valence top at (0.333, 0, 0.5) and the conduction bottom at (0.333, 0, 0.5), and its gap is 6.8951 − 2.7045 = 4.191 eV. The least direct gap is 4.191 eV, at (0.333, 0, 0.5).

A semilocal functional tends to make gaps too narrow, so the levels were calculated again in the hybrid HSE06. A gap needs fewer k-points than a spectrum does. It was run at 500 eV on a 2×2×2 mesh, with the band edges' own points added at no weight where the mesh lacks them. r²SCAN was run first with the same settings and no rVV10, to give the starting orbitals and a gap to compare with.

```
 k-point     2 :       0.5000    0.0000    0.0000
  band No.  band energies     occupation
    209       2.5578      2.00000
    210       2.7300      2.00000
    211       6.9643      0.00000
    212       7.0699      0.00000
 k-point     6 :       0.5000    0.0000    0.5000
  band No.  band energies     occupation
    209       2.5226      2.00000
    210       2.7234      2.00000
    211       6.9334      0.00000
    212       7.1380      0.00000
```

Its gap is 6.9334 − 2.7300 = 4.203 eV, and its least direct gap among these few points 4.210 eV. The hybrid then took these settings and cycles.

```
ENCUT = 500
NBANDS = 256
GGA = PE
LHFCALC = True
HFSCREEN = 0.20787
PRECFOCK = Fast
```

```
       N       E                     dE             d eps       ncg     rms          rms(c)
DAV:   1    -0.471871121394E+03   -0.47187E+03   -0.13179E+01  6624   0.164E+01    0.554E+00
DAV:   2    -0.471923822511E+03   -0.52701E-01   -0.74163E-01  7712   0.383E+00    0.715E+00
DAV:   3    -0.471880873594E+03    0.42949E-01   -0.11492E-01  7872   0.183E+00    0.696E+00
DAV:   4    -0.471861900951E+03    0.18973E-01   -0.31875E-02  7168   0.102E+00    0.567E+00
DAV:   5    -0.471854593205E+03    0.73077E-02   -0.10805E-02  5312   0.572E-01    0.440E+00
DAV:   6    -0.471851804311E+03    0.27889E-02   -0.39652E-03  4192   0.349E-01    0.336E+00
DAV:   7    -0.471850691218E+03    0.11131E-02   -0.17521E-03  3328   0.243E-01    0.254E+00
DAV:   8    -0.471850262262E+03    0.42896E-03   -0.12233E-03  3312   0.203E-01
   1 F= -.47185026E+03 E0= -.47185026E+03  d E =-.820974E-61
```

These are its levels at every point that was run.

```
 k-point     1 :       0.0000    0.0000    0.0000
  band No.  band energies     occupation
    209       1.9185      2.00000
    210       2.0912      2.00000
    211       7.3500      0.00000
    212       7.4207      0.00000
 k-point     2 :       0.5000    0.0000    0.0000
  band No.  band energies     occupation
    209       1.9483      2.00000
    210       2.1652      2.00000
    211       7.2791      0.00000
    212       7.3837      0.00000
 k-point     3 :       0.0000    0.5000    0.0000
  band No.  band energies     occupation
    209       1.9635      2.00000
    210       2.0827      2.00000
    211       7.3335      0.00000
    212       7.4342      0.00000
 k-point     4 :       0.5000    0.5000    0.0000
  band No.  band energies     occupation
    209       1.9266      2.00000
    210       2.0754      2.00000
    211       7.3117      0.00000
    212       7.3749      0.00000
 k-point     5 :       0.0000    0.0000    0.5000
  band No.  band energies     occupation
    209       1.8905      2.00000
    210       2.1279      2.00000
    211       7.2663      0.00000
    212       7.3624      0.00000
 k-point     6 :       0.5000    0.0000    0.5000
  band No.  band energies     occupation
    209       1.9225      2.00000
    210       2.1504      2.00000
    211       7.2426      0.00000
    212       7.4508      0.00000
 k-point     7 :       0.0000    0.5000    0.5000
  band No.  band energies     occupation
    209       1.9522      2.00000
    210       2.1323      2.00000
    211       7.3541      0.00000
    212       7.4249      0.00000
 k-point     8 :       0.5000    0.5000    0.5000
  band No.  band energies     occupation
    209       1.9084      2.00000
    210       2.1177      2.00000
    211       7.2493      0.00000
    212       7.3260      0.00000
 k-point     9 :       0.3333    0.0000    0.5000
  band No.  band energies     occupation
    209       1.9042      2.00000
    210       2.1489      2.00000
    211       7.2476      0.00000
    212       7.4509      0.00000
```

The valence top lies at (0.5, 0, 0) and the conduction bottom at (0.5, 0, 0.5), so the gap is 7.2426 − 2.1652 = 5.077 eV. Among these points the least direct gap is 5.092 eV, at (0.5, 0, 0.5). At the same settings the hybrid thus changes the gap by +0.874 eV. Those settings, with no rVV10, a lower cutoff and fewer points, take the gap from r²SCAN+rVV10's 4.191 to 4.203 eV, which no error bar here covers. Against the gap of the spectrum's own bands, HSE06's lies 5.0774 − 4.1906 = 0.8868 eV higher. Moving all their empty levels up by that puts their least direct gap at 4.191 + 0.887 = 5.08 eV.

For an error bar both were run again on a 1×1×1 mesh. First r²SCAN, then HSE06:

```
 k-point     2 :       0.3333    0.0000    0.5000
  band No.  band energies     occupation
    209       2.5090      2.00000
    210       2.7235      2.00000
    211       6.9376      0.00000
    212       7.1356      0.00000
```

```
 k-point     2 :       0.3333    0.0000    0.5000
  band No.  band energies     occupation
    209       1.9129      2.00000
    210       2.1575      2.00000
    211       7.2448      0.00000
    212       7.4489      0.00000
```

Here the gaps are 6.9376 − 2.7235 = 4.214 eV and 7.2448 − 2.1575 = 5.087 eV, so the hybrid's change is +0.873 eV. HSE06's gaps on the two meshes differ by |5.0774 − 5.0873| = 0.0099 eV.

Heavy atoms' orbitals make up part of the band edges, so r²SCAN was also run with spinors and spin–orbit coupling, self-consistently on a 2×1×1 mesh with the band edges' own points added. These are the edges without the coupling, and then with it, where each level holds one electron.

```
 k-point     2 :       0.5000    0.0000    0.0000
  band No.  band energies     occupation
    209       2.5590      2.00000
    210       2.7308      2.00000
    211       6.9639      0.00000
    212       7.0704      0.00000
 k-point     3 :       0.3333    0.0000    0.5000
  band No.  band energies     occupation
    209       2.5066      2.00000
    210       2.7204      2.00000
    211       6.9365      0.00000
    212       7.1341      0.00000
```

```
 k-point     2 :       0.5000    0.0000    0.0000
  band No.  band energies     occupation
    417       2.5559      1.00000
    418       2.5559      1.00000
    419       2.7313      1.00000
    420       2.7313      1.00000
    421       6.7692      0.00000
    422       6.7692      0.00000
    423       6.9185      0.00000
    424       6.9185      0.00000
 k-point     3 :       0.3333    0.0000    0.5000
  band No.  band energies     occupation
    417       2.5016      1.00000
    418       2.5077      1.00000
    419       2.7202      1.00000
    420       2.7215      1.00000
    421       6.7400      0.00000
    422       6.7995      0.00000
    423       6.9133      0.00000
    424       6.9792      0.00000
```

The gap goes from 6.9365 − 2.7308 = 4.206 eV to 6.7400 − 2.7313 = 4.009 eV, a change of -0.197 eV. Added to HSE06's gap, that gives 4.88 eV. The spectrum below leaves the coupling out.

#### Which transitions are allowed

A transition's oscillator strength along an axis is f = ΔE |r|² / (ħ²/2m), with r the dipole between its two states, read from VASP's file WAVEDER. It is added up over degenerate levels, for one spin. ħ²/2m is 3.810 eV Å². Here and below, physical constants are CODATA's. V1 is the highest filled band and C1 the lowest empty one. Here a transition counts as allowed if f reaches 0.05 along some axis, as forbidden if it stays under 0.001, and as weak in between. These are the lowest at the points of the further run, among those from at most the 11 highest filled bands to at most the 7 lowest empty ones, with r²SCAN+rVV10's own energies.

At (0.333, 0, 0.5):

| ΔE (eV) | From | To | r² along x, y, z (Å²) | f along x | f along y | f along z | Kind |
| --- | --- | --- | --- | --- | --- | --- | --- |
| 4.191 | V1 (O p 71% and Se p 10%) | C1 (O p 45%, Se p 25% and Se d 14%) | 0.0043, 0.0111, 0.0003 | 0.0048 | 0.0122 | 0.0003 | weak |
| 4.383 | V1 (O p 71% and Se p 10%) | C2 (O p 37%, Se p 26%, Se d 12% and Pb p 12%) | 0.0055, 0.0029, 0.0006 | 0.0063 | 0.0034 | 0.0007 | weak |
| 4.405 | V2 (O p 72% and Se p 12%) | C1 (O p 45%, Se p 25% and Se d 14%) | 0.0105, 0.0072, 0.0004 | 0.0121 | 0.0084 | 0.0004 | weak |
| 4.453 | V3 (O p 73% and Se p 14%) | C1 (O p 45%, Se p 25% and Se d 14%) | 0.0053, 0.0041, 0.0041 | 0.0062 | 0.0048 | 0.0047 | weak |
| 4.457 | V1 (O p 71% and Se p 10%) | C3 (O p 41%, Se p 28% and Se d 14%) | 0.0051, 0.0014, 0.0040 | 0.0060 | 0.0016 | 0.0046 | weak |
| 4.525 | V4 (O p 74% and Se p 14%) | C1 (O p 45%, Se p 25% and Se d 14%) | 0.0070, 0.0081, 0.0027 | 0.0083 | 0.0096 | 0.0032 | weak |
| 4.563 | V5 (O p 75% and Se p 12%) | C1 (O p 45%, Se p 25% and Se d 14%) | 0.0012, 0.0118, 0.0009 | 0.0014 | 0.0141 | 0.0011 | weak |
| 4.597 | V2 (O p 72% and Se p 12%) | C2 (O p 37%, Se p 26%, Se d 12% and Pb p 12%) | 0.0055, 0.0012, 0.0018 | 0.0066 | 0.0014 | 0.0022 | weak |
| 4.615 | V1 (O p 71% and Se p 10%) | C4 (O p 37%, Se p 29% and Se d 12%) | 0.0025, 0.0191, 0.0007 | 0.0030 | 0.0232 | 0.0008 | weak |
| 4.631 | V6 (O p 78% and Se p 12%) | C1 (O p 45%, Se p 25% and Se d 14%) | 0.0023, 0.0046, 0.0010 | 0.0028 | 0.0056 | 0.0012 | weak |
| 4.639 | V7 (O p 77% and Se p 12%) | C1 (O p 45%, Se p 25% and Se d 14%) | 0.0016, 0.0031, 0.0007 | 0.0020 | 0.0038 | 0.0008 | weak |
| 4.645 | V3 (O p 73% and Se p 14%) | C2 (O p 37%, Se p 26%, Se d 12% and Pb p 12%) | 0.0054, 0.0051, 0.0103 | 0.0066 | 0.0063 | 0.0126 | weak |

At Γ:

| ΔE (eV) | From | To | r² along x, y, z (Å²) | f along x | f along y | f along z | Kind |
| --- | --- | --- | --- | --- | --- | --- | --- |
| 4.358 | V1 (O p 70% and Pb s 16%) | C1 (O p 37%, Se p 29% and Se d 13%) | 0.0282, 0.0057, 0.0000 | 0.0322 | 0.0066 | 0.0000 | weak |
| 4.425 | V1 (O p 70% and Pb s 16%) | C2 (O p 45%, Se p 26% and Se d 16%) | 0.0000, 0.0081, 0.0106 | 0.0000 | 0.0094 | 0.0123 | weak |
| 4.462 | V1 (O p 70% and Pb s 16%) | C3 (O p 36%, Se p 32% and Se d 15%) | 0.0033, 0.0000, 0.0029 | 0.0038 | 0.0000 | 0.0034 | weak |
| 4.468 | V2 (O p 75% and Se p 12%) | C1 (O p 37%, Se p 29% and Se d 13%) | 0.0026, 0.0073, 0.0004 | 0.0031 | 0.0085 | 0.0004 | weak |
| 4.524 | V3 (O p 75% and Se p 14%) | C1 (O p 37%, Se p 29% and Se d 13%) | 0.0211, 0.0158, 0.0217 | 0.0251 | 0.0188 | 0.0258 | weak |
| 4.534 | V2 (O p 75% and Se p 12%) | C2 (O p 45%, Se p 26% and Se d 16%) | 0.0106, 0.0043, 0.0005 | 0.0126 | 0.0052 | 0.0006 | weak |
| 4.544 | V1 (O p 70% and Pb s 16%) | C4 (O p 40%, Se p 28% and Se d 14%) | 0.0034, 0.0004, 0.0036 | 0.0040 | 0.0004 | 0.0043 | weak |
| 4.566 | V4 (O p 70% and Se p 17%) | C1 (O p 37%, Se p 29% and Se d 13%) | 0.0254, 0.0382, 0.0060 | 0.0304 | 0.0457 | 0.0072 | weak |
| 4.571 | V2 (O p 75% and Se p 12%) | C3 (O p 36%, Se p 32% and Se d 15%) | 0.0407, 0.0015, 0.0011 | 0.0488 | 0.0018 | 0.0013 | weak |
| 4.577 | V5 (O p 72% and Se p 13%) | C1 (O p 37%, Se p 29% and Se d 13%) | 0.0067, 0.0005, 0.0123 | 0.0080 | 0.0006 | 0.0148 | weak |
| 4.591 | V3 (O p 75% and Se p 14%) | C2 (O p 45%, Se p 26% and Se d 16%) | 0.0192, 0.0022, 0.0123 | 0.0232 | 0.0026 | 0.0149 | weak |
| 4.628 | V3 (O p 75% and Se p 14%) | C3 (O p 36%, Se p 32% and Se d 15%) | 0.0094, 0.0142, 0.0125 | 0.0114 | 0.0173 | 0.0152 | weak |

The lowest transition, at (0.333, 0, 0.5), goes from O p 71% and Se p 10% to O p 45%, Se p 25% and Se d 14%. It is weak, with f = 0.012 along y. The lowest allowed one at the points listed lies 0.441 eV higher, at Γ.

#### The spectrum

These are rows of VASP's imaginary part, every 0.1 eV and then every 0.5, on the 3×2×2 mesh, from just under the gap, before any shift.

```
  frequency dependent IMAGINARY DIELECTRIC FUNCTION (independent particle, no local field effects) density-density
     E(ev)      X         Y         Z        XY        YZ        ZX
    3.900000    0.000000    0.000000    0.000000    0.000000    0.000000    0.000000
    4.000000    0.000000    0.000000    0.000000    0.000000    0.000000    0.000000
    4.100000    0.000000    0.000000    0.000000    0.000000    0.000000    0.000000
    4.200000    0.006360    0.012629    0.014343   -0.003145   -0.002515   -0.001482
    4.300000    0.087089    0.088975    0.056308    0.029072   -0.012396   -0.004685
    4.400000    0.224693    0.135304    0.323217   -0.104145   -0.090519    0.098872
    4.500000    0.527849    0.525514    0.880391   -0.274318   -0.136834   -0.243435
    4.600000    0.841173    0.664658    0.932791   -0.312253    0.075460   -0.452288
    4.700000    1.089790    1.116588    0.998048   -0.159642    0.396616   -0.557847
    4.800000    1.063222    1.820287    1.055811    0.048652    0.206825   -0.381428
    4.900000    1.889792    2.452550    1.535075   -0.069360    0.490262   -0.662957
    5.000000    2.562577    2.593638    1.799260    0.405147    0.181452   -0.538709
    5.100000    1.629933    2.552809    2.269600   -0.655529   -0.676507   -0.109017
    5.200000    1.992380    2.307370    2.653985   -0.591124   -0.375516   -0.091514
    5.300000    1.904936    3.060923    2.767105   -0.071264   -0.663418    0.161531
    5.400000    2.526342    3.507702    3.253568    0.336683   -0.681085    0.280492
    5.500000    2.614190    3.907610    3.038390    0.115144   -0.873958    0.138504
    5.600000    2.934382    4.697991    4.330922    0.065584   -1.436135    0.429096
    5.700000    3.171755    3.969448    3.913898   -0.406250   -1.197094    0.084989
    5.800000    2.641076    3.337798    3.046832   -0.078841   -0.551917   -0.397519
    5.900000    2.576220    3.408395    3.358111   -0.347591   -0.968191   -0.015869
    6.000000    2.618279    3.241477    3.306230   -0.261713   -0.515317    0.120185
    6.100000    2.933007    3.317842    3.655793   -0.337280   -0.136850   -0.094609
    6.200000    2.969330    3.397344    3.250808   -0.666403   -0.442580   -0.040777
    6.300000    3.276489    3.427178    3.574820   -0.504646   -0.363506   -0.140157
    6.400000    3.388627    3.182252    4.427619   -0.252445   -0.766900    0.239130
    6.500000    3.193644    3.651941    3.559104   -0.091136   -0.415872    0.138105
    6.600000    3.447973    3.349487    4.094157   -0.288229   -0.457477    0.117964
    6.700000    3.526911    3.926654    4.230030   -0.775829   -0.413934    0.057839
    6.800000    3.757274    3.482641    4.205109   -0.886290   -0.339527   -0.502424
    6.900000    2.944897    3.147577    3.983660   -0.964897   -0.622335   -0.423815
    7.000000    3.225305    3.743603    4.323757   -0.830872   -0.471786   -0.348687
    7.100000    2.412023    3.341719    3.614621   -0.616408   -0.531015   -0.623111
    7.200000    2.874721    3.268549    3.798213   -1.038820   -0.637588   -0.344844
    7.300000    2.707305    3.489649    3.465918   -0.751498   -0.339331   -0.549056
    7.400000    3.004655    3.473728    3.557502   -0.961550   -0.683236   -0.416274
    7.500000    2.390029    2.957740    3.606241   -0.669523   -0.599343   -0.242159
    7.600000    2.752303    3.156539    3.582823   -0.910133   -0.450168   -0.478552
    7.700000    2.792915    2.904748    3.003225   -0.735278   -0.629156   -0.294124
    7.800000    2.586495    3.072471    3.308572   -0.702791   -0.316649   -0.376111
    7.900000    2.426669    2.632083    3.052463   -0.563130   -0.178800   -0.187861
    8.000000    2.513582    2.443738    2.883727   -0.631965   -0.350057   -0.158795
    8.100000    2.411277    2.429629    2.989565   -0.641275   -0.253870   -0.332320
    8.200000    2.374026    2.572771    3.159525   -0.729267   -0.161654   -0.451758
    8.300000    2.261374    2.358709    2.714764   -0.664655   -0.081227   -0.312922
    8.400000    2.143460    2.339607    2.697742   -0.524071   -0.229770   -0.377044
    8.500000    2.737896    2.739292    3.257787   -0.962297    0.166131   -0.681496
    8.600000    2.679576    2.866392    3.264492   -0.819144   -0.087343   -0.648320
    8.700000    2.591471    2.752928    3.219521   -0.891502   -0.106038   -0.691980
    8.800000    3.175122    2.914741    3.702739   -1.211563   -0.129334   -0.816532
    8.900000    3.649281    3.419999    4.093848   -1.323890    0.203476   -1.103734
    9.000000    3.725426    3.424310    4.530274   -0.911663    0.379140   -0.662854
    9.100000    4.332648    3.156919    4.744919   -0.949411    0.381170   -0.351323
    9.200000    5.048123    3.942281    5.162490   -0.509226    0.230656    0.823725
    9.300000    5.794005    3.787671    5.265049   -0.195527    0.452139    0.839008
    9.400000    5.599547    4.232020    5.001711    0.141488    0.366383    0.826738
    9.500000    4.260828    3.615386    4.695345   -0.417152   -0.121546    0.496530
    9.600000    4.530604    3.833622    4.671780   -0.124626    0.006178    0.316739
    9.700000    4.344773    4.237255    4.631798   -0.090008   -0.078576    0.413101
    9.800000    4.589864    4.567022    4.353097   -0.157786   -0.008687    0.120742
    9.900000    4.164844    4.642503    4.073036    0.166376   -0.197460   -0.246081
   10.000000    4.674974    4.887039    4.667514    0.249656    0.229525    0.181289
   10.100000    4.281115    4.180008    3.758979    0.071237   -0.221349    0.003288
   10.200000    4.153289    3.945753    4.031938   -0.338174    0.096708   -0.090319
   10.300000    3.666066    3.688654    3.886311    0.040842   -0.020105   -0.048868
   10.400000    3.470191    3.392614    3.817004   -0.090042   -0.011885   -0.156228
   10.500000    3.196249    3.503343    3.274427    0.240913   -0.269834   -0.245429
   10.600000    3.247485    4.064856    3.276724   -0.208928   -0.176363   -0.366617
   10.700000    3.274192    3.187475    2.985840   -0.179457    0.131840   -0.412414
   10.800000    2.866537    3.085729    2.901635   -0.286631    0.161870   -0.376979
   10.900000    2.939893    3.120022    2.986681    0.055595    0.026741   -0.285875
   11.000000    2.795526    2.877505    2.787839   -0.099475   -0.024402   -0.137366
   11.100000    2.942184    3.213214    3.010111    0.144156   -0.164940   -0.286565
   11.200000    3.012905    3.543245    2.934041    0.159338   -0.093346   -0.083768
   11.300000    2.916049    3.290372    2.879991    0.138875   -0.060089   -0.208156
   11.400000    2.764600    2.974801    2.971675    0.331540   -0.160048   -0.050572
   11.500000    2.865065    3.058619    2.901356    0.221868    0.060530    0.012135
   11.600000    2.716811    2.720608    2.649570    0.267538    0.023958    0.252495
   11.700000    2.759964    2.710636    2.543146    0.250041    0.008867    0.281387
   11.800000    2.874146    2.693971    2.643004    0.361382    0.058791    0.429059
   11.900000    2.648050    2.578405    2.392447    0.423133    0.143324    0.349833
   12.000000    2.600889    2.285457    2.468729    0.208385    0.312147    0.388093
   12.100000    2.794023    2.327990    2.633798    0.267931    0.124364    0.319790
   12.200000    2.725339    2.297140    2.182722    0.230691    0.226121    0.174408
   12.300000    2.617411    2.205927    2.147636    0.318547    0.231173    0.132581
   12.400000    2.634103    2.333521    2.282709    0.202067    0.325329    0.073606
   12.500000    2.537605    2.255884    2.168885    0.210364    0.144049    0.150299
   12.600000    2.337523    2.217229    2.054784    0.361789    0.128127    0.179701
   12.700000    2.469228    2.525101    2.213651    0.209962    0.113881    0.214495
   12.800000    2.159180    2.106058    2.083193    0.182465    0.134869    0.022499
   12.900000    2.011266    2.067962    1.968094    0.254402    0.086863    0.076500
   13.000000    1.867698    2.055374    1.898764    0.147952   -0.013189    0.018586
   13.100000    1.923627    2.031553    1.788548    0.139298   -0.055140    0.013416
   13.200000    1.686971    1.852743    1.523648    0.135080   -0.063531   -0.025984
   13.300000    1.704217    1.964271    1.666279    0.088945   -0.120842    0.046583
   13.400000    1.517072    1.819109    1.569514    0.084709   -0.115296    0.027283
   13.500000    1.460328    1.551254    1.544005   -0.069118   -0.118918    0.041086
   13.600000    1.573160    1.646540    1.547423    0.056182   -0.042532    0.009204
   13.700000    1.613236    1.582829    1.593228   -0.043777   -0.169177    0.084956
   13.800000    1.421058    1.534279    1.535413   -0.004043   -0.147482    0.041532
   13.900000    1.533387    1.464324    1.494316    0.001611   -0.068139    0.034620
   14.000000    1.439049    1.638232    1.563336   -0.108322   -0.124958   -0.003314
   14.100000    1.232306    1.415503    1.544881    0.007285   -0.076769   -0.004074
   14.500000    1.436927    1.424496    1.602801   -0.133296    0.038517   -0.148714
   15.000000    1.506206    1.357114    1.464706   -0.015124   -0.014309    0.178495
   15.500000    1.556195    1.531179    1.597681    0.009776   -0.016268   -0.062536
   16.000000    1.489024    1.646886    1.565504    0.036629    0.021830    0.020252
   16.500000    1.521252    1.650812    1.634533    0.040210   -0.102373    0.039036
   17.000000    1.490834    1.623078    1.479078    0.203947   -0.121905    0.205222
   17.500000    1.494378    1.542925    1.594570    0.197674   -0.039490    0.131898
   18.000000    1.780622    1.616738    1.795061   -0.019446   -0.007285   -0.006455
   18.500000    2.353098    1.906877    2.279098   -0.436103    0.186774   -0.321038
   19.000000    2.216251    2.037837    2.260488   -0.422584    0.134772   -0.283723
   19.500000    2.181481    2.159132    2.432760   -0.039734    0.082927   -0.141234
   20.000000    1.919469    1.903403    1.739249    0.187522   -0.050199    0.026049
   20.500000    1.485832    1.569458    1.423174    0.149722   -0.001837    0.116133
   21.000000    1.203744    1.188541    1.117075    0.072162    0.030415    0.089347
   21.500000    1.067410    1.103114    0.987275    0.108207    0.038961    0.014271
   22.000000    0.926267    1.069627    0.924736    0.072374   -0.004111    0.020581
```

Every transition under 30 eV was moved up by the 0.887 eV that brings the gap to HSE06's, with its dipole kept, and ε₁ was found again. That takes the mean static permittivity from 3.69 to 3.45, with principal values from 3.14 to 3.66.

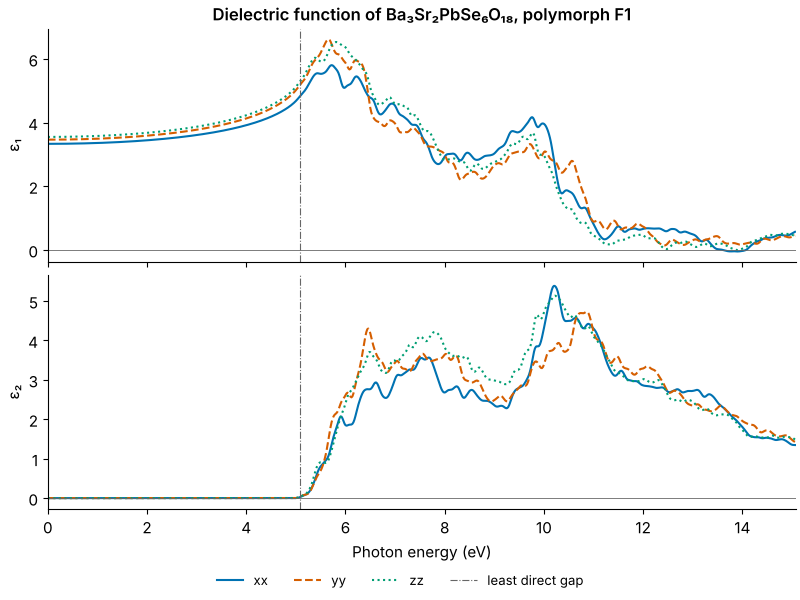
Ordering F1-24 (P1). The real (top) and imaginary (bottom) diagonal parts of the dielectric tensor from independent transitions in r²SCAN+rVV10, moved up by 0.89 eV to HSE06's gap, smoothed by 0.05 eV.

The table gives the tensor that results, in the axes above, each value as a mean over 0.02 eV. The complex index is n + ik = √ε, the absorption coefficient is α = 4πk/λ, and the reflectance face on is |(√ε − 1)/(√ε + 1)|². In the table n, k and α are those of the mean of the tensor's diagonal, and R is the mean over its three principal polarisations.

| Energy (eV) | ε₁ xx | ε₁ yy | ε₁ zz | ε₁ xy | ε₁ xz | ε₁ yz | ε₂ xx | ε₂ yy | ε₂ zz | ε₂ xy | ε₂ xz | ε₂ yz | n | k | α (1/µm) | R (%) |
| --- | --- | --- | --- | --- | --- | --- | --- | --- | --- | --- | --- | --- | --- | --- | --- | --- |
| 0.0 | 3.33 | 3.47 | 3.55 | -0.19 | -0.09 | -0.13 | 0.00 | 0.00 | 0.00 | 0.00 | 0.00 | 0.00 | 1.858 | 0.000 | 0.00 | 9.0 |
| 0.5 | 3.34 | 3.47 | 3.56 | -0.19 | -0.09 | -0.13 | 0.00 | 0.00 | 0.00 | 0.00 | 0.00 | 0.00 | 1.859 | 0.000 | 0.00 | 9.0 |
| 1.0 | 3.36 | 3.50 | 3.58 | -0.19 | -0.09 | -0.13 | 0.00 | 0.00 | 0.00 | 0.00 | 0.00 | 0.00 | 1.865 | 0.000 | 0.00 | 9.1 |
| 1.5 | 3.40 | 3.53 | 3.62 | -0.20 | -0.09 | -0.14 | 0.00 | 0.00 | 0.00 | 0.00 | 0.00 | 0.00 | 1.875 | 0.000 | 0.00 | 9.3 |
| 2.0 | 3.45 | 3.59 | 3.68 | -0.20 | -0.10 | -0.14 | 0.00 | 0.00 | 0.00 | 0.00 | 0.00 | 0.00 | 1.890 | 0.000 | 0.00 | 9.5 |
| 2.5 | 3.52 | 3.67 | 3.76 | -0.21 | -0.10 | -0.15 | 0.00 | 0.00 | 0.00 | 0.00 | 0.00 | 0.00 | 1.910 | 0.000 | 0.00 | 9.8 |
| 3.0 | 3.61 | 3.78 | 3.87 | -0.22 | -0.11 | -0.16 | 0.00 | 0.00 | 0.00 | 0.00 | 0.00 | 0.00 | 1.937 | 0.000 | 0.00 | 10.2 |
| 3.5 | 3.74 | 3.92 | 4.02 | -0.24 | -0.12 | -0.18 | 0.00 | 0.00 | 0.00 | 0.00 | 0.00 | 0.00 | 1.974 | 0.000 | 0.00 | 10.7 |
| 4.0 | 3.92 | 4.13 | 4.23 | -0.26 | -0.13 | -0.20 | 0.00 | 0.00 | 0.00 | 0.00 | 0.00 | 0.00 | 2.023 | 0.000 | 0.00 | 11.4 |
| 4.1 | 3.96 | 4.18 | 4.28 | -0.27 | -0.14 | -0.20 | 0.00 | 0.00 | 0.00 | 0.00 | 0.00 | 0.00 | 2.036 | 0.000 | 0.00 | 11.6 |
| 4.2 | 4.01 | 4.24 | 4.34 | -0.28 | -0.14 | -0.21 | 0.00 | 0.00 | 0.00 | 0.00 | 0.00 | 0.00 | 2.049 | 0.000 | 0.00 | 11.8 |
| 4.3 | 4.06 | 4.30 | 4.40 | -0.28 | -0.15 | -0.21 | 0.00 | 0.00 | 0.00 | 0.00 | 0.00 | 0.00 | 2.063 | 0.000 | 0.00 | 12.0 |
| 4.4 | 4.12 | 4.37 | 4.47 | -0.29 | -0.15 | -0.22 | 0.00 | 0.00 | 0.00 | 0.00 | 0.00 | 0.00 | 2.079 | 0.000 | 0.00 | 12.2 |
| 4.5 | 4.19 | 4.44 | 4.54 | -0.30 | -0.16 | -0.23 | 0.00 | 0.00 | 0.00 | 0.00 | 0.00 | 0.00 | 2.096 | 0.000 | 0.00 | 12.5 |
| 4.6 | 4.26 | 4.53 | 4.63 | -0.31 | -0.17 | -0.23 | 0.00 | 0.00 | 0.00 | 0.00 | 0.00 | 0.00 | 2.114 | 0.000 | 0.00 | 12.8 |
| 4.7 | 4.34 | 4.62 | 4.72 | -0.32 | -0.18 | -0.24 | 0.00 | 0.00 | 0.00 | 0.00 | 0.00 | 0.00 | 2.136 | 0.000 | 0.00 | 13.1 |
| 4.8 | 4.43 | 4.73 | 4.83 | -0.33 | -0.19 | -0.25 | 0.00 | 0.00 | 0.00 | 0.00 | 0.00 | 0.00 | 2.159 | 0.000 | 0.00 | 13.4 |
| 4.9 | 4.54 | 4.86 | 4.96 | -0.35 | -0.21 | -0.26 | 0.00 | 0.00 | 0.00 | 0.00 | 0.00 | 0.00 | 2.187 | 0.000 | 0.00 | 13.8 |
| 5.0 | 4.67 | 5.01 | 5.12 | -0.37 | -0.23 | -0.27 | 0.00 | 0.00 | 0.00 | 0.00 | 0.00 | 0.00 | 2.221 | 0.000 | 0.00 | 14.3 |
| 5.1 | 4.87 | 5.24 | 5.35 | -0.39 | -0.26 | -0.30 | 0.02 | 0.04 | 0.05 | -0.01 | -0.01 | -0.01 | 2.271 | 0.008 | 0.42 | 15.0 |
| 5.2 | 5.02 | 5.39 | 5.55 | -0.45 | -0.29 | -0.30 | 0.08 | 0.08 | 0.06 | 0.03 | 0.00 | -0.01 | 2.307 | 0.016 | 0.83 | 15.6 |
| 5.3 | 5.29 | 5.75 | 5.80 | -0.54 | -0.41 | -0.30 | 0.24 | 0.16 | 0.32 | -0.13 | 0.08 | -0.09 | 2.370 | 0.051 | 2.73 | 16.5 |
| 5.4 | 5.51 | 5.94 | 6.00 | -0.58 | -0.54 | -0.11 | 0.51 | 0.48 | 0.83 | -0.30 | -0.26 | -0.05 | 2.415 | 0.126 | 6.90 | 17.2 |
| 5.5 | 5.43 | 6.07 | 5.86 | -0.23 | -0.34 | -0.21 | 0.83 | 0.65 | 0.94 | -0.25 | -0.44 | 0.08 | 2.411 | 0.167 | 9.33 | 17.3 |
| 5.6 | 5.49 | 6.39 | 5.90 | -0.21 | -0.08 | -0.39 | 1.02 | 1.04 | 0.91 | -0.15 | -0.49 | 0.39 | 2.443 | 0.203 | 11.51 | 17.9 |
| 5.7 | 5.90 | 6.61 | 6.45 | -0.26 | -0.27 | -0.45 | 1.22 | 2.13 | 1.11 | 0.25 | -0.42 | 0.26 | 2.531 | 0.294 | 16.99 | 19.4 |
| 5.8 | 5.61 | 5.98 | 6.56 | -0.62 | 0.00 | -0.99 | 1.87 | 2.35 | 1.55 | -0.15 | -0.66 | 0.43 | 2.489 | 0.386 | 22.67 | 19.3 |
| 5.9 | 5.48 | 6.27 | 6.56 | -0.36 | 0.45 | -1.40 | 2.47 | 2.55 | 1.97 | 0.24 | -0.42 | -0.08 | 2.513 | 0.463 | 27.70 | 19.9 |
| 6.0 | 5.19 | 6.03 | 6.49 | -0.69 | 0.44 | -1.13 | 1.66 | 2.48 | 2.31 | -0.66 | -0.07 | -0.68 | 2.468 | 0.436 | 26.49 | 18.9 |
| 6.1 | 5.10 | 5.39 | 6.04 | -0.02 | 0.34 | -0.59 | 1.84 | 2.20 | 2.45 | -0.50 | -0.04 | -0.37 | 2.391 | 0.452 | 27.94 | 18.2 |
| 6.2 | 5.61 | 6.01 | 6.05 | 0.01 | 0.13 | -0.76 | 1.97 | 3.10 | 2.87 | 0.01 | 0.10 | -0.68 | 2.484 | 0.533 | 33.48 | 19.9 |
| 6.3 | 5.32 | 5.84 | 5.83 | -0.51 | 0.03 | -0.61 | 2.40 | 3.26 | 3.16 | 0.07 | 0.23 | -0.76 | 2.455 | 0.599 | 38.22 | 20.0 |
| 6.4 | 4.96 | 5.63 | 5.65 | -0.47 | 0.10 | -0.63 | 2.65 | 4.02 | 3.16 | 0.11 | 0.16 | -0.86 | 2.423 | 0.676 | 43.86 | 20.3 |
| 6.5 | 4.62 | 4.07 | 4.78 | -0.70 | -0.57 | 0.12 | 2.67 | 4.28 | 3.93 | 0.00 | 0.27 | -1.25 | 2.265 | 0.800 | 52.71 | 20.2 |
| 6.6 | 4.57 | 4.02 | 4.70 | -0.36 | -0.56 | 0.13 | 3.07 | 3.76 | 3.61 | -0.29 | 0.01 | -1.04 | 2.243 | 0.776 | 51.91 | 19.4 |
| 6.7 | 4.17 | 4.12 | 4.46 | -0.58 | -0.07 | 0.08 | 2.62 | 3.53 | 3.08 | -0.13 | -0.37 | -0.59 | 2.179 | 0.706 | 47.94 | 17.8 |
| 6.8 | 4.36 | 3.71 | 4.51 | -0.50 | -0.05 | 0.45 | 2.60 | 3.31 | 3.30 | -0.31 | 0.01 | -0.81 | 2.167 | 0.708 | 48.82 | 17.9 |
| 6.9 | 4.65 | 4.19 | 4.98 | -0.67 | -0.18 | 0.16 | 2.76 | 3.43 | 3.56 | -0.25 | 0.16 | -0.56 | 2.263 | 0.718 | 50.18 | 18.9 |
| 7.0 | 4.68 | 4.08 | 4.49 | -0.76 | -0.23 | 0.05 | 3.05 | 3.40 | 3.52 | -0.38 | -0.13 | -0.16 | 2.230 | 0.746 | 52.90 | 18.8 |
| 7.1 | 4.16 | 3.45 | 4.68 | -0.41 | -0.21 | -0.11 | 2.97 | 3.21 | 3.34 | -0.61 | -0.03 | -0.52 | 2.153 | 0.737 | 53.03 | 17.8 |
| 7.2 | 4.06 | 3.67 | 4.42 | -0.24 | -0.07 | 0.07 | 3.22 | 3.43 | 3.58 | -0.52 | -0.22 | -0.32 | 2.162 | 0.788 | 57.53 | 18.5 |
| 7.3 | 3.97 | 3.72 | 4.19 | -0.22 | -0.04 | 0.14 | 3.48 | 3.27 | 4.29 | -0.17 | 0.16 | -0.64 | 2.164 | 0.850 | 62.89 | 19.3 |
| 7.4 | 3.98 | 3.80 | 4.50 | -0.67 | -0.11 | 0.08 | 3.23 | 3.56 | 3.82 | -0.12 | 0.17 | -0.39 | 2.180 | 0.811 | 60.84 | 19.1 |
| 7.5 | 3.90 | 3.81 | 4.00 | -0.98 | -0.21 | 0.07 | 3.52 | 3.50 | 4.03 | -0.41 | 0.24 | -0.46 | 2.153 | 0.855 | 64.98 | 19.3 |
| 7.6 | 3.43 | 3.20 | 3.63 | -0.76 | -0.92 | 0.19 | 3.52 | 3.67 | 4.01 | -0.80 | -0.08 | -0.21 | 2.059 | 0.907 | 69.85 | 19.1 |
| 7.7 | 3.02 | 3.25 | 3.71 | -0.68 | -0.55 | -0.20 | 3.72 | 3.48 | 4.31 | -1.01 | -0.56 | -0.34 | 2.050 | 0.936 | 73.01 | 19.0 |
| 7.8 | 2.82 | 3.30 | 3.43 | -0.32 | -0.36 | -0.03 | 3.15 | 3.37 | 4.19 | -1.04 | -0.44 | -0.60 | 1.996 | 0.895 | 70.72 | 18.0 |
| 7.9 | 2.65 | 3.07 | 3.09 | -0.16 | -0.39 | 0.01 | 2.94 | 3.61 | 4.13 | -0.83 | -0.42 | -0.51 | 1.943 | 0.916 | 73.36 | 17.9 |
| 8.0 | 2.98 | 3.20 | 2.82 | -0.31 | -0.01 | -0.05 | 2.54 | 3.55 | 3.66 | -0.65 | -0.51 | -0.55 | 1.926 | 0.844 | 68.41 | 16.8 |
| 8.1 | 2.93 | 2.68 | 2.81 | -0.28 | -0.22 | 0.28 | 2.68 | 3.11 | 3.56 | -0.98 | -0.35 | -0.57 | 1.870 | 0.833 | 68.40 | 16.2 |
| 8.2 | 3.09 | 2.70 | 2.99 | -0.24 | -0.11 | 0.00 | 2.78 | 3.54 | 3.64 | -0.87 | -0.57 | -0.40 | 1.917 | 0.866 | 71.98 | 17.0 |
| 8.3 | 2.68 | 2.09 | 2.72 | 0.06 | 0.01 | 0.22 | 2.81 | 3.41 | 3.48 | -0.96 | -0.37 | -0.68 | 1.815 | 0.891 | 74.94 | 16.8 |
| 8.4 | 3.05 | 2.36 | 2.81 | 0.07 | -0.06 | 0.32 | 2.47 | 2.96 | 3.61 | -0.65 | -0.29 | -0.64 | 1.846 | 0.816 | 69.49 | 16.0 |
| 8.5 | 3.03 | 2.28 | 2.34 | 0.10 | 0.01 | 0.46 | 2.73 | 2.96 | 3.49 | -0.81 | -0.42 | -0.47 | 1.808 | 0.847 | 72.98 | 16.4 |
| 8.6 | 2.73 | 2.45 | 2.71 | 0.03 | 0.09 | 0.49 | 2.65 | 2.85 | 3.02 | -0.73 | -0.26 | -0.57 | 1.803 | 0.788 | 68.66 | 15.3 |
| 8.7 | 2.82 | 2.22 | 2.70 | 0.19 | 0.09 | 0.62 | 2.53 | 2.97 | 3.34 | -0.67 | -0.35 | -0.28 | 1.802 | 0.818 | 72.10 | 15.9 |
| 8.8 | 3.00 | 2.23 | 2.57 | 0.02 | 0.07 | 0.37 | 2.48 | 2.70 | 3.11 | -0.69 | -0.22 | -0.19 | 1.788 | 0.772 | 68.89 | 14.8 |
| 8.9 | 2.93 | 2.39 | 2.70 | 0.10 | -0.07 | 0.39 | 2.53 | 2.44 | 2.99 | -0.62 | -0.20 | -0.36 | 1.795 | 0.740 | 66.72 | 14.4 |
| 9.0 | 2.92 | 2.68 | 2.70 | -0.01 | -0.05 | 0.43 | 2.34 | 2.47 | 2.93 | -0.61 | -0.27 | -0.26 | 1.809 | 0.713 | 65.05 | 14.1 |
| 9.1 | 3.20 | 2.83 | 2.80 | 0.01 | -0.17 | 0.49 | 2.33 | 2.63 | 3.04 | -0.77 | -0.46 | -0.14 | 1.860 | 0.717 | 66.13 | 14.7 |
| 9.2 | 3.28 | 2.69 | 3.04 | 0.09 | -0.05 | 0.33 | 2.35 | 2.43 | 2.90 | -0.67 | -0.32 | -0.11 | 1.865 | 0.687 | 64.02 | 14.3 |
| 9.3 | 3.75 | 3.04 | 3.24 | -0.06 | -0.14 | 0.56 | 2.23 | 2.41 | 2.81 | -0.58 | -0.42 | -0.19 | 1.938 | 0.640 | 60.33 | 14.6 |
| 9.4 | 3.72 | 2.98 | 3.41 | -0.02 | -0.09 | 0.39 | 2.74 | 2.65 | 3.36 | -0.94 | -0.71 | 0.15 | 1.978 | 0.738 | 70.29 | 16.0 |
| 9.5 | 3.75 | 3.10 | 3.34 | 0.09 | -0.03 | 0.36 | 2.74 | 2.70 | 3.11 | -0.77 | -0.67 | -0.04 | 1.978 | 0.720 | 69.34 | 15.9 |
| 9.6 | 3.94 | 3.00 | 3.78 | 0.08 | -0.07 | 0.55 | 2.80 | 2.87 | 3.64 | -0.97 | -0.83 | -0.04 | 2.038 | 0.762 | 74.11 | 17.2 |
| 9.7 | 4.01 | 3.48 | 3.44 | 0.23 | 0.42 | 0.36 | 3.08 | 2.96 | 3.67 | -1.16 | -0.85 | -0.12 | 2.064 | 0.784 | 77.09 | 18.1 |
| 9.8 | 4.35 | 3.16 | 4.08 | 0.56 | 0.71 | 0.60 | 3.84 | 3.37 | 4.25 | -1.35 | -1.11 | 0.16 | 2.156 | 0.886 | 88.00 | 20.5 |
| 9.9 | 3.73 | 2.77 | 2.72 | 0.87 | 1.10 | 0.20 | 3.57 | 3.39 | 4.35 | -0.82 | -0.57 | 0.26 | 1.992 | 0.946 | 94.95 | 20.3 |
| 10.0 | 3.83 | 3.20 | 2.95 | 1.08 | 1.54 | 0.16 | 4.19 | 3.26 | 4.85 | -0.86 | -0.24 | 0.34 | 2.075 | 0.989 | 100.21 | 21.7 |
| 10.1 | 3.53 | 2.74 | 2.37 | 0.86 | 0.88 | 0.09 | 4.58 | 3.71 | 4.81 | -0.71 | 0.36 | 0.16 | 2.014 | 1.085 | 111.05 | 21.9 |
| 10.2 | 2.60 | 2.75 | 2.23 | 0.95 | 0.62 | -0.05 | 5.58 | 3.73 | 5.37 | -0.26 | 0.96 | 0.36 | 2.004 | 1.220 | 126.16 | 23.9 |
| 10.3 | 1.70 | 2.48 | 1.75 | 0.69 | 0.16 | -0.27 | 5.23 | 4.15 | 4.99 | -0.06 | 0.68 | 0.18 | 1.892 | 1.266 | 132.19 | 24.3 |
| 10.4 | 1.90 | 2.49 | 1.40 | 0.80 | -0.09 | 0.08 | 4.28 | 3.56 | 4.74 | -0.36 | 0.47 | -0.08 | 1.808 | 1.159 | 122.19 | 22.1 |
| 10.5 | 1.82 | 2.53 | 1.16 | 0.61 | -0.04 | 0.01 | 4.49 | 3.74 | 4.62 | -0.14 | 0.25 | -0.01 | 1.803 | 1.188 | 126.46 | 22.6 |
| 10.6 | 1.85 | 2.92 | 1.36 | 0.83 | -0.24 | 0.10 | 4.62 | 4.54 | 4.93 | 0.01 | 0.34 | -0.07 | 1.892 | 1.241 | 133.32 | 24.2 |
| 10.7 | 1.44 | 2.29 | 1.00 | 0.97 | -0.35 | 0.00 | 4.74 | 4.84 | 4.46 | 0.08 | 0.14 | -0.03 | 1.805 | 1.297 | 140.62 | 25.1 |
| 10.8 | 1.32 | 1.67 | 0.84 | 0.50 | -0.03 | 0.31 | 4.17 | 4.47 | 4.07 | 0.07 | -0.19 | -0.14 | 1.689 | 1.255 | 137.35 | 23.6 |
| 10.9 | 0.97 | 1.15 | 0.61 | 0.48 | -0.14 | 0.35 | 4.50 | 4.76 | 4.52 | 0.36 | 0.03 | 0.28 | 1.672 | 1.373 | 151.73 | 26.2 |
| 11.0 | 0.85 | 0.78 | 0.50 | 0.37 | -0.16 | 0.14 | 4.34 | 4.10 | 3.96 | 0.18 | -0.08 | -0.05 | 1.566 | 1.320 | 147.21 | 25.0 |
| 11.1 | 0.44 | 0.96 | 0.22 | 0.57 | 0.08 | 0.04 | 4.09 | 3.91 | 3.94 | -0.23 | -0.06 | 0.17 | 1.509 | 1.319 | 148.36 | 25.1 |
| 11.2 | 0.21 | 0.68 | 0.11 | 0.31 | -0.04 | -0.04 | 3.65 | 3.84 | 3.92 | 0.04 | -0.06 | -0.02 | 1.441 | 1.319 | 149.74 | 25.3 |
| 11.3 | 0.35 | 0.65 | 0.14 | 0.28 | -0.23 | -0.04 | 3.31 | 3.33 | 3.68 | -0.14 | -0.21 | 0.00 | 1.386 | 1.241 | 142.15 | 23.5 |
| 11.4 | 0.52 | 0.92 | 0.12 | 0.19 | -0.16 | 0.12 | 3.06 | 3.46 | 3.21 | 0.05 | -0.29 | -0.22 | 1.379 | 1.175 | 135.79 | 21.9 |
| 11.5 | 0.81 | 0.58 | 0.28 | 0.30 | -0.07 | 0.32 | 3.20 | 3.79 | 3.25 | -0.19 | -0.32 | -0.12 | 1.417 | 1.205 | 140.49 | 22.3 |
| 11.6 | 0.51 | 0.71 | 0.41 | 0.41 | 0.00 | 0.15 | 3.27 | 3.27 | 3.11 | -0.10 | -0.53 | 0.14 | 1.380 | 1.166 | 137.06 | 21.5 |
| 11.7 | 0.71 | 0.76 | 0.43 | 0.43 | 0.30 | 0.06 | 2.98 | 3.28 | 2.95 | -0.26 | -0.37 | 0.09 | 1.373 | 1.118 | 132.56 | 20.3 |
| 11.8 | 0.67 | 0.72 | 0.46 | 0.49 | 0.25 | -0.06 | 2.85 | 3.03 | 3.00 | 0.07 | -0.26 | -0.02 | 1.349 | 1.097 | 131.26 | 20.0 |
| 11.9 | 0.62 | 0.99 | 0.51 | 0.39 | 0.27 | 0.15 | 2.99 | 3.23 | 3.03 | -0.20 | -0.15 | 0.06 | 1.391 | 1.108 | 133.65 | 20.1 |
| 12.0 | 0.67 | 0.72 | 0.60 | 0.55 | 0.33 | -0.04 | 2.84 | 3.22 | 3.10 | 0.14 | -0.34 | -0.26 | 1.376 | 1.110 | 134.96 | 20.3 |
| 12.1 | 0.68 | 0.51 | 0.40 | 0.48 | 0.35 | 0.10 | 2.91 | 3.47 | 2.98 | 0.00 | -0.08 | -0.13 | 1.359 | 1.148 | 140.82 | 21.4 |
| 12.2 | 0.68 | 0.49 | 0.43 | 0.57 | 0.45 | 0.12 | 2.89 | 3.23 | 2.94 | 0.16 | -0.19 | -0.06 | 1.341 | 1.127 | 139.30 | 21.1 |
| 12.3 | 0.67 | 0.24 | 0.31 | 0.54 | 0.55 | 0.20 | 2.80 | 3.05 | 2.98 | 0.39 | -0.04 | -0.14 | 1.299 | 1.133 | 141.23 | 21.9 |
| 12.4 | 0.62 | 0.16 | 0.05 | 0.34 | 0.59 | 0.20 | 2.87 | 3.04 | 2.85 | 0.18 | 0.06 | -0.01 | 1.267 | 1.153 | 144.88 | 22.5 |
| 12.5 | 0.52 | 0.18 | -0.06 | 0.34 | 0.44 | 0.22 | 2.64 | 2.67 | 2.60 | 0.23 | 0.25 | -0.01 | 1.195 | 1.103 | 139.75 | 21.8 |
| 12.6 | 0.59 | 0.37 | 0.12 | 0.33 | 0.33 | 0.21 | 2.76 | 2.82 | 2.57 | 0.21 | 0.30 | 0.03 | 1.245 | 1.090 | 139.24 | 20.8 |
| 12.7 | 0.59 | 0.25 | 0.25 | 0.38 | 0.35 | 0.33 | 2.96 | 2.77 | 2.69 | 0.41 | 0.50 | 0.10 | 1.264 | 1.111 | 143.02 | 21.4 |
| 12.8 | 0.59 | 0.16 | 0.27 | 0.25 | 0.17 | 0.28 | 2.62 | 2.54 | 2.40 | 0.39 | 0.31 | 0.16 | 1.201 | 1.050 | 136.18 | 19.8 |
| 12.9 | 0.60 | 0.27 | 0.25 | 0.25 | 0.10 | 0.21 | 2.82 | 2.37 | 2.54 | 0.26 | 0.42 | 0.32 | 1.220 | 1.055 | 137.95 | 19.6 |
| 13.0 | 0.47 | 0.30 | 0.09 | 0.12 | -0.10 | 0.13 | 2.72 | 2.30 | 2.44 | 0.29 | 0.29 | 0.17 | 1.180 | 1.053 | 138.71 | 19.6 |
| 13.1 | 0.38 | 0.35 | 0.06 | 0.16 | 0.03 | 0.01 | 2.82 | 2.45 | 2.22 | 0.28 | 0.19 | 0.18 | 1.177 | 1.060 | 140.71 | 19.9 |
| 13.2 | 0.19 | 0.26 | 0.23 | 0.13 | -0.04 | 0.05 | 2.51 | 2.17 | 2.16 | 0.31 | 0.18 | 0.21 | 1.122 | 1.017 | 136.03 | 19.0 |
| 13.3 | 0.35 | 0.26 | 0.12 | 0.10 | -0.04 | -0.04 | 2.75 | 2.31 | 2.38 | 0.21 | 0.06 | 0.35 | 1.170 | 1.061 | 143.01 | 19.8 |
| 13.4 | 0.17 | 0.41 | 0.14 | 0.12 | -0.06 | -0.10 | 2.54 | 2.20 | 2.10 | 0.24 | 0.14 | 0.18 | 1.125 | 1.013 | 137.65 | 18.8 |
| 13.5 | 0.06 | 0.50 | 0.26 | 0.09 | 0.01 | -0.07 | 2.38 | 2.26 | 2.08 | 0.37 | 0.15 | 0.11 | 1.125 | 0.996 | 136.30 | 18.3 |
| 13.6 | -0.02 | 0.17 | 0.19 | -0.04 | -0.02 | -0.11 | 2.35 | 2.35 | 2.14 | 0.20 | 0.20 | 0.16 | 1.094 | 1.041 | 143.43 | 19.9 |
| 13.7 | -0.03 | 0.19 | 0.13 | -0.07 | -0.05 | -0.15 | 2.17 | 2.13 | 2.12 | 0.17 | 0.00 | 0.13 | 1.058 | 1.012 | 140.49 | 19.5 |
| 13.8 | -0.06 | 0.20 | 0.04 | -0.02 | 0.01 | -0.18 | 2.01 | 2.07 | 1.94 | 0.23 | 0.10 | 0.07 | 1.017 | 0.986 | 137.92 | 19.4 |
| 13.9 | -0.06 | 0.19 | -0.05 | -0.10 | -0.05 | -0.22 | 1.94 | 2.13 | 1.88 | 0.15 | 0.03 | -0.04 | 1.003 | 0.988 | 139.26 | 19.7 |
| 14.0 | -0.06 | 0.15 | 0.04 | -0.05 | -0.06 | -0.17 | 1.81 | 1.95 | 1.75 | 0.06 | 0.03 | -0.10 | 0.970 | 0.948 | 134.46 | 19.0 |
| 14.1 | -0.04 | 0.21 | 0.11 | -0.01 | 0.03 | -0.10 | 1.67 | 1.88 | 1.58 | 0.14 | -0.01 | -0.10 | 0.951 | 0.901 | 128.73 | 17.8 |
| 14.2 | 0.15 | 0.22 | 0.28 | -0.07 | -0.03 | -0.04 | 1.60 | 1.87 | 1.58 | 0.10 | -0.01 | -0.10 | 0.979 | 0.860 | 123.72 | 15.9 |
| 14.3 | 0.33 | 0.15 | 0.31 | -0.10 | 0.08 | -0.01 | 1.56 | 1.72 | 1.56 | 0.03 | 0.04 | -0.09 | 0.973 | 0.828 | 120.05 | 15.1 |
| 14.4 | 0.33 | 0.40 | 0.40 | 0.03 | -0.03 | -0.05 | 1.45 | 1.58 | 1.52 | -0.01 | 0.04 | -0.12 | 0.985 | 0.770 | 112.35 | 13.1 |
| 14.5 | 0.34 | 0.36 | 0.40 | -0.07 | 0.00 | -0.04 | 1.52 | 1.71 | 1.50 | 0.09 | 0.04 | -0.10 | 0.996 | 0.791 | 116.28 | 13.6 |
| 14.6 | 0.36 | 0.29 | 0.48 | -0.08 | 0.00 | 0.03 | 1.54 | 1.62 | 1.63 | -0.05 | 0.10 | -0.14 | 1.005 | 0.795 | 117.71 | 13.6 |
| 14.7 | 0.49 | 0.39 | 0.42 | -0.05 | -0.07 | 0.08 | 1.47 | 1.57 | 1.49 | -0.04 | 0.05 | -0.12 | 1.001 | 0.754 | 112.29 | 12.4 |
| 14.8 | 0.47 | 0.47 | 0.51 | -0.04 | -0.06 | 0.01 | 1.52 | 1.54 | 1.54 | -0.02 | 0.02 | -0.12 | 1.023 | 0.750 | 112.51 | 12.1 |
| 14.9 | 0.47 | 0.41 | 0.48 | 0.04 | -0.05 | 0.11 | 1.44 | 1.61 | 1.54 | -0.06 | -0.01 | -0.09 | 1.010 | 0.756 | 114.15 | 12.4 |
| 15.0 | 0.54 | 0.40 | 0.49 | 0.03 | -0.04 | 0.05 | 1.34 | 1.52 | 1.66 | 0.00 | -0.01 | -0.13 | 1.014 | 0.743 | 112.99 | 12.0 |
| 15.5 | 0.82 | 0.73 | 0.73 | 0.11 | 0.12 | 0.03 | 1.45 | 1.46 | 1.56 | -0.06 | -0.04 | 0.04 | 1.104 | 0.675 | 106.08 | 9.7 |
| 16.0 | 0.94 | 0.90 | 0.84 | 0.06 | -0.08 | 0.16 | 1.51 | 1.47 | 1.59 | -0.07 | 0.08 | -0.05 | 1.153 | 0.660 | 107.09 | 9.2 |
| 16.5 | 0.80 | 0.83 | 0.78 | 0.08 | -0.01 | 0.08 | 1.60 | 1.68 | 1.55 | 0.05 | -0.03 | 0.01 | 1.141 | 0.706 | 118.05 | 10.2 |
| 17.0 | 0.88 | 0.69 | 0.79 | -0.04 | 0.03 | 0.08 | 1.61 | 1.68 | 1.70 | -0.02 | -0.07 | 0.02 | 1.146 | 0.726 | 125.05 | 10.7 |
| 17.5 | 0.76 | 0.68 | 0.64 | 0.08 | 0.10 | 0.10 | 1.53 | 1.60 | 1.68 | 0.03 | 0.00 | -0.07 | 1.105 | 0.727 | 128.90 | 11.0 |
| 18.0 | 0.88 | 0.80 | 0.74 | 0.08 | -0.01 | 0.10 | 1.53 | 1.56 | 1.51 | 0.15 | 0.13 | -0.15 | 1.128 | 0.681 | 124.16 | 9.7 |
| 18.5 | 0.97 | 0.80 | 0.84 | -0.08 | -0.15 | 0.17 | 1.66 | 1.72 | 1.61 | 0.21 | 0.21 | 0.02 | 1.171 | 0.709 | 132.95 | 10.4 |
| 19.0 | 0.90 | 0.74 | 1.07 | -0.27 | -0.18 | 0.09 | 1.64 | 1.70 | 1.83 | -0.01 | 0.03 | 0.01 | 1.194 | 0.720 | 138.72 | 10.8 |
| 19.5 | 0.62 | 0.69 | 0.77 | -0.12 | -0.18 | 0.13 | 2.14 | 1.98 | 2.34 | -0.29 | -0.09 | 0.03 | 1.216 | 0.885 | 174.96 | 14.7 |
| 20.0 | 0.57 | 0.44 | 0.32 | 0.20 | 0.07 | 0.07 | 2.46 | 1.98 | 2.41 | -0.39 | -0.29 | 0.11 | 1.177 | 0.971 | 196.86 | 17.0 |
| 20.5 | -0.26 | 0.17 | -0.56 | 0.40 | 0.10 | 0.02 | 2.07 | 2.34 | 1.97 | 0.04 | -0.10 | 0.07 | 0.980 | 1.084 | 225.28 | 24.0 |
| 21.0 | -0.41 | -0.30 | -0.50 | 0.18 | 0.14 | -0.01 | 1.71 | 1.75 | 1.56 | 0.12 | 0.02 | -0.02 | 0.812 | 1.031 | 219.34 | 25.7 |
| 21.5 | -0.22 | -0.25 | -0.39 | 0.13 | 0.03 | 0.08 | 1.38 | 1.37 | 1.25 | 0.15 | 0.07 | 0.08 | 0.734 | 0.908 | 197.92 | 24.0 |
| 22.0 | -0.26 | -0.26 | -0.29 | 0.04 | 0.00 | 0.02 | 1.12 | 1.13 | 1.08 | 0.10 | 0.04 | 0.04 | 0.662 | 0.840 | 187.29 | 23.8 |
| 22.5 | -0.12 | -0.13 | -0.21 | 0.04 | 0.03 | 0.01 | 1.10 | 1.03 | 0.94 | 0.11 | -0.03 | 0.07 | 0.665 | 0.770 | 175.65 | 21.3 |
| 23.0 | -0.13 | -0.17 | -0.18 | 0.05 | 0.00 | 0.04 | 0.95 | 1.04 | 0.90 | 0.12 | 0.03 | 0.04 | 0.639 | 0.752 | 175.31 | 21.7 |

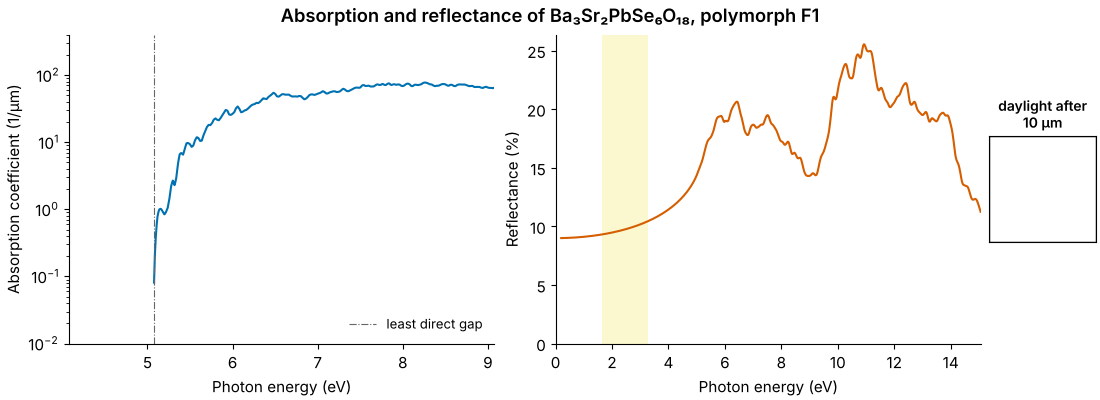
Ordering F1-24 (P1). The absorption coefficient of the mean permittivity (left), and the reflectance face on as a mean over polarisations, smoothed by 0.05 eV (middle), moved up by 0.89 eV to HSE06's gap. Yellow marks the visible range. The square is the colour of daylight after 10 µm of the crystal, with no loss to reflection.

Daylight that has passed 10 µm of the crystal has the CIELAB coordinates L* 100, a* 0, b* 0, which is colourless. With no shift it has L* 100, a* 0, b* 0, which is colourless. Daylight and the eye are the CIE's standards, D65 and the observer of 1931.

These are the most prominent peaks of the mean ε₂ between bands below 15 eV, after smoothing by 0.1 eV. The shares are those of the transitions within 0.25 eV of each, by the shells on which they start and end.

| Energy (eV) | ε₂ | Largest shares |
| --- | --- | --- |
| 7.60 | 3.71 | O p → O p 26%, O p → Se p 22% and O p → Pb p 10% |
| 10.24 | 4.67 | O p → O p 23%, O p → Se p 16% and O p → Sr d 11% |

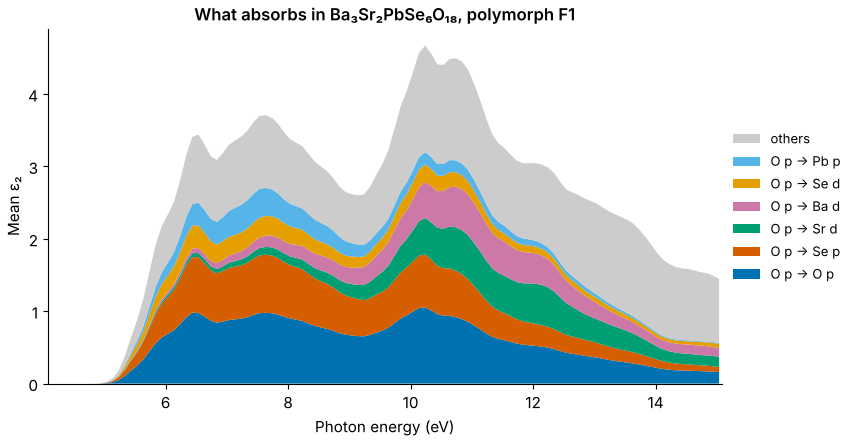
Ordering F1-24 (P1). The mean ε₂, moved up by 0.89 eV to HSE06's gap, smoothed by 0.1 eV and split by the shells on which its transitions start and end. The shares are those at the coarser mesh's points, by the states' weights in the atoms' spheres.

#### Energy loss and films

A fast electron loses energy in proportion to −Im(1/ε), which peaks at a plasmon, where ε₁ passes through zero. A peak at which ε₁ stays far from zero comes from transitions between bands, and the main plasmon can lie above the range shown. Local fields, which are left out, move such peaks, and transitions above 30 eV count here only by their static part. The curve is highest near the end of its range, and isn't reliable there, since local fields can damp such a rise strongly and the calculated bands are running out.

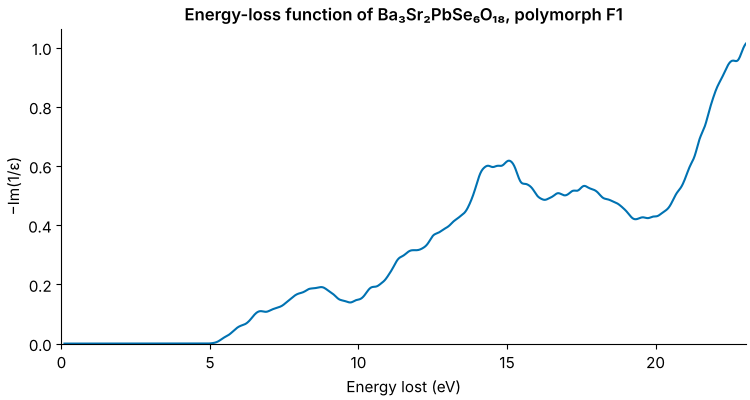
Ordering F1-24 (P1). The loss function of the mean permittivity, as fast electrons would see it at small angles, moved up by 0.89 eV to HSE06's gap, smoothed by 0.1 eV.

| Peak (eV) | −Im(1/ε) | ε₁ there | ε₂ there |
| --- | --- | --- | --- |
| 15.06 | 0.62 | 0.51 | 1.40 |

A free-standing film of thickness d passes the share |(1 − r²) e^(iδ) / (1 − r² e^(2iδ))|² of the light, with r = (√ε − 1)/(√ε + 1) and δ = 2π √ε d/λ. The table gives it in %, for the mean permittivity.

| Wavelength (nm) | 50 nm | 200 nm | 1000 nm |
| --- | --- | --- | --- |
| 193 | 6.2 | 0.0 | 0.0 |
| 248 | 92.5 | 57.7 | 94.3 |
| 355 | 65.7 | 81.7 | 93.7 |
| 405 | 66.4 | 96.8 | 67.9 |
| 486 | 69.9 | 68.6 | 93.0 |
| 589 | 74.9 | 77.8 | 69.2 |
| 656 | 77.9 | 91.3 | 81.4 |
| 1064 | 89.1 | 77.7 | 69.3 |
| 1550 | 94.4 | 69.6 | 71.4 |
| 2500 | 97.7 | 78.0 | 69.6 |

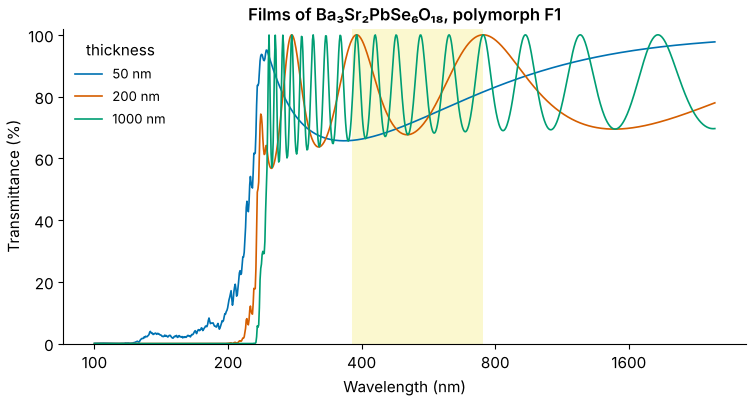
Ordering F1-24 (P1). The transmittance of free-standing films of fine grains, with their interference fringes, moved up by 0.89 eV to HSE06's gap. Yellow marks the visible range.

#### Refractive index

Under the gap the principal indices are the roots of the tensor's eigenvalues, and the birefringence is the greatest less the least. The lattice's part, which lowers the index in the infrared, is left out.

| Wavelength (nm) | Least | Middle | Greatest | Mean | Birefringence |
| --- | --- | --- | --- | --- | --- |
| 355 | 1.870 | 2.004 | 2.041 | 1.972 | 0.171 |
| 405 | 1.843 | 1.971 | 2.005 | 1.940 | 0.162 |
| 486 | 1.820 | 1.942 | 1.973 | 1.911 | 0.154 |
| 589 | 1.804 | 1.922 | 1.952 | 1.893 | 0.149 |
| 656 | 1.797 | 1.914 | 1.944 | 1.885 | 0.147 |
| 1064 | 1.782 | 1.895 | 1.924 | 1.867 | 0.142 |
| 1550 | 1.777 | 1.889 | 1.918 | 1.862 | 0.140 |
| 2500 | 1.775 | 1.886 | 1.914 | 1.858 | 0.139 |
| 5000 | 1.774 | 1.885 | 1.913 | 1.857 | 0.139 |

The Abbe number is (n₅₈₉ − 1)/(n₄₈₆ − n₆₅₆) = 0.8926/0.02623 = 34. Infrared phonons and excitons, which are missing, would both lower it.

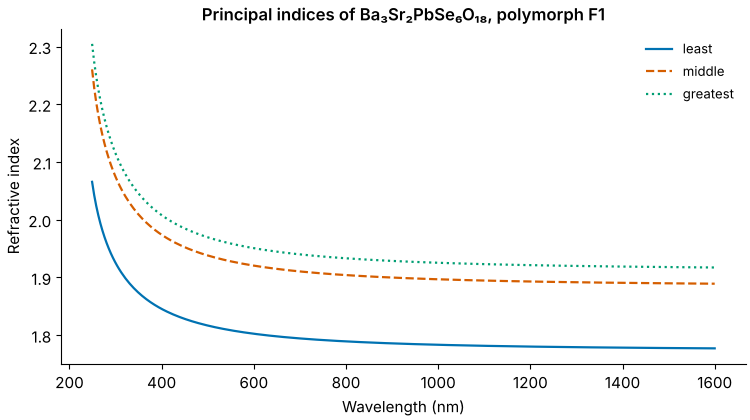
Ordering F1-24 (P1). The three principal refractive indices where the crystal doesn't absorb by direct transitions, moved up by 0.89 eV to HSE06's gap. The lattice's part is left out.

Up to 3.81 eV the mean permittivity fits Sellmeier's form n² = 1.9723 + 1.4786 λ²/(λ² − 0.02901), with λ in µm, and misses by 3.0e-04 as a root mean square. From it come the group index, n − λ dn/dλ, and the dispersion of the group velocity, λ³/(2πc²) d²n/dλ². The lattice's part, which turns the dispersion negative in the infrared, is left out.

| Wavelength (nm) | Index | Group index | Dispersion (fs²/mm) |
| --- | --- | --- | --- |
| 355 | 1.973 | 2.264 | 741 |
| 405 | 1.941 | 2.140 | 536 |
| 486 | 1.913 | 2.036 | 371 |
| 589 | 1.894 | 1.971 | 270 |
| 656 | 1.886 | 1.947 | 230 |
| 1064 | 1.868 | 1.889 | 125 |
| 1550 | 1.863 | 1.872 | 82 |
| 2500 | 1.860 | 1.863 | 50 |

#### Excitons

The band structure's run gave the edges' curvatures along x, y and z, as inverse masses in units of the free electron's: 0.089, 0.310, 0.068 for holes and -0.021, 0.157, 0.205 for electrons. Their means are 0.156 and 0.114, so the reduced mass is μ = 1/(0.156 + 0.114) = 3.713. With the electronic permittivity ε = 3.45, the hydrogen model binds an exciton by 13.606 eV × μ/ε² = 4243 meV, at a radius of 0.529 Å × ε/μ = 0.5 Å. That radius is under 8 Å, the least at which the model is trusted here, so the number only says that the exciton is tightly bound.

#### Error bars

Each value was found again from the coarser mesh's spectrum, and with the gap raised by its own error bar. Its error bar is the root of the sum of the two changes' squares. That covers the sampling of the Brillouin zone alone, and not along a₂ and a₃, where both meshes have the same count. The last column has each value with r²SCAN+rVV10's own gap, and so shows how much it hangs on the functional. Neither covers excitons, local fields or the lattice's motion.

|  | Finer mesh | Coarser mesh | Gap raised by its error bar | ± | With no shift |
| --- | --- | --- | --- | --- | --- |
| Mean electronic permittivity after the shift | 3.451 | 3.444 | 3.448 | 0.007 | 3.694 |
| Least principal permittivity | 3.145 | 3.140 | 3.143 | 0.005 | 3.347 |
| Greatest principal permittivity | 3.656 | 3.649 | 3.654 | 0.008 | 3.929 |
| Mean index at 589 nm | 1.8926 | 1.8909 | 1.8919 | 0.0019 | 1.9724 |
| Birefringence at 589 nm without local fields | 0.1486 | 0.1479 | 0.1484 | 0.0007 | 0.1671 |
| Abbe number | 34.0 | 34.0 | 34.1 | 0.1 | 24.8 |
| Energy at which absorption first reaches 1 per µm (eV) | 5.139 | 5.264 | 5.148 | 0.125 | 4.364 |
| Absorption 0.5 eV above the least direct gap (1/µm) | 11.78 | 11.17 | 11.75 | 0.61 | 9.87 |
| Absorption 1 eV above the least direct gap (1/µm) | 31.80 | 31.73 | 32.17 | 0.38 | 27.15 |
| Reflectance at 589 nm (%) | 9.53 | 9.50 | 9.51 | 0.03 | 10.70 |

The error bar of HSE06's gaps is the 0.0099 eV between its two meshes, and covers the mesh alone.

### Ordering F1-209 (P1)

#### Set-up

The cell has 60 atoms, and these vectors in Å, which fix the axes x, y and z and all fractional coordinates: a₁ = (8.6875, -0.0100, -0.0073); a₂ = (-1.4964, 10.5957, -0.0137); a₃ = (-0.4787, -3.3537, 10.5611). The ground state is that of r²SCAN+rVV10 in VASP, at 600 eV on a 2×2×2 mesh, with 420 valence electrons.

```
       N       E                     dE             d eps       ncg     rms          rms(c)
DAV:   1    -0.848169984825E+03   -0.84817E+03   -0.10798E+01  6256   0.161E+01    0.156E+01
DAV:   2    -0.848181425214E+03   -0.11440E-01   -0.97867E-01  7104   0.405E+00    0.899E+00
DAV:   3    -0.848184552299E+03   -0.31271E-02   -0.44089E-01  7424   0.272E+00    0.156E+00
DAV:   4    -0.848163303582E+03    0.21249E-01   -0.89390E-02  7376   0.133E+00    0.664E-01
DAV:   5    -0.848162518247E+03    0.78534E-03   -0.44800E-02  7952   0.784E-01    0.230E-01
DAV:   6    -0.848162244317E+03    0.27393E-03   -0.29583E-03  7440   0.319E-01    0.152E-01
DAV:   7    -0.848162371156E+03   -0.12684E-03   -0.16992E-03  7736   0.153E-01    0.925E-02
DAV:   8    -0.848162316166E+03    0.54991E-04   -0.20424E-04  5760   0.101E-01    0.222E-02
DAV:   9    -0.848162327753E+03   -0.11587E-04   -0.11478E-04  5144   0.358E-02
   1 F= -.84816233E+03 E0= -.84816233E+03  d E =-.112098E-65
```

Its density was then held while many empty bands were found on other meshes. ε₂ is the sum of the squared dipoles of all the vertical transitions at each energy, integrated by tetrahedra, and ε₁ follows from it by the Kramers–Kronig relation. This treats electrons and holes as independent, so it has no excitons, no local fields and no transitions that need a phonon. These are the optical run's main settings.

```
ENCUT = 600
NBANDS = 483
ISMEAR = -5
SIGMA = 0.03
METAGGA = R2SCAN
LUSE_VDW = True
BPARAM = 11.95
CPARAM = 0.0093
ICHARG = 11
LOPTICS = True
OMEGAMAX = 120
NEDOS = 12001
CSHIFT = 1e-06
```

#### Convergence

On the 2×2×2 mesh VASP's real part begins with the static tensor:

```
  frequency dependent      REAL DIELECTRIC FUNCTION (independent particle, no local field effects) density-density
     E(ev)        X           Y           Z          XY          YZ          ZX
    0.000000    3.557812    3.702919    3.800324   -0.211323   -0.150296   -0.100115
```

On the 3×2×2 mesh VASP's real part begins with the static tensor:

```
  frequency dependent      REAL DIELECTRIC FUNCTION (independent particle, no local field effects) density-density
     E(ev)        X           Y           Z          XY          YZ          ZX
    0.000000    3.560456    3.706691    3.804159   -0.211196   -0.149894   -0.100094
```

| Mesh | Distinct points | Bands | Complete to (eV) | Least direct gap (eV) | ε₁(0) along x | Along y | Along z | Mean |
| --- | --- | --- | --- | --- | --- | --- | --- | --- |
| 2×2×2 | 8 | 496 | 22.1 | 4.169 | 3.558 | 3.703 | 3.800 | 3.687 |
| 3×2×2 | 8 | 496 | 22.07 | 4.169 | 3.561 | 3.707 | 3.804 | 3.690 |

A run is complete up to its top band's lowest level, measured from the valence top. VASP rounds the number of bands up to suit its processors, so two meshes can have unlike numbers. The finer mesh is the one used from here on. As a check, the static limit was also summed directly from the dipoles at the mesh's points, as ε = 1 + (8π e²/V) Σ w r²/ΔE, where r² is the squared dipole as a mean over x, y and z, with e² = 14.400 eV Å, V = 971.52 Å³ and w each point's weight with its spins. That gives 3.687, against 3.690 from VASP. Up to 20 eV, where both runs are complete, this sum is 3.505 on the coarser mesh and 3.505 on the finer. The table shows how this sum and the oscillator strengths build up with the transitions' energy.

| Up to (eV) | ε₁(0) so far | Electrons' worth of strength |
| --- | --- | --- |
| 5 | 1.091 | 1.45 |
| 6 | 1.429 | 8.72 |
| 7 | 1.769 | 18.85 |
| 8 | 2.035 | 29.31 |
| 9 | 2.256 | 40.66 |
| 10 | 2.553 | 59.53 |
| 11 | 2.769 | 76.18 |
| 12 | 2.926 | 90.72 |
| 14 | 3.121 | 113.51 |
| 16 | 3.248 | 133.82 |
| 18 | 3.368 | 158.24 |
| 20 | 3.505 | 192.98 |
| 22 | 3.581 | 216.42 |
| 24 | 3.631 | 235.17 |
| 26 | 3.665 | 249.68 |
| 28 | 3.673 | 253.63 |
| 30 | 3.677 | 256.45 |
| all | 3.687 | 264.25 |

A complete set of bands would give about the cell's 420 electrons, so 156 are missing, all in transitions above 22.07 eV. One electron's strength at the energy ΔE adds (4π e² ħ²/mV)/ΔE² = 1.42 eV²/ΔE² to the static permittivity. So the permittivity here is too low, by at most 156 × 1.42/22.07² = 0.45, and by less as far as those transitions lie higher.

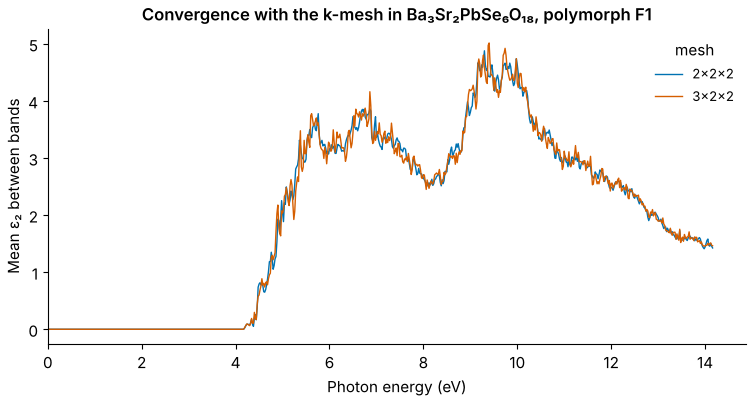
Ordering F1-209 (P1). The mean ε₂ of transitions between bands on each k-mesh, as calculated, with no shift and no further smoothing.

#### The gap

The band edges were sought on the finer mesh and in a further run at the held density, at Γ and at the band edges' own points. These are VASP's levels in eV round the gap, where the edges and the least direct gap lie.

```
 k-point     7 :       0.0000    0.5000    0.5000
  band No.  band energies     occupation
    209       2.5279      2.00000
    210       2.7161      2.00000
    211       6.9618      0.00000
    212       7.0609      0.00000
 k-point     1 :       0.0000    0.0000    0.5000
  band No.  band energies     occupation
    209       2.4956      2.00000
    210       2.6926      2.00000
    211       6.8614      0.00000
    212       6.9970      0.00000
```

So r²SCAN+rVV10 has the valence top at (0, 0.5, 0.5) and the conduction bottom at (0, 0, 0.5), and its gap is 6.8614 − 2.7161 = 4.145 eV. The least direct gap is 4.169 eV, at (0, 0, 0.5).

A semilocal functional tends to make gaps too narrow, so the levels were calculated again in the hybrid HSE06. A gap needs fewer k-points than a spectrum does. It was run at 500 eV on a 2×2×2 mesh, with the band edges' own points added at no weight where the mesh lacks them. r²SCAN was run first with the same settings and no rVV10, to give the starting orbitals and a gap to compare with.

```
 k-point     7 :       0.0000    0.5000    0.5000
  band No.  band energies     occupation
    209       2.5436      2.00000
    210       2.7307      2.00000
    211       7.0051      0.00000
    212       7.1021      0.00000
 k-point     5 :       0.0000    0.0000    0.5000
  band No.  band energies     occupation
    209       2.5109      2.00000
    210       2.7079      2.00000
    211       6.9052      0.00000
    212       7.0400      0.00000
```

Its gap is 6.9052 − 2.7307 = 4.175 eV, and its least direct gap among these few points 4.197 eV. The hybrid then took these settings and cycles.

```
ENCUT = 500
NBANDS = 256
GGA = PE
LHFCALC = True
HFSCREEN = 0.20787
PRECFOCK = Fast
```

```
       N       E                     dE             d eps       ncg     rms          rms(c)
DAV:   1    -0.471812002821E+03   -0.47181E+03   -0.13180E+01  6624   0.165E+01    0.547E+00
DAV:   2    -0.471864682688E+03   -0.52680E-01   -0.74006E-01  7712   0.381E+00    0.698E+00
DAV:   3    -0.471821753776E+03    0.42929E-01   -0.11576E-01  7872   0.182E+00    0.683E+00
DAV:   4    -0.471802770564E+03    0.18983E-01   -0.31831E-02  7056   0.102E+00    0.555E+00
DAV:   5    -0.471795456008E+03    0.73146E-02   -0.10820E-02  5296   0.572E-01    0.431E+00
DAV:   6    -0.471792660928E+03    0.27951E-02   -0.39937E-03  4256   0.349E-01    0.330E+00
DAV:   7    -0.471791548088E+03    0.11128E-02   -0.17870E-03  3360   0.241E-01    0.250E+00
DAV:   8    -0.471791117089E+03    0.43100E-03   -0.11934E-03  3312   0.201E-01
   1 F= -.47179112E+03 E0= -.47179112E+03  d E =-.175567E-70
```

These are its levels at every point that was run.

```
 k-point     1 :       0.0000    0.0000    0.0000
  band No.  band energies     occupation
    209       1.9178      2.00000
    210       2.1175      2.00000
    211       7.3485      0.00000
    212       7.3714      0.00000
 k-point     2 :       0.5000    0.0000    0.0000
  band No.  band energies     occupation
    209       1.9697      2.00000
    210       2.1622      2.00000
    211       7.3023      0.00000
    212       7.3721      0.00000
 k-point     3 :       0.0000    0.5000    0.0000
  band No.  band energies     occupation
    209       1.9620      2.00000
    210       2.1008      2.00000
    211       7.3281      0.00000
    212       7.3689      0.00000
 k-point     4 :       0.5000    0.5000    0.0000
  band No.  band energies     occupation
    209       1.9414      2.00000
    210       2.0791      2.00000
    211       7.3305      0.00000
    212       7.3773      0.00000
 k-point     5 :       0.0000    0.0000    0.5000
  band No.  band energies     occupation
    209       1.8983      2.00000
    210       2.1491      2.00000
    211       7.2182      0.00000
    212       7.3643      0.00000
 k-point     6 :       0.5000    0.0000    0.5000
  band No.  band energies     occupation
    209       1.9220      2.00000
    210       2.1572      2.00000
    211       7.2600      0.00000
    212       7.4249      0.00000
 k-point     7 :       0.0000    0.5000    0.5000
  band No.  band energies     occupation
    209       1.9347      2.00000
    210       2.1576      2.00000
    211       7.3210      0.00000
    212       7.4236      0.00000
 k-point     8 :       0.5000    0.5000    0.5000
  band No.  band energies     occupation
    209       1.8986      2.00000
    210       2.1167      2.00000
    211       7.2703      0.00000
    212       7.3175      0.00000
 k-point     9 :       0.3333    0.0000    0.5000
  band No.  band energies     occupation
    209       1.8956      2.00000
    210       2.1603      2.00000
    211       7.2466      0.00000
    212       7.4241      0.00000
```

The valence top lies at (0.5, 0, 0) and the conduction bottom at (0, 0, 0.5), so the gap is 7.2182 − 2.1622 = 5.056 eV. Among these points the least direct gap is 5.069 eV, at (0, 0, 0.5). At the same settings the hybrid thus changes the gap by +0.881 eV. Those settings, with no rVV10, a lower cutoff and fewer points, take the gap from r²SCAN+rVV10's 4.145 to 4.175 eV, which no error bar here covers. Against the gap of the spectrum's own bands, HSE06's lies 5.0560 − 4.1453 = 0.9107 eV higher. Moving all their empty levels up by that puts their least direct gap at 4.169 + 0.911 = 5.08 eV.

For an error bar both were run again on a 1×1×1 mesh. First r²SCAN, then HSE06:

```
 k-point     2 :       0.3333    0.0000    0.5000
  band No.  band energies     occupation
    209       2.5032      2.00000
    210       2.7319      2.00000
    211       6.9355      0.00000
    212       7.1121      0.00000
 k-point     3 :       0.0000    0.0000    0.5000
  band No.  band energies     occupation
    209       2.5142      2.00000
    210       2.7115      2.00000
    211       6.9063      0.00000
    212       7.0412      0.00000
```

```
 k-point     2 :       0.3333    0.0000    0.5000
  band No.  band energies     occupation
    209       1.9020      2.00000
    210       2.1679      2.00000
    211       7.2450      0.00000
    212       7.4222      0.00000
 k-point     3 :       0.0000    0.0000    0.5000
  band No.  band energies     occupation
    209       1.8844      2.00000
    210       2.1354      2.00000
    211       7.2257      0.00000
    212       7.3725      0.00000
```

Here the gaps are 6.9063 − 2.7319 = 4.174 eV and 7.2257 − 2.1679 = 5.058 eV, so the hybrid's change is +0.883 eV. HSE06's gaps on the two meshes differ by |5.0560 − 5.0578| = 0.0018 eV.

Heavy atoms' orbitals make up part of the band edges, so r²SCAN was also run with spinors and spin–orbit coupling, self-consistently on a 2×1×1 mesh with the band edges' own points added. These are the edges without the coupling, and then with it, where each level holds one electron.

```
 k-point     3 :       0.3333    0.0000    0.5000
  band No.  band energies     occupation
    209       2.5024      2.00000
    210       2.7295      2.00000
    211       6.9345      0.00000
    212       7.1111      0.00000
 k-point     4 :       0.0000    0.0000    0.5000
  band No.  band energies     occupation
    209       2.5120      2.00000
    210       2.7090      2.00000
    211       6.9054      0.00000
    212       7.0407      0.00000
```

```
 k-point     3 :       0.3333    0.0000    0.5000
  band No.  band energies     occupation
    417       2.4956      1.00000
    418       2.5015      1.00000
    419       2.7295      1.00000
    420       2.7310      1.00000
    421       6.7678      0.00000
    422       6.8292      0.00000
    423       6.8764      0.00000
    424       6.9356      0.00000
```

The gap goes from 6.9054 − 2.7295 = 4.176 eV to 6.7678 − 2.7310 = 4.037 eV, a change of -0.139 eV. Added to HSE06's gap, that gives 4.92 eV. The spectrum below leaves the coupling out.

#### Which transitions are allowed

A transition's oscillator strength along an axis is f = ΔE |r|² / (ħ²/2m), with r the dipole between its two states, read from VASP's file WAVEDER. It is added up over degenerate levels, for one spin. ħ²/2m is 3.810 eV Å². Here and below, physical constants are CODATA's. V1 is the highest filled band and C1 the lowest empty one. Here a transition counts as allowed if f reaches 0.05 along some axis, as forbidden if it stays under 0.001, and as weak in between. These are the lowest at the points of the further run, among those from at most the 11 highest filled bands to at most the 7 lowest empty ones, with r²SCAN+rVV10's own energies.

At (0, 0, 0.5):

| ΔE (eV) | From | To | r² along x, y, z (Å²) | f along x | f along y | f along z | Kind |
| --- | --- | --- | --- | --- | --- | --- | --- |
| 4.169 | V1 (O p 71% and Pb s 12%) | C1 (O p 43%, Se p 26% and Se d 14%) | 0.0119, 0.0284, 0.0058 | 0.0131 | 0.0311 | 0.0063 | weak |
| 4.304 | V1 (O p 71% and Pb s 12%) | C2 (O p 42%, Se p 28% and Se d 15%) | 0.0026, 0.0002, 0.0003 | 0.0030 | 0.0003 | 0.0004 | weak |
| 4.366 | V2 (O p 73% and Se p 15%) | C1 (O p 43%, Se p 26% and Se d 14%) | 0.0030, 0.0084, 0.0012 | 0.0035 | 0.0096 | 0.0014 | weak |
| 4.444 | V3 (O p 72%) | C1 (O p 43%, Se p 26% and Se d 14%) | 0.0274, 0.0011, 0.0000 | 0.0319 | 0.0013 | 0.0000 | weak |
| 4.461 | V1 (O p 71% and Pb s 12%) | C3 (O p 39%, Se p 26%, Se d 12% and Pb p 10%) | 0.0030, 0.0002, 0.0000 | 0.0036 | 0.0002 | 0.0000 | weak |
| 4.501 | V2 (O p 73% and Se p 15%) | C2 (O p 42%, Se p 28% and Se d 15%) | 0.0745, 0.0984, 0.0202 | 0.0880 | 0.1162 | 0.0238 | allowed |
| 4.503 | V4 (O p 73% and Se p 12%) | C1 (O p 43%, Se p 26% and Se d 14%) | 0.0655, 0.0657, 0.0032 | 0.0774 | 0.0776 | 0.0037 | allowed |
| 4.540 | V5 (O p 75% and Se p 14%) | C1 (O p 43%, Se p 26% and Se d 14%) | 0.0001, 0.0046, 0.0012 | 0.0001 | 0.0054 | 0.0014 | weak |
| 4.548 | V6 (O p 76% and Se p 13%) | C1 (O p 43%, Se p 26% and Se d 14%) | 0.0009, 0.0017, 0.0001 | 0.0011 | 0.0020 | 0.0001 | weak |
| 4.579 | V3 (O p 72%) | C2 (O p 42%, Se p 28% and Se d 15%) | 0.0247, 0.0115, 0.0032 | 0.0297 | 0.0138 | 0.0039 | weak |
| 4.589 | V1 (O p 71% and Pb s 12%) | C4 (O p 43%, Se p 29% and Se d 15%) | 0.0047, 0.0056, 0.0007 | 0.0056 | 0.0068 | 0.0009 | weak |
| 4.611 | V7 (O p 75% and Se p 13%) | C1 (O p 43%, Se p 26% and Se d 14%) | 0.0172, 0.0029, 0.0074 | 0.0209 | 0.0035 | 0.0090 | weak |

At (0.333, 0, 0.5):

| ΔE (eV) | From | To | r² along x, y, z (Å²) | f along x | f along y | f along z | Kind |
| --- | --- | --- | --- | --- | --- | --- | --- |
| 4.179 | V1 (O p 71%) | C1 (O p 46%, Se p 25% and Se d 14%) | 0.0019, 0.0209, 0.0004 | 0.0021 | 0.0229 | 0.0004 | weak |
| 4.350 | V1 (O p 71%) | C2 (O p 37%, Se p 26%, Pb p 13% and Se d 12%) | 0.0041, 0.0037, 0.0028 | 0.0046 | 0.0042 | 0.0032 | weak |
| 4.407 | V2 (O p 73% and Se p 13%) | C1 (O p 46%, Se p 25% and Se d 14%) | 0.0146, 0.0066, 0.0009 | 0.0169 | 0.0076 | 0.0011 | weak |
| 4.442 | V1 (O p 71%) | C3 (O p 40%, Se p 28% and Se d 14%) | 0.0018, 0.0005, 0.0011 | 0.0022 | 0.0006 | 0.0013 | weak |
| 4.465 | V3 (O p 73% and Se p 12%) | C1 (O p 46%, Se p 25% and Se d 14%) | 0.0048, 0.0048, 0.0015 | 0.0057 | 0.0056 | 0.0017 | weak |
| 4.497 | V4 (O p 74% and Se p 14%) | C1 (O p 46%, Se p 25% and Se d 14%) | 0.0005, 0.0014, 0.0031 | 0.0006 | 0.0016 | 0.0037 | weak |
| 4.572 | V5 (O p 76% and Se p 12%) | C1 (O p 46%, Se p 25% and Se d 14%) | 0.0001, 0.0092, 0.0005 | 0.0001 | 0.0111 | 0.0006 | weak |
| 4.578 | V2 (O p 73% and Se p 13%) | C2 (O p 37%, Se p 26%, Pb p 13% and Se d 12%) | 0.0098, 0.0005, 0.0012 | 0.0117 | 0.0006 | 0.0014 | weak |
| 4.599 | V1 (O p 71%) | C4 (O p 39%, Se p 28% and Se d 13%) | 0.0149, 0.0130, 0.0007 | 0.0179 | 0.0157 | 0.0008 | weak |
| 4.612 | V6 (O p 78% and Se p 12%) | C1 (O p 46%, Se p 25% and Se d 14%) | 0.0011, 0.0053, 0.0005 | 0.0014 | 0.0064 | 0.0006 | weak |
| 4.637 | V3 (O p 73% and Se p 12%) | C2 (O p 37%, Se p 26%, Pb p 13% and Se d 12%) | 0.0163, 0.0072, 0.0089 | 0.0199 | 0.0088 | 0.0108 | weak |
| 4.638 | V7 (O p 77% and Se p 13%) | C1 (O p 46%, Se p 25% and Se d 14%) | 0.0027, 0.0037, 0.0004 | 0.0032 | 0.0045 | 0.0005 | weak |

At Γ:

| ΔE (eV) | From | To | r² along x, y, z (Å²) | f along x | f along y | f along z | Kind |
| --- | --- | --- | --- | --- | --- | --- | --- |
| 4.330 | V1 (O p 70% and Pb s 15%) | C1 (O p 37%, Se p 29% and Se d 13%) | 0.0230, 0.0087, 0.0001 | 0.0262 | 0.0099 | 0.0001 | weak |
| 4.352 | V1 (O p 70% and Pb s 15%) | C2 (O p 37%, Se p 29% and Se d 14%) | 0.0053, 0.0051, 0.0273 | 0.0060 | 0.0058 | 0.0312 | weak |
| 4.404 | V1 (O p 70% and Pb s 15%) | C3 (O p 45%, Se p 27% and Se d 16%) | 0.0116, 0.0003, 0.0033 | 0.0134 | 0.0004 | 0.0038 | weak |
| 4.470 | V2 (O p 75% and Se p 10%) | C1 (O p 37%, Se p 29% and Se d 13%) | 0.0008, 0.0006, 0.0021 | 0.0009 | 0.0007 | 0.0025 | weak |
| 4.492 | V2 (O p 75% and Se p 10%) | C2 (O p 37%, Se p 29% and Se d 14%) | 0.0494, 0.0063, 0.0042 | 0.0583 | 0.0074 | 0.0050 | allowed |
| 4.527 | V3 (O p 71% and Se p 15%) | C1 (O p 37%, Se p 29% and Se d 13%) | 0.0016, 0.0018, 0.0278 | 0.0019 | 0.0022 | 0.0331 | weak |
| 4.535 | V4 (O p 75% and Se p 14%) | C1 (O p 37%, Se p 29% and Se d 13%) | 0.0490, 0.0301, 0.0043 | 0.0583 | 0.0358 | 0.0051 | allowed |
| 4.539 | V1 (O p 70% and Pb s 15%) | C4 (O p 39%, Se p 29% and Se d 15%) | 0.0065, 0.0001, 0.0000 | 0.0077 | 0.0001 | 0.0000 | weak |
| 4.545 | V2 (O p 75% and Se p 10%) | C3 (O p 45%, Se p 27% and Se d 16%) | 0.0082, 0.0029, 0.0002 | 0.0097 | 0.0035 | 0.0002 | weak |
| 4.549 | V3 (O p 71% and Se p 15%) | C2 (O p 37%, Se p 29% and Se d 14%) | 0.0086, 0.0003, 0.0090 | 0.0103 | 0.0003 | 0.0108 | weak |
| 4.558 | V4 (O p 75% and Se p 14%) | C2 (O p 37%, Se p 29% and Se d 14%) | 0.0001, 0.0047, 0.0233 | 0.0001 | 0.0056 | 0.0279 | weak |
| 4.592 | V5 (O p 72% and Se p 13%) | C1 (O p 37%, Se p 29% and Se d 13%) | 0.0000, 0.0001, 0.0018 | 0.0000 | 0.0001 | 0.0022 | weak |

The lowest transition, at (0, 0, 0.5), goes from O p 71% and Pb s 12% to O p 43%, Se p 26% and Se d 14%. It is weak, with f = 0.031 along y. The lowest allowed one at the points listed lies 0.323 eV higher, at Γ.

#### The spectrum

These are rows of VASP's imaginary part, every 0.1 eV and then every 0.5, on the 3×2×2 mesh, from just under the gap, before any shift.

```
  frequency dependent IMAGINARY DIELECTRIC FUNCTION (independent particle, no local field effects) density-density
     E(ev)      X         Y         Z        XY        YZ        ZX
    3.900000    0.000000    0.000000    0.000000    0.000000    0.000000    0.000000
    4.000000    0.000000    0.000000    0.000000    0.000000    0.000000    0.000000
    4.100000    0.000000    0.000000    0.000000    0.000000    0.000000    0.000000
    4.200000    0.031067    0.056644    0.032821   -0.018336    0.013627    0.001676
    4.300000    0.065275    0.050070    0.056116    0.005095    0.003158    0.008168
    4.400000    0.354761    0.255665    0.352619   -0.242410   -0.193682    0.242579
    4.500000    0.667294    0.492570    0.600146   -0.397434    0.074613   -0.215804
    4.600000    0.757158    0.911141    0.919422   -0.081010    0.018456   -0.367314
    4.700000    1.024393    0.889975    0.774799   -0.249411    0.195896   -0.360665
    4.800000    1.068832    1.383540    1.151498   -0.091252    0.337079   -0.541803
    4.900000    2.203012    2.684187    1.857496    0.553398    0.201843   -0.900659
    5.000000    1.976198    2.235627    1.844720   -0.199151   -0.032985   -0.395274
    5.100000    1.946325    2.591265    2.331888    0.259156   -0.557091   -0.107098
    5.200000    1.970283    2.985662    2.658698   -0.726638   -0.636159   -0.016510
    5.300000    2.168315    2.658350    2.795851   -0.291270   -0.741980    0.114346
    5.400000    2.396980    2.962634    3.019875   -0.025403   -0.790407    0.102831
    5.500000    2.609651    3.668407    2.995530    0.194737   -0.817904    0.364453
    5.600000    3.364337    4.336220    3.698481   -0.245860   -1.202541    0.301905
    5.700000    3.088298    3.828109    4.006945   -0.176054   -1.099849    0.189634
    5.800000    2.427879    3.984534    3.203957   -0.080243   -0.599069   -0.152213
    5.900000    2.802913    3.127150    3.557936   -0.187689   -0.506353   -0.003487
    6.000000    2.655582    3.717750    3.441942   -0.258051   -0.427820   -0.134100
    6.100000    3.017000    3.527459    3.255932   -0.522078   -0.146647    0.009903
    6.200000    3.431706    3.445729    3.288797   -0.679874   -0.332246    0.219690
    6.300000    3.164733    2.873669    3.443836   -0.283334   -0.191386   -0.351549
    6.400000    3.102658    3.337456    3.875847   -0.275235   -0.445466   -0.142543
    6.500000    3.367332    3.013389    3.754022   -0.237944   -0.391511    0.212040
    6.600000    3.240281    3.988442    3.995516   -0.651597   -0.567924    0.358228
    6.700000    3.622378    3.332804    4.444888   -0.585010   -0.390365   -0.006582
    6.800000    3.022412    3.345940    4.010323   -0.840781   -0.173273   -0.764360
    6.900000    2.990930    3.524551    4.074483   -0.774035   -0.556764   -0.291827
    7.000000    2.869510    3.156153    3.836431   -0.581653   -0.636485   -0.529712
    7.100000    2.974860    3.432850    3.795913   -0.753153   -0.312296   -0.402638
    7.200000    2.583349    3.511029    3.517964   -0.855801   -0.559880   -0.473559
    7.300000    2.867915    3.456573    3.768274   -0.853467   -0.526098   -0.572448
    7.400000    2.593705    3.141961    3.520633   -0.708062   -0.496319   -0.515700
    7.500000    2.440626    2.926803    3.651576   -0.689413   -0.656757   -0.454873
    7.600000    2.843760    2.890334    3.338223   -0.878151   -0.527413   -0.433130
    7.700000    2.523944    3.164258    3.399827   -0.665279   -0.480502   -0.287234
    7.800000    2.540509    3.026883    3.600406   -0.814666   -0.530764   -0.250726
    7.900000    2.648403    2.656672    3.399127   -0.693943   -0.225236   -0.246407
    8.000000    2.550636    2.510182    3.146878   -0.525946   -0.318673   -0.185903
    8.100000    2.280953    2.495737    2.789439   -0.560550   -0.273909   -0.260103
    8.200000    2.124029    2.471605    2.942102   -0.497857   -0.202873   -0.432234
    8.300000    2.555123    2.755541    2.948230   -0.835414    0.002273   -0.480352
    8.400000    2.430077    2.351031    3.021848   -0.685013   -0.110394   -0.502680
    8.500000    2.633838    2.569794    3.312875   -0.870489   -0.003952   -0.531324
    8.600000    2.973042    2.819482    3.540387   -0.866651   -0.005597   -0.660495
    8.700000    2.910511    2.988414    3.703524   -0.983174    0.073477   -1.047209
    8.800000    3.084946    2.796959    3.575929   -1.076220   -0.014671   -0.961062
    8.900000    3.387170    3.458398    4.523774   -1.249684   -0.013669   -1.144949
    9.000000    3.978727    3.616716    4.929753   -0.917203    0.246371   -0.260142
    9.100000    3.970652    3.483733    4.863707   -1.046482    0.148091   -0.232319
    9.200000    4.847986    3.880851    5.383134   -0.375077    0.163040    0.674319
    9.300000    4.954343    3.634549    5.074865   -0.190597    0.233103    0.523815
    9.400000    5.705971    4.185120    5.301121    0.160165   -0.069084    0.905186
    9.500000    4.482864    3.444981    4.519970   -0.381684    0.220075    0.505333
    9.600000    4.192375    3.621572    4.323757   -0.347909   -0.024797    0.101383
    9.700000    4.960363    4.546039    4.839125    0.259141    0.285921    0.834509
    9.800000    4.488732    4.600798    4.647332    0.075385    0.024626    0.222805
    9.900000    4.551233    4.548633    4.272220    0.350427    0.070035    0.098185
   10.000000    4.082724    4.557330    4.230558    0.085833    0.208755   -0.124263
   10.100000    4.108302    4.213363    4.421714    0.139118    0.226983    0.031168
   10.200000    4.178734    3.800591    4.165603   -0.150737    0.219142   -0.096350
   10.300000    3.815241    3.728391    3.772813   -0.112151    0.075151    0.022767
   10.400000    3.544909    3.915942    3.791334   -0.029777   -0.026099   -0.189434
   10.500000    3.081071    3.950881    3.182758    0.066687   -0.492397   -0.301077
   10.600000    3.187777    3.529704    3.304491   -0.037934   -0.334955   -0.463830
   10.700000    3.075498    3.559447    3.011577   -0.071219    0.060444   -0.376468
   10.800000    3.163317    3.385803    3.041286   -0.000011   -0.027442   -0.414321
   10.900000    2.895144    3.362912    3.201256    0.038562    0.052219   -0.314547
   11.000000    3.038249    3.278386    3.174977   -0.113492    0.067908   -0.409277
   11.100000    3.103740    3.274447    3.094810    0.065320    0.146601   -0.273998
   11.200000    2.699785    2.957494    2.853491    0.062259   -0.104774   -0.051820
   11.300000    3.011494    3.489201    2.878042    0.159568   -0.155002   -0.011021
   11.400000    2.878457    2.972108    2.783388    0.021917   -0.208179   -0.061011
   11.500000    2.838557    3.077561    2.918275    0.125318   -0.143145    0.082808
   11.600000    2.468007    2.561456    2.468198    0.132298    0.020859    0.016265
   11.700000    2.710985    2.560863    2.393064    0.233922   -0.050057    0.308049
   11.800000    3.013784    2.939125    2.562440    0.303186   -0.014672    0.228710
   11.900000    2.830214    2.718747    2.257122    0.285114    0.091313    0.257089
   12.000000    2.932775    2.468000    2.448452    0.241083    0.034144    0.339692
   12.100000    2.638679    2.585838    2.499626    0.224524    0.263470    0.382968
   12.200000    3.110323    2.699281    2.459207    0.505464    0.310283    0.443723
   12.300000    2.725530    2.225005    2.284857    0.281266    0.223760    0.225014
   12.400000    2.758649    2.437572    2.380112    0.132381    0.362079    0.140929
   12.500000    2.682805    2.286265    2.110752    0.145019    0.206000   -0.090617
   12.600000    2.497960    2.170917    2.051298    0.331462    0.159543    0.111152
   12.700000    2.265389    2.154705    1.974597    0.153341    0.126544    0.122950
   12.800000    2.021623    2.033887    1.859992    0.224093   -0.025835    0.147998
   12.900000    1.959233    2.106774    1.816156    0.122519    0.099439    0.123112
   13.000000    1.860082    1.977491    1.830714    0.116233    0.022840   -0.002763
   13.100000    1.964241    2.157744    1.869478    0.144126   -0.087000   -0.075856
   13.200000    1.519781    1.985417    1.616930    0.051955   -0.073826   -0.028010
   13.300000    1.594319    1.888754    1.527436    0.069555   -0.157223    0.079446
   13.400000    1.611217    1.706658    1.597260    0.010128   -0.058688    0.090790
   13.500000    1.530528    1.550788    1.680701    0.078411   -0.111187    0.061041
   13.600000    1.546359    1.695495    1.505370    0.118746   -0.076667    0.053804
   13.700000    1.593536    1.661584    1.595675    0.074596   -0.283252   -0.008213
   13.800000    1.516218    1.599367    1.641813    0.002899   -0.232050    0.027479
   13.900000    1.376555    1.557071    1.574767   -0.012767   -0.117541   -0.083442
   14.000000    1.353296    1.492334    1.587383   -0.048520   -0.126298   -0.015955
   14.100000    1.442845    1.502434    1.618408   -0.072983   -0.094903   -0.032274
   14.500000    1.275684    1.295820    1.434282   -0.050058   -0.105719   -0.073893
   15.000000    1.468322    1.477426    1.486128   -0.002282    0.011715    0.027770
   15.500000    1.597568    1.581256    1.698715    0.105696   -0.008083   -0.048655
   16.000000    1.759780    1.712632    1.687287   -0.037360    0.003575   -0.059945
   16.500000    1.548451    1.538928    1.492478    0.001525    0.012905    0.027018
   17.000000    1.471395    1.580062    1.411195    0.147597   -0.085154    0.139928
   17.500000    1.582299    1.664027    1.462844    0.081790   -0.126728    0.184860
   18.000000    1.749957    1.861472    1.764703   -0.082639   -0.113824   -0.015058
   18.500000    2.099372    1.967092    2.286685   -0.308639    0.140564   -0.024887
   19.000000    2.234803    1.928271    2.207492   -0.368949    0.185289   -0.261891
   19.500000    2.309550    2.096592    2.292184   -0.152397    0.069329   -0.168199
   20.000000    1.769936    1.807783    1.607756    0.038233    0.050202    0.003531
   20.500000    1.497334    1.465045    1.300429    0.102099    0.040493    0.008756
   21.000000    1.294213    1.245638    1.175709    0.109731    0.000979    0.085531
   21.500000    1.066798    1.133974    0.986335    0.077271    0.081905   -0.004207
   22.000000    0.976387    0.996542    0.915998    0.106587    0.040272   -0.024096
```

Every transition under 30 eV was moved up by the 0.911 eV that brings the gap to HSE06's, with its dipole kept, and ε₁ was found again. That takes the mean static permittivity from 3.69 to 3.44, with principal values from 3.14 to 3.64.

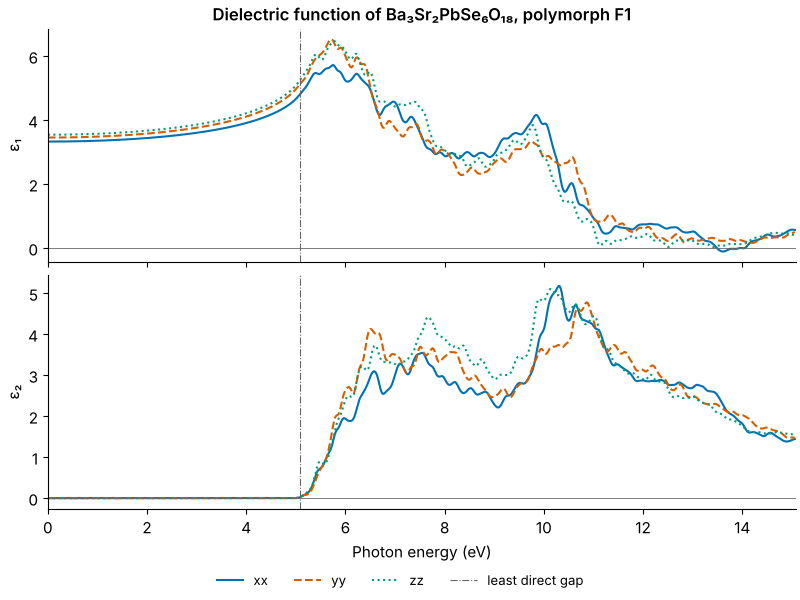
Ordering F1-209 (P1). The real (top) and imaginary (bottom) diagonal parts of the dielectric tensor from independent transitions in r²SCAN+rVV10, moved up by 0.91 eV to HSE06's gap, smoothed by 0.05 eV.

The table gives the tensor that results, in the axes above, each value as a mean over 0.02 eV. The complex index is n + ik = √ε, the absorption coefficient is α = 4πk/λ, and the reflectance face on is |(√ε − 1)/(√ε + 1)|². In the table n, k and α are those of the mean of the tensor's diagonal, and R is the mean over its three principal polarisations.

| Energy (eV) | ε₁ xx | ε₁ yy | ε₁ zz | ε₁ xy | ε₁ xz | ε₁ yz | ε₂ xx | ε₂ yy | ε₂ zz | ε₂ xy | ε₂ xz | ε₂ yz | n | k | α (1/µm) | R (%) |
| --- | --- | --- | --- | --- | --- | --- | --- | --- | --- | --- | --- | --- | --- | --- | --- | --- |
| 0.0 | 3.33 | 3.45 | 3.54 | -0.19 | -0.09 | -0.13 | 0.00 | 0.00 | 0.00 | 0.00 | 0.00 | 0.00 | 1.855 | 0.000 | 0.00 | 9.0 |
| 0.5 | 3.33 | 3.46 | 3.55 | -0.19 | -0.09 | -0.13 | 0.00 | 0.00 | 0.00 | 0.00 | 0.00 | 0.00 | 1.857 | 0.000 | 0.00 | 9.0 |
| 1.0 | 3.35 | 3.48 | 3.57 | -0.19 | -0.09 | -0.13 | 0.00 | 0.00 | 0.00 | 0.00 | 0.00 | 0.00 | 1.863 | 0.000 | 0.00 | 9.1 |
| 1.5 | 3.39 | 3.52 | 3.61 | -0.19 | -0.09 | -0.14 | 0.00 | 0.00 | 0.00 | 0.00 | 0.00 | 0.00 | 1.873 | 0.000 | 0.00 | 9.2 |
| 2.0 | 3.44 | 3.58 | 3.67 | -0.20 | -0.10 | -0.14 | 0.00 | 0.00 | 0.00 | 0.00 | 0.00 | 0.00 | 1.887 | 0.000 | 0.00 | 9.4 |
| 2.5 | 3.51 | 3.66 | 3.75 | -0.21 | -0.10 | -0.15 | 0.00 | 0.00 | 0.00 | 0.00 | 0.00 | 0.00 | 1.907 | 0.000 | 0.00 | 9.7 |
| 3.0 | 3.60 | 3.76 | 3.86 | -0.22 | -0.11 | -0.16 | 0.00 | 0.00 | 0.00 | 0.00 | 0.00 | 0.00 | 1.934 | 0.000 | 0.00 | 10.1 |
| 3.5 | 3.73 | 3.91 | 4.01 | -0.24 | -0.12 | -0.17 | 0.00 | 0.00 | 0.00 | 0.00 | 0.00 | 0.00 | 1.970 | 0.000 | 0.00 | 10.6 |
| 4.0 | 3.91 | 4.11 | 4.21 | -0.26 | -0.13 | -0.19 | 0.00 | 0.00 | 0.00 | 0.00 | 0.00 | 0.00 | 2.019 | 0.000 | 0.00 | 11.4 |
| 4.1 | 3.95 | 4.16 | 4.26 | -0.27 | -0.14 | -0.20 | 0.00 | 0.00 | 0.00 | 0.00 | 0.00 | 0.00 | 2.031 | 0.000 | 0.00 | 11.5 |
| 4.2 | 4.00 | 4.21 | 4.32 | -0.27 | -0.14 | -0.20 | 0.00 | 0.00 | 0.00 | 0.00 | 0.00 | 0.00 | 2.044 | 0.000 | 0.00 | 11.7 |
| 4.3 | 4.05 | 4.27 | 4.38 | -0.28 | -0.15 | -0.21 | 0.00 | 0.00 | 0.00 | 0.00 | 0.00 | 0.00 | 2.058 | 0.000 | 0.00 | 11.9 |
| 4.4 | 4.11 | 4.34 | 4.45 | -0.29 | -0.15 | -0.22 | 0.00 | 0.00 | 0.00 | 0.00 | 0.00 | 0.00 | 2.073 | 0.000 | 0.00 | 12.2 |
| 4.5 | 4.17 | 4.41 | 4.52 | -0.30 | -0.16 | -0.22 | 0.00 | 0.00 | 0.00 | 0.00 | 0.00 | 0.00 | 2.090 | 0.000 | 0.00 | 12.4 |
| 4.6 | 4.24 | 4.49 | 4.60 | -0.31 | -0.17 | -0.23 | 0.00 | 0.00 | 0.00 | 0.00 | 0.00 | 0.00 | 2.108 | 0.000 | 0.00 | 12.7 |
| 4.7 | 4.32 | 4.58 | 4.69 | -0.32 | -0.18 | -0.24 | 0.00 | 0.00 | 0.00 | 0.00 | 0.00 | 0.00 | 2.129 | 0.000 | 0.00 | 13.0 |
| 4.8 | 4.41 | 4.69 | 4.80 | -0.33 | -0.19 | -0.25 | 0.00 | 0.00 | 0.00 | 0.00 | 0.00 | 0.00 | 2.152 | 0.000 | 0.00 | 13.3 |
| 4.9 | 4.52 | 4.81 | 4.92 | -0.35 | -0.20 | -0.26 | 0.00 | 0.00 | 0.00 | 0.00 | 0.00 | 0.00 | 2.179 | 0.000 | 0.00 | 13.7 |
| 5.0 | 4.65 | 4.96 | 5.07 | -0.37 | -0.22 | -0.27 | 0.00 | 0.00 | 0.00 | 0.00 | 0.00 | 0.00 | 2.212 | 0.000 | 0.00 | 14.2 |
| 5.1 | 4.85 | 5.18 | 5.30 | -0.41 | -0.24 | -0.27 | 0.02 | 0.03 | 0.02 | -0.01 | 0.00 | 0.01 | 2.260 | 0.005 | 0.27 | 14.9 |
| 5.2 | 5.01 | 5.31 | 5.50 | -0.43 | -0.33 | -0.32 | 0.08 | 0.06 | 0.07 | 0.00 | 0.01 | 0.01 | 2.297 | 0.015 | 0.80 | 15.4 |
| 5.3 | 5.31 | 5.68 | 5.76 | -0.58 | -0.26 | -0.37 | 0.21 | 0.15 | 0.22 | -0.14 | 0.14 | -0.12 | 2.364 | 0.041 | 2.21 | 16.4 |
| 5.4 | 5.53 | 5.95 | 6.09 | -0.61 | -0.57 | -0.20 | 0.65 | 0.48 | 0.63 | -0.35 | -0.21 | 0.04 | 2.424 | 0.121 | 6.63 | 17.3 |
| 5.5 | 5.39 | 6.03 | 5.77 | -0.38 | -0.31 | -0.17 | 0.68 | 0.76 | 0.93 | -0.11 | -0.39 | -0.04 | 2.399 | 0.164 | 9.15 | 17.1 |
| 5.6 | 5.66 | 6.19 | 6.10 | -0.26 | -0.39 | -0.30 | 0.93 | 0.86 | 0.69 | -0.25 | -0.30 | 0.16 | 2.452 | 0.169 | 9.60 | 17.9 |
| 5.7 | 5.54 | 6.50 | 6.28 | -0.03 | -0.12 | -0.60 | 1.14 | 1.41 | 1.23 | -0.17 | -0.62 | 0.38 | 2.485 | 0.253 | 14.64 | 18.7 |
| 5.8 | 5.66 | 6.18 | 6.57 | -0.60 | -0.13 | -0.91 | 2.02 | 2.54 | 1.74 | 0.52 | -0.80 | 0.21 | 2.512 | 0.417 | 24.52 | 19.8 |
| 5.9 | 5.68 | 6.43 | 6.21 | -0.19 | 0.46 | -0.91 | 1.92 | 2.25 | 1.99 | -0.35 | -0.43 | -0.12 | 2.505 | 0.410 | 24.54 | 19.5 |
| 6.0 | 5.12 | 5.85 | 6.10 | -0.75 | 0.37 | -1.03 | 1.98 | 2.74 | 2.56 | 0.23 | -0.10 | -0.61 | 2.437 | 0.498 | 30.29 | 19.0 |
| 6.1 | 5.18 | 5.47 | 5.74 | -0.40 | 0.33 | -0.53 | 1.99 | 3.06 | 2.70 | -0.75 | -0.03 | -0.70 | 2.399 | 0.538 | 33.23 | 18.9 |
| 6.2 | 5.51 | 6.06 | 6.32 | -0.09 | 0.15 | -0.83 | 2.09 | 2.66 | 2.70 | -0.34 | 0.10 | -0.75 | 2.492 | 0.498 | 31.30 | 19.8 |
| 6.3 | 5.08 | 5.37 | 5.65 | -0.41 | 0.05 | -0.09 | 2.76 | 3.50 | 3.29 | 0.04 | 0.16 | -0.96 | 2.408 | 0.661 | 42.20 | 20.1 |
| 6.4 | 5.04 | 5.94 | 5.21 | -0.04 | 0.18 | -0.71 | 2.67 | 3.54 | 3.02 | 0.08 | 0.29 | -0.64 | 2.409 | 0.638 | 41.41 | 19.7 |
| 6.5 | 5.10 | 5.11 | 5.89 | -0.71 | -0.11 | -0.53 | 3.02 | 4.11 | 3.21 | -0.13 | 0.26 | -1.02 | 2.424 | 0.711 | 46.83 | 20.7 |
| 6.6 | 4.48 | 4.55 | 5.05 | -0.56 | -0.33 | 0.14 | 3.11 | 3.88 | 3.85 | -0.16 | 0.19 | -1.10 | 2.304 | 0.784 | 52.45 | 20.2 |
| 6.7 | 3.98 | 3.83 | 4.51 | -0.32 | -0.35 | 0.44 | 2.53 | 4.14 | 3.30 | -0.17 | -0.13 | -0.75 | 2.166 | 0.767 | 52.10 | 18.6 |
| 6.8 | 4.57 | 3.64 | 4.67 | -0.55 | -0.18 | 0.41 | 2.59 | 3.24 | 3.41 | -0.21 | -0.01 | -0.54 | 2.188 | 0.704 | 48.55 | 18.0 |
| 6.9 | 4.47 | 3.99 | 4.52 | -0.56 | -0.23 | 0.33 | 2.69 | 3.69 | 3.40 | -0.29 | -0.10 | -0.44 | 2.208 | 0.738 | 51.65 | 18.6 |
| 7.0 | 4.55 | 3.69 | 4.28 | -0.74 | -0.15 | 0.13 | 3.11 | 3.64 | 3.43 | -0.47 | 0.02 | -0.12 | 2.186 | 0.776 | 55.04 | 18.7 |
| 7.1 | 4.15 | 3.56 | 4.55 | -0.30 | -0.16 | -0.09 | 3.41 | 3.43 | 3.23 | -0.72 | 0.12 | -0.23 | 2.165 | 0.775 | 55.78 | 18.4 |
| 7.2 | 3.93 | 3.45 | 4.46 | -0.31 | -0.21 | 0.06 | 3.18 | 2.96 | 3.40 | -0.21 | -0.39 | -0.28 | 2.123 | 0.749 | 54.67 | 17.6 |
| 7.3 | 4.26 | 3.96 | 4.67 | -0.55 | -0.15 | -0.14 | 2.97 | 3.24 | 3.70 | -0.28 | -0.13 | -0.40 | 2.204 | 0.749 | 55.41 | 18.5 |
| 7.4 | 4.04 | 3.91 | 4.86 | -0.50 | -0.10 | -0.10 | 3.37 | 3.06 | 3.59 | -0.21 | 0.16 | -0.38 | 2.201 | 0.759 | 56.93 | 18.6 |
| 7.5 | 3.58 | 3.61 | 4.30 | -0.68 | -0.36 | -0.06 | 3.34 | 3.96 | 4.02 | -0.53 | 0.30 | -0.59 | 2.145 | 0.880 | 66.86 | 19.5 |
| 7.6 | 3.17 | 3.27 | 4.40 | -0.78 | -0.86 | 0.10 | 3.53 | 3.37 | 4.25 | -0.53 | 0.10 | -0.44 | 2.097 | 0.886 | 68.24 | 19.3 |
| 7.7 | 3.08 | 3.25 | 3.43 | -0.51 | -0.63 | -0.08 | 3.17 | 3.51 | 4.33 | -0.82 | -0.73 | -0.20 | 2.019 | 0.909 | 70.94 | 18.4 |
| 7.8 | 2.73 | 2.61 | 2.91 | -0.32 | -0.40 | -0.09 | 3.12 | 3.71 | 4.29 | -0.73 | -0.17 | -0.54 | 1.919 | 0.966 | 76.33 | 18.6 |
| 7.9 | 3.02 | 3.09 | 3.25 | -0.31 | -0.31 | -0.18 | 2.89 | 3.21 | 3.95 | -0.62 | -0.48 | -0.61 | 1.962 | 0.854 | 68.35 | 17.1 |
| 8.0 | 2.75 | 2.94 | 3.03 | -0.42 | -0.21 | 0.06 | 2.96 | 3.42 | 3.83 | -0.71 | -0.52 | -0.34 | 1.921 | 0.886 | 71.85 | 17.3 |
| 8.1 | 2.90 | 2.85 | 2.83 | -0.28 | -0.17 | 0.13 | 2.74 | 3.65 | 3.73 | -0.88 | -0.52 | -0.61 | 1.909 | 0.883 | 72.53 | 17.2 |
| 8.2 | 2.98 | 2.72 | 3.08 | -0.21 | -0.17 | 0.00 | 2.85 | 3.45 | 3.72 | -0.85 | -0.53 | -0.46 | 1.920 | 0.870 | 72.29 | 17.1 |
| 8.3 | 2.82 | 2.16 | 2.96 | 0.04 | 0.02 | 0.21 | 2.57 | 3.22 | 3.49 | -0.79 | -0.57 | -0.53 | 1.833 | 0.845 | 71.05 | 16.3 |
| 8.4 | 2.96 | 2.18 | 2.56 | -0.05 | -0.04 | 0.43 | 2.52 | 3.10 | 3.82 | -0.72 | -0.44 | -0.74 | 1.820 | 0.864 | 73.58 | 16.6 |
| 8.5 | 3.03 | 2.47 | 2.63 | -0.01 | 0.04 | 0.49 | 2.76 | 2.83 | 3.24 | -0.84 | -0.33 | -0.54 | 1.832 | 0.804 | 69.24 | 15.8 |
| 8.6 | 2.77 | 2.47 | 2.63 | 0.08 | 0.21 | 0.32 | 2.65 | 3.18 | 3.27 | -0.73 | -0.41 | -0.37 | 1.821 | 0.832 | 72.56 | 16.1 |
| 8.7 | 2.97 | 2.34 | 2.97 | 0.14 | 0.14 | 0.36 | 2.65 | 2.91 | 3.50 | -0.82 | -0.32 | -0.42 | 1.851 | 0.816 | 71.93 | 16.1 |
| 8.8 | 3.03 | 2.40 | 2.49 | 0.09 | 0.03 | 0.54 | 2.60 | 2.65 | 3.35 | -0.67 | -0.23 | -0.23 | 1.809 | 0.793 | 70.73 | 15.4 |
| 8.9 | 2.84 | 2.43 | 2.75 | 0.22 | -0.13 | 0.37 | 2.50 | 2.48 | 3.04 | -0.61 | -0.16 | -0.22 | 1.797 | 0.744 | 67.11 | 14.5 |
| 9.0 | 2.92 | 2.68 | 2.78 | 0.12 | -0.12 | 0.40 | 2.35 | 2.55 | 2.84 | -0.60 | -0.26 | -0.27 | 1.816 | 0.711 | 64.82 | 14.2 |
| 9.1 | 3.20 | 2.79 | 2.95 | 0.02 | -0.17 | 0.59 | 2.16 | 2.49 | 3.02 | -0.48 | -0.38 | -0.27 | 1.859 | 0.688 | 63.45 | 14.4 |
| 9.2 | 3.50 | 2.70 | 2.94 | -0.15 | -0.15 | 0.47 | 2.44 | 2.73 | 3.01 | -0.73 | -0.41 | -0.02 | 1.889 | 0.722 | 67.33 | 15.0 |
| 9.3 | 3.43 | 2.76 | 3.13 | 0.09 | -0.02 | 0.37 | 2.39 | 2.32 | 2.98 | -0.68 | -0.52 | -0.10 | 1.889 | 0.679 | 63.97 | 14.4 |
| 9.4 | 3.58 | 3.12 | 3.51 | 0.01 | -0.02 | 0.40 | 2.62 | 2.54 | 3.20 | -0.83 | -0.54 | -0.02 | 1.976 | 0.706 | 67.25 | 15.7 |
| 9.5 | 3.54 | 3.04 | 3.22 | 0.15 | 0.04 | 0.38 | 2.85 | 2.74 | 3.48 | -0.85 | -0.62 | 0.00 | 1.965 | 0.769 | 74.08 | 16.5 |
| 9.6 | 3.61 | 3.03 | 3.40 | 0.12 | 0.06 | 0.51 | 2.75 | 2.83 | 3.36 | -0.99 | -0.89 | -0.01 | 1.978 | 0.753 | 73.29 | 16.5 |
| 9.7 | 3.84 | 3.31 | 3.57 | 0.28 | 0.33 | 0.27 | 2.99 | 2.80 | 3.50 | -1.09 | -0.92 | 0.00 | 2.038 | 0.760 | 74.68 | 17.4 |
| 9.8 | 4.13 | 3.25 | 4.00 | 0.46 | 0.64 | 0.54 | 3.16 | 3.32 | 4.25 | -1.13 | -1.06 | -0.06 | 2.122 | 0.842 | 83.68 | 19.7 |
| 9.9 | 4.03 | 3.28 | 3.02 | 0.72 | 1.15 | 0.29 | 4.01 | 3.54 | 5.03 | -0.86 | -0.24 | 0.30 | 2.106 | 0.995 | 99.85 | 21.5 |
| 10.0 | 3.66 | 2.59 | 2.74 | 1.04 | 1.27 | 0.17 | 4.00 | 3.52 | 4.82 | -0.98 | -0.25 | 0.18 | 2.011 | 1.023 | 103.64 | 21.6 |
| 10.1 | 3.42 | 2.94 | 2.52 | 0.99 | 1.16 | 0.14 | 5.07 | 3.71 | 5.30 | -0.31 | 0.69 | 0.28 | 2.062 | 1.138 | 116.54 | 23.1 |
| 10.2 | 2.87 | 2.66 | 1.91 | 0.80 | 0.43 | -0.15 | 5.15 | 3.75 | 5.21 | -0.22 | 0.64 | 0.34 | 1.975 | 1.190 | 123.05 | 23.2 |
| 10.3 | 2.66 | 2.65 | 1.97 | 0.80 | 0.39 | 0.00 | 5.64 | 4.13 | 5.21 | 0.06 | 0.94 | -0.02 | 1.997 | 1.250 | 130.48 | 24.2 |
| 10.4 | 1.61 | 2.70 | 1.45 | 0.64 | -0.04 | 0.18 | 4.77 | 3.60 | 4.56 | -0.35 | 0.64 | 0.11 | 1.822 | 1.183 | 124.71 | 22.5 |
| 10.5 | 1.97 | 2.56 | 1.41 | 0.70 | 0.04 | -0.04 | 4.23 | 3.74 | 4.44 | -0.33 | 0.08 | 0.03 | 1.812 | 1.141 | 121.46 | 21.8 |
| 10.6 | 2.21 | 3.09 | 1.43 | 1.08 | 0.03 | 0.18 | 4.72 | 4.30 | 4.82 | 0.02 | 0.62 | 0.11 | 1.920 | 1.201 | 129.05 | 23.6 |
| 10.7 | 1.26 | 2.02 | 0.86 | 0.83 | -0.15 | 0.09 | 4.47 | 4.57 | 4.65 | -0.01 | 0.20 | -0.09 | 1.753 | 1.301 | 141.12 | 24.9 |
| 10.8 | 1.41 | 2.06 | 0.71 | 0.85 | -0.24 | 0.20 | 4.47 | 4.58 | 4.26 | 0.25 | 0.07 | -0.08 | 1.738 | 1.276 | 139.71 | 24.5 |
| 10.9 | 1.12 | 1.07 | 0.78 | 0.23 | -0.19 | 0.34 | 4.30 | 4.89 | 4.43 | 0.22 | -0.09 | 0.10 | 1.679 | 1.353 | 149.45 | 25.6 |
| 11.0 | 0.82 | 0.80 | 0.64 | 0.29 | 0.02 | 0.23 | 4.24 | 4.37 | 4.56 | 0.10 | -0.06 | 0.16 | 1.613 | 1.359 | 151.55 | 25.7 |
| 11.1 | 0.86 | 0.76 | -0.01 | 0.33 | -0.15 | -0.07 | 4.28 | 3.91 | 4.29 | -0.07 | 0.02 | 0.25 | 1.537 | 1.353 | 152.17 | 25.8 |
| 11.2 | 0.48 | 0.76 | 0.25 | 0.28 | -0.08 | -0.23 | 3.78 | 3.75 | 3.68 | -0.07 | 0.00 | 0.06 | 1.460 | 1.280 | 145.25 | 24.2 |
| 11.3 | 0.52 | 1.15 | 0.26 | 0.32 | -0.44 | 0.04 | 3.43 | 3.64 | 3.73 | -0.02 | -0.13 | -0.11 | 1.466 | 1.227 | 140.53 | 23.2 |
| 11.4 | 0.61 | 0.92 | 0.16 | 0.28 | -0.25 | -0.12 | 3.10 | 3.93 | 3.24 | 0.11 | -0.26 | -0.42 | 1.420 | 1.205 | 139.24 | 22.6 |
| 11.5 | 0.55 | 0.57 | 0.23 | 0.31 | 0.00 | 0.30 | 3.32 | 3.62 | 3.32 | -0.07 | -0.49 | -0.37 | 1.397 | 1.225 | 142.75 | 22.8 |
| 11.6 | 0.59 | 0.84 | 0.23 | 0.43 | 0.17 | 0.17 | 3.18 | 3.58 | 3.10 | -0.08 | -0.39 | -0.02 | 1.394 | 1.179 | 138.58 | 21.8 |
| 11.7 | 0.62 | 0.40 | 0.29 | 0.40 | 0.23 | 0.30 | 3.06 | 3.37 | 2.96 | -0.03 | -0.39 | -0.07 | 1.341 | 1.167 | 138.36 | 21.7 |
| 11.8 | 0.54 | 0.45 | 0.38 | 0.41 | 0.26 | 0.23 | 2.88 | 3.39 | 3.17 | -0.03 | -0.35 | 0.04 | 1.348 | 1.167 | 139.58 | 21.7 |
| 11.9 | 0.82 | 0.75 | 0.46 | 0.32 | 0.22 | 0.16 | 2.85 | 3.13 | 2.95 | 0.00 | -0.32 | 0.05 | 1.365 | 1.091 | 131.58 | 19.6 |
| 12.0 | 0.82 | 0.56 | 0.37 | 0.36 | 0.36 | 0.01 | 2.87 | 3.25 | 2.95 | 0.07 | -0.22 | 0.12 | 1.353 | 1.118 | 135.92 | 20.5 |
| 12.1 | 0.71 | 0.71 | 0.57 | 0.40 | 0.46 | -0.03 | 2.81 | 3.08 | 2.89 | 0.09 | -0.04 | -0.13 | 1.354 | 1.082 | 132.64 | 19.8 |
| 12.2 | 0.75 | 0.55 | 0.15 | 0.39 | 0.43 | 0.11 | 2.90 | 3.33 | 2.92 | 0.15 | -0.01 | -0.10 | 1.336 | 1.142 | 141.15 | 21.5 |
| 12.3 | 0.80 | 0.28 | 0.24 | 0.46 | 0.38 | 0.10 | 2.85 | 3.05 | 2.82 | 0.03 | -0.04 | -0.15 | 1.300 | 1.118 | 139.37 | 21.1 |
| 12.4 | 0.66 | 0.41 | 0.23 | 0.39 | 0.45 | 0.18 | 2.86 | 2.98 | 2.86 | 0.12 | 0.10 | -0.06 | 1.298 | 1.118 | 140.51 | 21.2 |
| 12.5 | 0.48 | 0.07 | -0.16 | 0.39 | 0.42 | 0.23 | 2.63 | 2.73 | 2.65 | 0.18 | 0.02 | 0.04 | 1.184 | 1.127 | 142.80 | 22.5 |
| 12.6 | 0.59 | 0.32 | 0.11 | 0.39 | 0.38 | 0.10 | 2.74 | 2.61 | 2.42 | 0.22 | 0.27 | -0.05 | 1.214 | 1.066 | 136.18 | 20.5 |
| 12.7 | 0.73 | 0.54 | 0.24 | 0.33 | 0.31 | 0.33 | 2.92 | 2.79 | 2.54 | 0.33 | 0.24 | -0.04 | 1.284 | 1.071 | 137.82 | 19.9 |
| 12.8 | 0.56 | 0.17 | 0.23 | 0.23 | 0.20 | 0.25 | 2.79 | 2.85 | 2.40 | 0.28 | 0.25 | 0.09 | 1.229 | 1.090 | 141.46 | 20.6 |
| 12.9 | 0.56 | 0.27 | 0.20 | 0.20 | 0.23 | 0.17 | 2.65 | 2.39 | 2.41 | 0.23 | 0.29 | 0.08 | 1.194 | 1.040 | 136.03 | 19.5 |
| 13.0 | 0.52 | 0.32 | 0.29 | 0.21 | 0.14 | 0.23 | 2.65 | 2.52 | 2.51 | 0.19 | 0.37 | 0.24 | 1.217 | 1.051 | 138.45 | 19.5 |
| 13.1 | 0.39 | 0.24 | 0.07 | 0.23 | -0.01 | 0.19 | 2.77 | 2.47 | 2.38 | 0.31 | 0.35 | 0.19 | 1.180 | 1.077 | 143.01 | 20.5 |
| 13.2 | 0.33 | 0.28 | 0.15 | 0.10 | -0.06 | 0.11 | 2.77 | 2.29 | 2.33 | 0.31 | 0.23 | 0.26 | 1.167 | 1.054 | 141.03 | 19.7 |
| 13.3 | 0.31 | 0.33 | 0.21 | 0.02 | -0.06 | 0.03 | 2.58 | 2.30 | 2.22 | 0.14 | 0.18 | 0.29 | 1.154 | 1.025 | 138.13 | 18.8 |
| 13.4 | 0.18 | 0.37 | -0.06 | 0.19 | -0.09 | -0.08 | 2.61 | 2.25 | 2.17 | 0.13 | -0.04 | 0.19 | 1.121 | 1.046 | 142.01 | 19.9 |
| 13.5 | -0.04 | 0.19 | 0.10 | 0.13 | 0.06 | -0.13 | 2.53 | 2.28 | 2.09 | 0.25 | 0.10 | 0.20 | 1.092 | 1.054 | 144.16 | 20.4 |
| 13.6 | -0.12 | 0.23 | 0.07 | 0.00 | 0.04 | -0.14 | 2.33 | 2.16 | 2.06 | 0.14 | 0.12 | 0.13 | 1.059 | 1.029 | 141.88 | 20.1 |
| 13.7 | -0.09 | 0.21 | 0.05 | 0.08 | 0.00 | -0.18 | 2.09 | 2.08 | 1.90 | 0.22 | 0.14 | 0.00 | 1.020 | 0.992 | 137.77 | 19.7 |
| 13.8 | 0.00 | 0.27 | 0.07 | 0.01 | -0.09 | -0.06 | 2.02 | 2.18 | 1.94 | 0.15 | 0.15 | 0.07 | 1.040 | 0.984 | 137.57 | 18.9 |
| 13.9 | -0.02 | 0.23 | 0.11 | -0.06 | -0.16 | -0.23 | 1.88 | 1.98 | 1.87 | 0.18 | 0.06 | 0.03 | 1.005 | 0.949 | 133.76 | 18.5 |
| 14.0 | 0.03 | 0.25 | 0.14 | -0.05 | -0.08 | -0.18 | 1.87 | 2.06 | 1.78 | 0.15 | -0.08 | -0.06 | 1.011 | 0.941 | 133.50 | 18.1 |
| 14.1 | 0.03 | 0.24 | 0.17 | 0.03 | -0.03 | -0.15 | 1.56 | 1.98 | 1.63 | 0.07 | -0.04 | -0.07 | 0.969 | 0.890 | 127.15 | 17.2 |
| 14.2 | 0.19 | 0.17 | 0.25 | -0.05 | 0.08 | -0.07 | 1.60 | 1.86 | 1.54 | 0.08 | 0.05 | -0.14 | 0.970 | 0.859 | 123.57 | 16.0 |
| 14.3 | 0.24 | 0.25 | 0.31 | 0.01 | -0.01 | -0.04 | 1.58 | 1.69 | 1.59 | 0.05 | 0.09 | -0.08 | 0.977 | 0.829 | 120.18 | 15.0 |
| 14.4 | 0.29 | 0.28 | 0.36 | -0.03 | -0.04 | -0.07 | 1.49 | 1.55 | 1.61 | 0.07 | 0.05 | -0.10 | 0.973 | 0.797 | 116.38 | 14.1 |
| 14.5 | 0.45 | 0.29 | 0.39 | 0.01 | -0.06 | -0.05 | 1.56 | 1.72 | 1.53 | 0.11 | 0.07 | -0.05 | 1.006 | 0.796 | 117.05 | 13.6 |
| 14.6 | 0.33 | 0.32 | 0.45 | -0.10 | -0.10 | -0.13 | 1.57 | 1.63 | 1.56 | 0.09 | -0.01 | -0.21 | 0.998 | 0.795 | 117.58 | 13.8 |
| 14.7 | 0.39 | 0.33 | 0.51 | -0.11 | -0.07 | 0.02 | 1.50 | 1.65 | 1.67 | 0.02 | 0.05 | -0.26 | 1.017 | 0.791 | 117.92 | 13.4 |
| 14.8 | 0.39 | 0.32 | 0.47 | -0.09 | -0.05 | 0.11 | 1.41 | 1.61 | 1.57 | 0.00 | -0.10 | -0.12 | 0.993 | 0.771 | 115.59 | 13.1 |
| 14.9 | 0.51 | 0.42 | 0.46 | -0.02 | -0.01 | 0.11 | 1.38 | 1.44 | 1.56 | -0.08 | -0.01 | -0.12 | 0.998 | 0.730 | 110.31 | 11.8 |
| 15.0 | 0.60 | 0.44 | 0.47 | -0.07 | -0.03 | 0.05 | 1.42 | 1.48 | 1.57 | -0.04 | -0.06 | -0.07 | 1.018 | 0.730 | 111.05 | 11.6 |
| 15.5 | 0.85 | 0.80 | 0.71 | 0.08 | 0.05 | 0.11 | 1.44 | 1.47 | 1.46 | -0.04 | 0.05 | 0.01 | 1.105 | 0.659 | 103.58 | 9.2 |
| 16.0 | 0.89 | 0.86 | 0.69 | 0.03 | 0.00 | 0.12 | 1.52 | 1.48 | 1.48 | -0.07 | 0.11 | -0.03 | 1.120 | 0.665 | 107.87 | 9.3 |
| 16.5 | 0.86 | 0.90 | 0.82 | 0.03 | 0.03 | -0.02 | 1.59 | 1.58 | 1.53 | -0.02 | 0.03 | 0.02 | 1.150 | 0.681 | 113.85 | 9.6 |
| 17.0 | 0.74 | 0.78 | 0.73 | 0.05 | 0.03 | -0.03 | 1.61 | 1.76 | 1.79 | 0.00 | -0.01 | -0.03 | 1.145 | 0.750 | 129.21 | 11.3 |
| 17.5 | 0.80 | 0.79 | 0.74 | 0.11 | 0.12 | -0.01 | 1.68 | 1.55 | 1.51 | 0.04 | 0.04 | -0.01 | 1.126 | 0.701 | 124.30 | 10.2 |
| 18.0 | 0.89 | 0.89 | 0.88 | 0.08 | 0.04 | 0.02 | 1.49 | 1.70 | 1.49 | 0.14 | 0.17 | -0.14 | 1.158 | 0.672 | 122.68 | 9.3 |
| 18.5 | 0.83 | 0.69 | 0.97 | -0.11 | -0.19 | 0.14 | 1.76 | 1.77 | 1.68 | 0.17 | 0.16 | -0.08 | 1.173 | 0.739 | 138.62 | 11.2 |
| 19.0 | 0.88 | 0.84 | 1.12 | -0.27 | -0.17 | 0.26 | 1.60 | 1.69 | 1.68 | -0.09 | 0.04 | 0.00 | 1.194 | 0.694 | 133.58 | 10.3 |
| 19.5 | 0.90 | 0.65 | 0.87 | -0.11 | -0.18 | 0.01 | 2.11 | 1.79 | 2.39 | -0.33 | -0.04 | 0.15 | 1.236 | 0.848 | 167.68 | 13.6 |
| 20.0 | 0.38 | 0.48 | 0.35 | 0.18 | 0.07 | -0.01 | 2.23 | 1.94 | 2.58 | -0.32 | -0.20 | 0.20 | 1.160 | 0.971 | 196.77 | 17.1 |
| 20.5 | 0.00 | 0.18 | -0.27 | 0.35 | 0.01 | -0.05 | 2.03 | 2.03 | 2.20 | 0.01 | -0.10 | -0.01 | 1.015 | 1.029 | 213.78 | 21.0 |
| 21.0 | -0.18 | -0.13 | -0.38 | 0.28 | 0.12 | 0.09 | 1.74 | 2.03 | 1.57 | 0.23 | 0.03 | 0.07 | 0.886 | 1.006 | 214.21 | 23.4 |
| 21.5 | -0.38 | -0.35 | -0.45 | 0.05 | 0.08 | 0.04 | 1.35 | 1.46 | 1.30 | 0.15 | 0.04 | 0.05 | 0.719 | 0.953 | 207.71 | 25.9 |
| 22.0 | -0.28 | -0.29 | -0.35 | 0.05 | -0.04 | 0.03 | 1.15 | 1.15 | 1.09 | 0.11 | 0.02 | 0.07 | 0.657 | 0.860 | 191.73 | 24.8 |
| 22.5 | -0.16 | -0.16 | -0.21 | 0.07 | -0.02 | 0.02 | 1.09 | 1.09 | 0.98 | 0.13 | -0.03 | 0.04 | 0.668 | 0.790 | 180.15 | 21.9 |

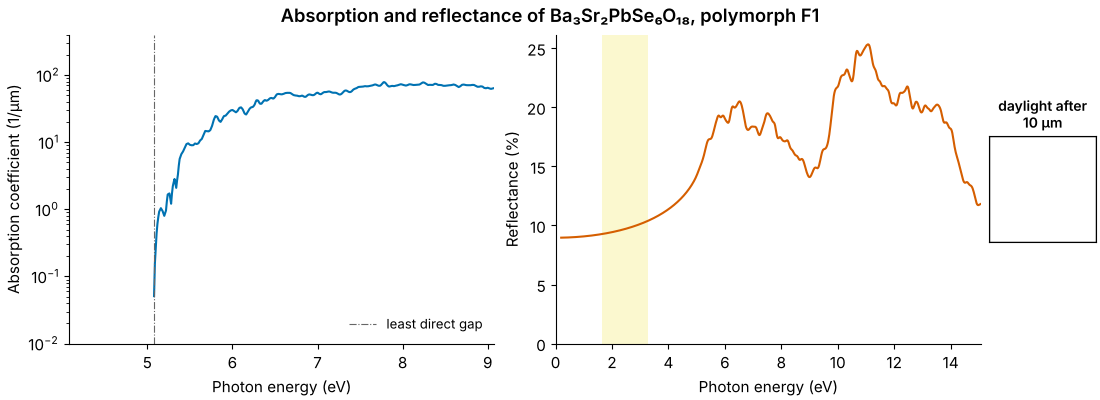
Ordering F1-209 (P1). The absorption coefficient of the mean permittivity (left), and the reflectance face on as a mean over polarisations, smoothed by 0.05 eV (middle), moved up by 0.91 eV to HSE06's gap. Yellow marks the visible range. The square is the colour of daylight after 10 µm of the crystal, with no loss to reflection.

Daylight that has passed 10 µm of the crystal has the CIELAB coordinates L* 100, a* 0, b* 0, which is colourless. With no shift it has L* 100, a* 0, b* 0, which is colourless. Daylight and the eye are the CIE's standards, D65 and the observer of 1931.

These are the most prominent peaks of the mean ε₂ between bands below 15 eV, after smoothing by 0.1 eV. The shares are those of the transitions within 0.25 eV of each, by the shells on which they start and end.

| Energy (eV) | ε₂ | Largest shares |
| --- | --- | --- |
| 7.62 | 3.73 | O p → O p 26%, O p → Se p 22% and O p → Pb p 11% |
| 10.24 | 4.55 | O p → O p 23%, O p → Se p 16% and O p → Sr d 11% |

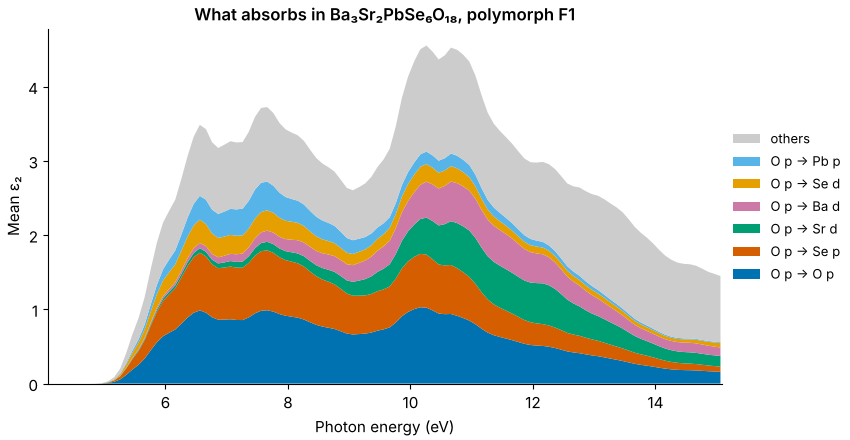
Ordering F1-209 (P1). The mean ε₂, moved up by 0.91 eV to HSE06's gap, smoothed by 0.1 eV and split by the shells on which its transitions start and end. The shares are those at the coarser mesh's points, by the states' weights in the atoms' spheres.

#### Energy loss and films

A fast electron loses energy in proportion to −Im(1/ε), which peaks at a plasmon, where ε₁ passes through zero. A peak at which ε₁ stays far from zero comes from transitions between bands, and the main plasmon can lie above the range shown. Local fields, which are left out, move such peaks, and transitions above 30 eV count here only by their static part. The curve is highest near the end of its range, and isn't reliable there, since local fields can damp such a rise strongly and the calculated bands are running out.

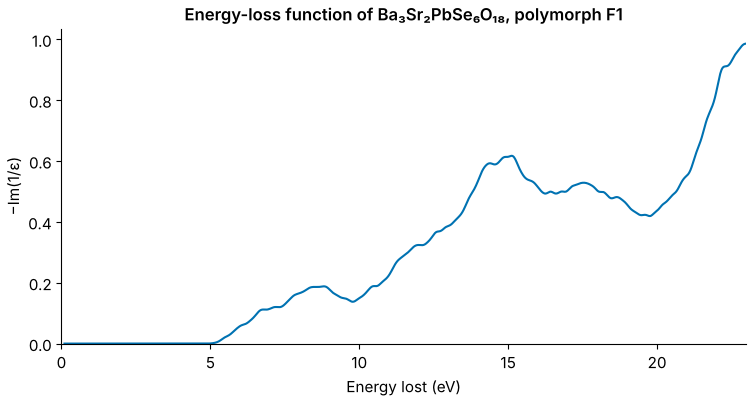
Ordering F1-209 (P1). The loss function of the mean permittivity, as fast electrons would see it at small angles, moved up by 0.91 eV to HSE06's gap, smoothed by 0.1 eV.

| Peak (eV) | −Im(1/ε) | ε₁ there | ε₂ there |
| --- | --- | --- | --- |
| 15.12 | 0.62 | 0.48 | 1.39 |

A free-standing film of thickness d passes the share |(1 − r²) e^(iδ) / (1 − r² e^(2iδ))|² of the light, with r = (√ε − 1)/(√ε + 1) and δ = 2π √ε d/λ. The table gives it in %, for the mean permittivity.

| Wavelength (nm) | 50 nm | 200 nm | 1000 nm |
| --- | --- | --- | --- |
| 193 | 7.7 | 0.0 | 0.0 |
| 248 | 92.1 | 57.5 | 84.6 |
| 355 | 65.9 | 82.3 | 95.6 |
| 405 | 66.5 | 96.5 | 67.5 |
| 486 | 70.0 | 68.7 | 91.8 |
| 589 | 75.1 | 78.0 | 69.7 |
| 656 | 78.0 | 91.5 | 80.7 |
| 1064 | 89.2 | 77.7 | 69.4 |
| 1550 | 94.4 | 69.7 | 71.7 |
| 2500 | 97.7 | 78.1 | 69.8 |

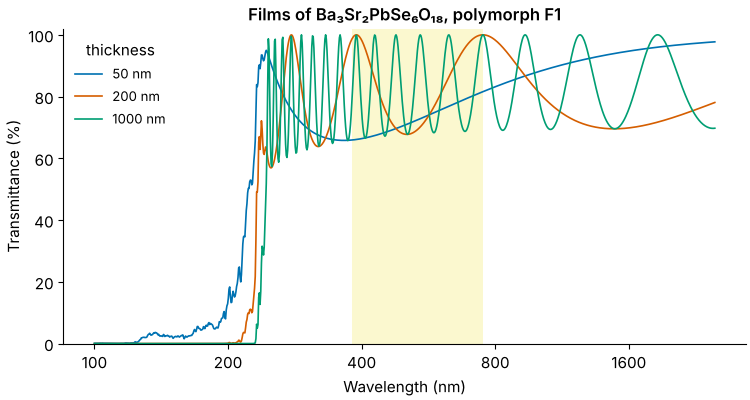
Ordering F1-209 (P1). The transmittance of free-standing films of fine grains, with their interference fringes, moved up by 0.91 eV to HSE06's gap. Yellow marks the visible range.

#### Refractive index

Under the gap the principal indices are the roots of the tensor's eigenvalues, and the birefringence is the greatest less the least. The lattice's part, which lowers the index in the infrared, is left out.

| Wavelength (nm) | Least | Middle | Greatest | Mean | Birefringence |
| --- | --- | --- | --- | --- | --- |
| 355 | 1.868 | 2.001 | 2.036 | 1.968 | 0.168 |
| 405 | 1.841 | 1.968 | 2.001 | 1.937 | 0.160 |
| 486 | 1.818 | 1.938 | 1.969 | 1.908 | 0.152 |
| 589 | 1.802 | 1.919 | 1.949 | 1.890 | 0.147 |
| 656 | 1.796 | 1.911 | 1.940 | 1.883 | 0.145 |
| 1064 | 1.781 | 1.892 | 1.920 | 1.865 | 0.140 |
| 1550 | 1.776 | 1.887 | 1.914 | 1.859 | 0.138 |
| 2500 | 1.773 | 1.884 | 1.911 | 1.856 | 0.138 |
| 5000 | 1.772 | 1.882 | 1.909 | 1.855 | 0.137 |

The Abbe number is (n₅₈₉ − 1)/(n₄₈₆ − n₆₅₆) = 0.8898/0.02596 = 34. Infrared phonons and excitons, which are missing, would both lower it.

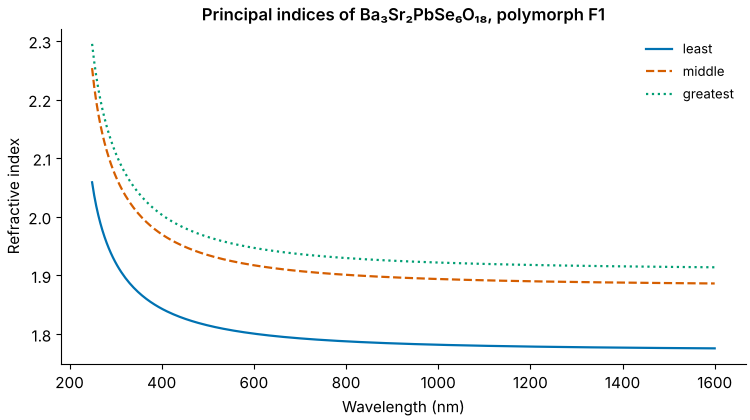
Ordering F1-209 (P1). The three principal refractive indices where the crystal doesn't absorb by direct transitions, moved up by 0.91 eV to HSE06's gap. The lattice's part is left out.

Up to 3.81 eV the mean permittivity fits Sellmeier's form n² = 1.9670 + 1.4746 λ²/(λ² − 0.02880), with λ in µm, and misses by 2.9e-04 as a root mean square. From it come the group index, n − λ dn/dλ, and the dispersion of the group velocity, λ³/(2πc²) d²n/dλ². The lattice's part, which turns the dispersion negative in the infrared, is left out.

| Wavelength (nm) | Index | Group index | Dispersion (fs²/mm) |
| --- | --- | --- | --- |
| 355 | 1.969 | 2.257 | 730 |
| 405 | 1.938 | 2.135 | 529 |
| 486 | 1.910 | 2.032 | 367 |
| 589 | 1.891 | 1.968 | 267 |
| 656 | 1.883 | 1.944 | 228 |
| 1064 | 1.866 | 1.887 | 123 |
| 1550 | 1.860 | 1.870 | 81 |
| 2500 | 1.857 | 1.861 | 49 |

#### Excitons

The gap is indirect, so this is the exciton between the two band edges, and not the one that light makes directly. The band structure's run gave the edges' curvatures along x, y and z, as inverse masses in units of the free electron's: 0.073, 0.325, 0.105 for holes and 0.252, 0.441, 0.210 for electrons. Their means are 0.168 and 0.301, so the reduced mass is μ = 1/(0.168 + 0.301) = 2.134. With the electronic permittivity ε = 3.44, the hydrogen model binds an exciton by 13.606 eV × μ/ε² = 2451 meV, at a radius of 0.529 Å × ε/μ = 0.9 Å. That radius is under 8 Å, the least at which the model is trusted here, so the number only says that the exciton is tightly bound.

#### Error bars

Each value was found again from the coarser mesh's spectrum, and with the gap raised by its own error bar. Its error bar is the root of the sum of the two changes' squares. That covers the sampling of the Brillouin zone alone, and not along a₂ and a₃, where both meshes have the same count. The last column has each value with r²SCAN+rVV10's own gap, and so shows how much it hangs on the functional. Neither covers excitons, local fields or the lattice's motion.

|  | Finer mesh | Coarser mesh | Gap raised by its error bar | ± | With no shift |
| --- | --- | --- | --- | --- | --- |
| Mean electronic permittivity after the shift | 3.441 | 3.439 | 3.441 | 0.003 | 3.690 |
| Least principal permittivity | 3.140 | 3.137 | 3.139 | 0.003 | 3.347 |
| Greatest principal permittivity | 3.644 | 3.641 | 3.643 | 0.003 | 3.922 |
| Mean index at 589 nm | 1.8898 | 1.8891 | 1.8897 | 0.0008 | 1.9715 |
| Birefringence at 589 nm without local fields | 0.1466 | 0.1467 | 0.1466 | 0.0001 | 0.1654 |
| Abbe number | 34.3 | 34.3 | 34.3 | 0.0 | 24.8 |
| Energy at which absorption first reaches 1 per µm (eV) | 5.152 | 5.158 | 5.153 | 0.005 | 4.320 |
| Absorption 0.5 eV above the least direct gap (1/µm) | 9.40 | 9.44 | 9.46 | 0.07 | 7.81 |
| Absorption 1 eV above the least direct gap (1/µm) | 32.21 | 29.32 | 32.19 | 2.89 | 27.21 |
| Reflectance at 589 nm (%) | 9.48 | 9.47 | 9.48 | 0.01 | 10.69 |

The error bar of HSE06's gaps is the 0.0018 eV between its two meshes, and covers the mesh alone.

### Means over the orderings

The weights are scaled to add to one: 0.452, 0.309 and 0.239. The spread is the weighted standard deviation, and the error bar is the weighted mean of the orderings' own.

|  | F1-1 (P1) | F1-24 (P1) | F1-209 (P1) | Weighted mean | Spread |
| --- | --- | --- | --- | --- | --- |
| Gap in r²SCAN+rVV10 (eV) | 4.16 | 4.19 | 4.15 | 4.17 | 0.02 |
| Least direct gap in r²SCAN+rVV10 (eV) | 4.19 | 4.19 | 4.17 | 4.18 | 0.01 |
| Gap in HSE06 (eV) | 5.07 | 5.08 | 5.06 | 5.07 ± 0.01 | 0.01 |
| Least direct gap after the shift (eV) | 5.09 | 5.08 | 5.08 | 5.08 ± 0.01 | 0.01 |
| Change of the gap by spin–orbit coupling (eV) | -0.09 | -0.20 | -0.14 | -0.14 | 0.04 |
| Gap in HSE06 with r²SCAN's spin–orbit change (eV) | 4.97 | 4.88 | 4.92 | 4.93 ± 0.01 | 0.04 |
| Mean electronic permittivity after the shift | 3.45 | 3.45 | 3.44 | 3.45 ± 0.01 | 0.00 |
| Most that the missing bands could add to it, by the sum rule | 0.46 | 0.45 | 0.45 | 0.45 | 0.00 |
| Least principal permittivity | 3.14 | 3.14 | 3.14 | 3.14 ± 0.01 | 0.00 |
| Greatest principal permittivity | 3.65 | 3.66 | 3.64 | 3.65 ± 0.01 | 0.00 |
| Mean permittivity with no shift | 3.69 | 3.69 | 3.69 | 3.69 | 0.00 |
| Mean index at 589 nm | 1.891 | 1.893 | 1.890 | 1.891 ± 0.001 | 0.001 |
| Birefringence at 589 nm without local fields | 0.147 | 0.149 | 0.147 | 0.148 ± 0.001 | 0.001 |
| Abbe number | 34 | 34 | 34 | 34 ± 1 | 0 |
| Energy at which absorption first reaches 1 per µm (eV) | 5.21 | 5.14 | 5.15 | 5.17 ± 0.05 | 0.03 |
| Absorption 0.5 eV above the least direct gap (1/µm) | 10.4 | 11.8 | 9.4 | 10.6 ± 0.7 | 0.9 |
| Absorption 1 eV above the least direct gap (1/µm) | 36.3 | 31.8 | 32.2 | 33.9 ± 1.5 | 2.2 |
| Exciton's radius in the hydrogen model (Å) | 0.7 | 0.5 | 0.9 | 0.7 | 0.1 |
| Reflectance at 589 nm (%) | 9.5 | 9.5 | 9.5 | 9.5 ± 0.1 | 0.0 |

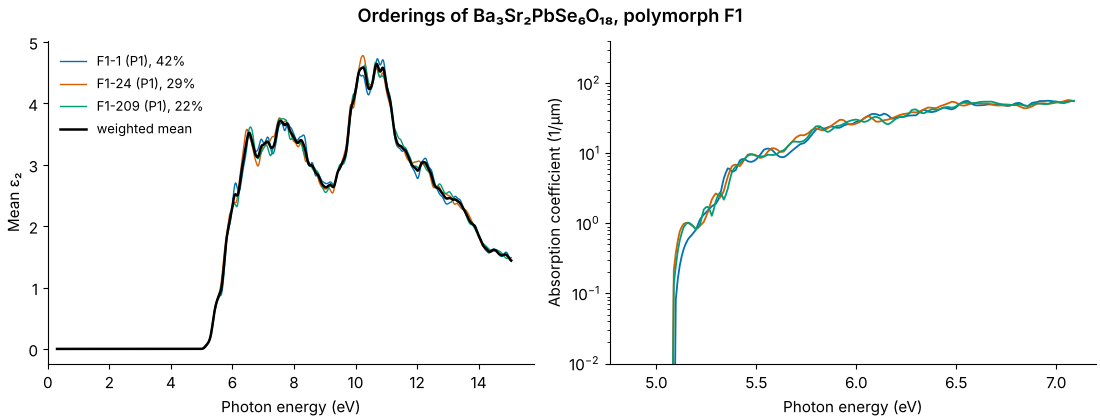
The mean ε₂ of each ordering, with the weight that it stands for at 300 K, and their weighted mean, smoothed by 0.05 eV (left), and each one's absorption near its edge (right). Any shift is each ordering's own.

### Limits

The shift rests on HSE06. Another hybrid can give another gap, which the error bars don't cover.

The exciton's radius is too small for the hydrogen model, so its binding is only a rough size.

Local fields differ between the axes, so they can change the birefringence by far more than its error bar here. A self-consistent response to a field includes them, and this spectrum doesn't.

```

mean index at 589 nm: 1.922, not 1.891 (2% more)
local fields are still left out, and the other values, tables and pictures keep the first bands
wall time: 1069 s on 16 CPU cores (Intel(R) Xeon(R) Processor @ 2.80GHz)
```

Further known sources of error: the limited number of empty bands; a numerical error that none of the above covers.

## Carrier masses, polarons and mobility of Ba3Sr2PbSe6O18 (F1)

The bands are VASP's, in r²SCAN, with a Hubbard U where the polymorph has one.

The values are those of one ordering, F1-1, which stands for 42% of the polymorph at 300 K. The other orderings are left out, and so is the scattering by disorder.

### The bands

The cell, in Å, is the one relaxed in r²SCAN+rVV10, with 60 atoms. Tensors below are in its Cartesian frame, directions in square brackets are the nearest short multiples of its vectors, within 8°, and k-points are fractions of its reciprocal vectors.

```
    8.6704    -0.0073    -0.0060
   -1.5192    10.5827    -0.0144
   -0.4604    -3.3539    10.5810
```

The density was found in r²SCAN without spin–orbit coupling, in VASP, with plane waves to 500 eV on a 3×3×3 mesh. rVV10, which serves the forces, is left out.

VASP printed these iterations, with the energy, its change and the residuals:

```
       N       E                     dE             d eps       ncg     rms          rms(c)
DAV:   1    -0.861143779019E+03   -0.86114E+03   -0.13777E+01 11460   0.189E+01    0.159E+01
DAV:   2    -0.860793797265E+03    0.34998E+00   -0.15558E+00 12760   0.728E+00    0.978E+00
DAV:   3    -0.860833948450E+03   -0.40151E-01   -0.92773E-01 13500   0.411E+00    0.165E+00
DAV:   4    -0.860784607143E+03    0.49341E-01   -0.40535E-01 13010   0.353E+00    0.141E+00
DAV:   5    -0.860784369018E+03    0.23813E-03   -0.69730E-02 11610   0.110E+00    0.264E-01
DAV:   6    -0.860783970661E+03    0.39836E-03   -0.13419E-02 13270   0.449E-01    0.351E-01
DAV:   7    -0.860783889621E+03    0.81041E-04   -0.20144E-03 10800   0.182E-01    0.102E-01
DAV:   8    -0.860783782294E+03    0.10733E-03   -0.15932E-04  6040   0.102E-01    0.460E-02
DAV:   9    -0.860783796061E+03   -0.13767E-04   -0.54744E-04  8370   0.762E-02    0.411E-02
DAV:  10    -0.860783793024E+03    0.30368E-05   -0.10024E-04  6020   0.852E-02
   1 F= -.86078379E+03 E0= -.86078379E+03  d E =-.737779E-82
```

Transport needs the bands' slopes within a few kT of each edge, which a uniform mesh smooths over where a valley is narrow. So the levels were found on a 6×4×4 mesh, and its spacing was then halved, up to three times, wherever a band bends sharply near an edge. That gave 66 distinct k-points, 52 of them on the uniform mesh. 29 valence and 12 conduction bands come within 1.2 eV of the edges, and BoltzTraP2 fitted each by a Fourier series that reaches 95 Å in real space. The density, the levels and the fit took 4325 s on 60 CPUs (AMD EPYC).

These are the levels in eV that VASP returned at those k-points, beginning with the nearest to either edge. V1 is the highest valence level and C1 the lowest conduction level.

| k | V3 | V2 | V1 | C1 | C2 | C3 |
| --- | --- | --- | --- | --- | --- | --- |
| (0.25, 0.25, −0.25) | 2.5788 | 2.6175 | 2.7250 | 6.8986 | 7.1232 | 7.1854 |
| (0.5, 0, 0.5) | 2.4929 | 2.5588 | 2.7556 | 6.9838 | 7.2364 | 7.2583 |
| (0.5, 0, 0.25) | 2.4901 | 2.5770 | 2.7538 | 6.9879 | 7.1391 | 7.2445 |
| (0.333, 0, 0.5) | 2.4774 | 2.5572 | 2.7530 | 6.9697 | 7.1591 | 7.2417 |
| (0.167, 0.25, −0.25) | 2.5733 | 2.6234 | 2.7182 | 6.9038 | 7.1191 | 7.1843 |
| (0.5, 0, 0) | 2.5138 | 2.5869 | 2.7510 | 7.0186 | 7.0526 | 7.2616 |
| (0.333, 0.25, −0.25) | 2.5812 | 2.6005 | 2.7319 | 6.9055 | 7.1188 | 7.2017 |
| (0.333, 0, 0.25) | 2.4809 | 2.5727 | 2.7496 | 7.0168 | 7.1676 | 7.2543 |
| (0.25, 0.125, −0.25) | 2.5655 | 2.5910 | 2.7309 | 6.9092 | 7.1247 | 7.1618 |
| (0.167, 0.125, −0.25) | 2.5563 | 2.5981 | 2.7214 | 6.9103 | 7.0990 | 7.1830 |
| (0.25, 0.25, −0.375) | 2.5580 | 2.6089 | 2.7351 | 6.9106 | 7.0995 | 7.1781 |
| (0.167, 0.25, −0.375) | 2.5517 | 2.6061 | 2.7341 | 6.9120 | 7.0912 | 7.1828 |
| (0.167, 0.25, 0.5) | 2.5284 | 2.5978 | 2.7413 | 6.9439 | 7.0770 | 7.1784 |
| (0.167, 0, 0.5) | 2.4960 | 2.5514 | 2.7411 | 6.9485 | 7.0599 | 7.2471 |
| (0.333, 0.25, 0.25) | 2.4756 | 2.6092 | 2.7400 | 7.0493 | 7.1553 | 7.1859 |
| (0.333, 0.25, 0.5) | 2.5351 | 2.6026 | 2.7394 | 6.9558 | 7.0932 | 7.1961 |
| (0.333, 0, −0.25) | 2.5439 | 2.5614 | 2.7360 | 6.9495 | 7.1104 | 7.1958 |
| (0.5, 0.25, −0.25) | 2.5526 | 2.5764 | 2.7344 | 6.9386 | 7.1224 | 7.2454 |
| (0.333, 0.25, 0) | 2.5574 | 2.6039 | 2.7342 | 6.9788 | 7.1251 | 7.2371 |
| (0.5, 0.25, 0.5) | 2.5487 | 2.5673 | 2.7336 | 6.9722 | 7.1066 | 7.2730 |
| (0, 0, 0.5) | 2.5190 | 2.5496 | 2.7313 | 6.9453 | 7.0115 | 7.2697 |
| (0.333, 0, 0) | 2.5506 | 2.5784 | 2.7311 | 7.0123 | 7.0635 | 7.2448 |
| (0.167, 0.25, 0.25) | 2.4998 | 2.6081 | 2.7306 | 7.0317 | 7.1019 | 7.1967 |
| (0.083, 0.25, −0.25) | 2.5688 | 2.6180 | 2.7120 | 6.9256 | 7.1001 | 7.2028 |
| (0.5, 0.25, 0) | 2.5368 | 2.5748 | 2.7289 | 6.9902 | 7.1130 | 7.2648 |
| (0.5, 0.25, 0.25) | 2.4891 | 2.5797 | 2.7284 | 7.0317 | 7.1594 | 7.1760 |
| (0, 0.25, 0.5) | 2.5337 | 2.5831 | 2.7280 | 6.9668 | 7.0380 | 7.2505 |
| (0.167, 0.375, −0.25) | 2.5776 | 2.6512 | 2.6988 | 6.9288 | 7.0953 | 7.2272 |
| (0.167, 0.25, −0.125) | 2.5926 | 2.6325 | 2.7019 | 6.9296 | 7.1533 | 7.1723 |
| (0.333, −0.25, 0.5) | 2.4984 | 2.5683 | 2.7257 | 6.9775 | 7.1521 | 7.2182 |
| (0.167, 0, 0.25) | 2.4935 | 2.5627 | 2.7253 | 7.0168 | 7.0995 | 7.2220 |
| (0.25, 0.125, −0.125) | 2.5826 | 2.5990 | 2.7200 | 6.9306 | 7.1291 | 7.1824 |
| (0.167, 0, −0.25) | 2.5276 | 2.5790 | 2.7154 | 6.9321 | 7.0715 | 7.1993 |
| (0.167, 0.375, −0.375) | 2.5605 | 2.6396 | 2.7134 | 6.9362 | 7.0775 | 7.2160 |
| (0.167, 0.125, −0.125) | 2.5730 | 2.6186 | 2.7006 | 6.9366 | 7.1218 | 7.1828 |
| (0.167, −0.25, 0.5) | 2.5239 | 2.5799 | 2.7175 | 6.9803 | 7.0905 | 7.2229 |
| (0.083, 0.375, −0.375) | 2.5558 | 2.6298 | 2.7165 | 6.9557 | 7.0816 | 7.2135 |
| (0.333, −0.25, 0.25) | 2.5042 | 2.5890 | 2.7135 | 6.9789 | 7.1415 | 7.2771 |
| (0, 0.5, 0.5) | 2.5470 | 2.6361 | 2.7104 | 7.0254 | 7.1045 | 7.1165 |
| (0.333, −0.25, −0.25) | 2.5137 | 2.5413 | 2.7103 | 7.0010 | 7.1279 | 7.2126 |
| (0, 0.25, 0.25) | 2.5008 | 2.5961 | 2.7099 | 6.9936 | 7.0639 | 7.2238 |
| (0, 0, 0.25) | 2.5169 | 2.5730 | 2.7086 | 6.9666 | 7.0458 | 7.2475 |
| (0, 0.25, −0.25) | 2.5660 | 2.6074 | 2.7049 | 6.9666 | 7.0760 | 7.2255 |
| (0.167, 0.25, 0) | 2.6052 | 2.6084 | 2.7042 | 6.9933 | 7.1338 | 7.1903 |
| (0.083, 0.375, −0.25) | 2.5747 | 2.6455 | 2.6987 | 6.9522 | 7.0992 | 7.2106 |
| (0.167, −0.25, −0.25) | 2.5113 | 2.5780 | 2.7008 | 6.9805 | 7.0843 | 7.2346 |
| (0.083, 0.25, −0.125) | 2.5858 | 2.6408 | 2.6848 | 6.9552 | 7.1324 | 7.1748 |
| (0.5, 0.5, 0.5) | 2.5260 | 2.6252 | 2.6986 | 6.9887 | 7.0041 | 7.3251 |
| (0.5, 0.5, 0.25) | 2.5366 | 2.6015 | 2.6978 | 6.9900 | 7.0716 | 7.2878 |
| (0.333, 0.5, 0) | 2.5671 | 2.5893 | 2.6958 | 7.0659 | 7.0929 | 7.1741 |
| (0.5, 0.5, 0) | 2.5416 | 2.5707 | 2.6955 | 7.0585 | 7.0991 | 7.1858 |
| (0.167, 0.5, 0.5) | 2.5567 | 2.6514 | 2.6945 | 7.0080 | 7.0561 | 7.1969 |
| (0.333, 0.5, −0.25) | 2.5657 | 2.6177 | 2.6945 | 6.9818 | 7.0537 | 7.2502 |
| (0.333, −0.25, 0) | 2.5231 | 2.5782 | 2.6945 | 7.0107 | 7.0941 | 7.2473 |
| (0.167, −0.25, 0.25) | 2.5236 | 2.6084 | 2.6938 | 7.0207 | 7.1092 | 7.1905 |
| (0, 0.5, 0.25) | 2.5676 | 2.6442 | 2.6922 | 7.0343 | 7.0995 | 7.1428 |
| (0.167, 0.5, 0.25) | 2.5456 | 2.6456 | 2.6906 | 7.0612 | 7.0846 | 7.1816 |
| (0.333, 0.5, 0.25) | 2.5087 | 2.6377 | 2.6875 | 7.0163 | 7.0878 | 7.2560 |
| (0.167, 0.5, 0) | 2.5859 | 2.6199 | 2.6863 | 7.0716 | 7.1042 | 7.1581 |
| (0.167, 0, 0) | 2.5444 | 2.6103 | 2.6851 | 7.0171 | 7.0817 | 7.1923 |
| (0.333, 0.5, 0.5) | 2.5522 | 2.6517 | 2.6840 | 6.9940 | 7.0163 | 7.2817 |
| (0.167, 0.5, −0.25) | 2.5699 | 2.6608 | 2.6760 | 6.9918 | 7.0608 | 7.1910 |
| (0, 0.5, 0) | 2.5665 | 2.6335 | 2.6758 | 7.0690 | 7.1333 | 7.1622 |
| (0, 0.25, 0) | 2.5726 | 2.6356 | 2.6657 | 7.0444 | 7.1122 | 7.1219 |
| (0.167, −0.25, 0) | 2.5031 | 2.6250 | 2.6615 | 7.0363 | 7.0836 | 7.1832 |
| (0, 0, 0) | 2.5128 | 2.6359 | 2.6536 | 7.0531 | 7.0853 | 7.1102 |

BoltzTraP2 returned 2.7571 eV for the valence band's top and 6.8983 eV for the conduction band's bottom. Their difference is a gap of 4.141 eV, against 4.163 eV in the run that relaxed the cell, which had rVV10 and other settings. A semilocal gap is too narrow, and a hybrid functional widens it by mixing in exact exchange. In separate runs in our DFT code, the dielectric-dependent hybrid of r²SCAN made this state's gap 2.158 eV wider than r²SCAN did, so for transport the two sides were moved that much further apart. That matters only for carriers that heat excites across it, and leaves the masses as they are.

A series can swing between its points, so 40 further k-points beside the edges were calculated and kept out of the fit:

| k | V1 calculated | V1 fitted | C1 calculated | C1 fitted |
| --- | --- | --- | --- | --- |
| (0.159, 0.007, −0.268) | 2.7183 | 2.7186 | 6.9293 | 6.9281 |
| (0.185, −0.039, −0.263) | 2.7167 | 2.7171 | 6.9386 | 6.9368 |
| (0.12, −0.024, −0.202) | 2.7009 | 2.6991 | 6.9481 | 6.9556 |
| (0.205, −0.102, −0.162) | 2.6969 | 2.6957 | 6.9695 | 6.9732 |
| (0.159, 0.257, 0.482) | 2.7405 | 2.7404 | 6.9506 | 6.9516 |
| (0.185, 0.211, 0.487) | 2.7456 | 2.7459 | 6.9454 | 6.9451 |
| (0.12, 0.226, −0.452) | 2.7392 | 2.7400 | 6.9315 | 6.9310 |
| (0.205, 0.148, −0.412) | 2.7446 | 2.7451 | 6.9191 | 6.9158 |
| (0.159, 0.257, −0.268) | 2.7197 | 2.7199 | 6.9047 | 6.9048 |
| (0.185, 0.211, −0.263) | 2.7243 | 2.7243 | 6.9004 | 6.9010 |
| (0.12, 0.226, −0.202) | 2.7068 | 2.7059 | 6.9193 | 6.9178 |
| (0.205, 0.148, −0.162) | 2.7140 | 2.7138 | 6.9181 | 6.9159 |
| (0.326, 0.007, 0.232) | 2.7481 | 2.7481 | 7.0221 | 7.0203 |
| (0.352, −0.039, 0.237) | 2.7479 | 2.7479 | 7.0084 | 7.0100 |
| (0.286, −0.024, 0.298) | 2.7455 | 2.7458 | 7.0061 | 7.0102 |
| (0.371, −0.102, 0.338) | 2.7481 | 2.7489 | 6.9846 | 6.9847 |
| (0.326, 0.007, 0.482) | 2.7536 | 2.7536 | 6.9715 | 6.9723 |
| (0.352, −0.039, 0.487) | 2.7519 | 2.7523 | 6.9760 | 6.9753 |
| (0.286, −0.024, −0.452) | 2.7467 | 2.7471 | 6.9568 | 6.9548 |
| (0.371, −0.102, −0.412) | 2.7425 | 2.7439 | 6.9758 | 6.9748 |
| (0.326, 0.257, −0.268) | 2.7308 | 2.7308 | 6.9047 | 6.9048 |
| (0.352, 0.211, −0.263) | 2.7379 | 2.7384 | 6.9101 | 6.9095 |
| (0.286, 0.226, −0.202) | 2.7286 | 2.7284 | 6.9040 | 6.9036 |
| (0.371, 0.148, −0.162) | 2.7421 | 2.7422 | 6.9298 | 6.9353 |
| (0.493, 0.007, −0.018) | 2.7509 | 2.7510 | 7.0165 | 7.0178 |
| (−0.481, −0.039, −0.013) | 2.7507 | 2.7508 | 7.0159 | 7.0159 |
| (0.453, −0.024, 0.048) | 2.7494 | 2.7494 | 7.0163 | 7.0170 |
| (−0.462, −0.102, 0.088) | 2.7492 | 2.7493 | 6.9722 | 6.9850 |
| (0.493, 0.007, 0.232) | 2.7537 | 2.7537 | 6.9927 | 6.9926 |
| (−0.481, −0.039, 0.237) | 2.7531 | 2.7531 | 6.9739 | 6.9762 |
| (0.453, −0.024, 0.298) | 2.7558 | 2.7559 | 6.9894 | 6.9893 |
| (−0.462, −0.102, 0.338) | 2.7520 | 2.7527 | 6.9561 | 6.9543 |
| (0.493, 0.007, 0.482) | 2.7556 | 2.7556 | 6.9840 | 6.9841 |
| (−0.481, −0.039, 0.487) | 2.7552 | 2.7554 | 6.9818 | 6.9816 |
| (0.453, −0.024, −0.452) | 2.7539 | 2.7542 | 6.9814 | 6.9813 |
| (−0.462, −0.102, −0.412) | 2.7523 | 2.7530 | 6.9931 | 6.9964 |
| (0.493, 0.257, −0.268) | 2.7337 | 2.7337 | 6.9366 | 6.9367 |
| (−0.481, 0.211, −0.263) | 2.7398 | 2.7401 | 6.9462 | 6.9460 |
| (0.453, 0.226, −0.202) | 2.7395 | 2.7395 | 6.9313 | 6.9334 |
| (−0.462, 0.148, −0.162) | 2.7442 | 2.7443 | 6.9664 | 6.9734 |

Over all the bands, weighted by how near each level is to its edge, the root mean square miss is 3.6 meV. The series overshoots the calculated edges by 1 meV at most.

### Valleys and band edges

A valley is a minimum of a band's distance from the gap. Minima with a barrier of under 15 meV between them count as one valley, which is placed at a point of symmetry if it holds one, and its depth is that of its lowest point. These lie within 0.3 eV of their edge. Copies are those that symmetry makes, less any that are joined in that way, and more copies or bands hold more carriers at the same energy.

| Carriers | k | Depth (eV) | Copies | Bands |
| --- | --- | --- | --- | --- |
| holes | (0.5, 0, 0.5) | 0.000 | 1 | 1 |
| holes | (0, 0.5, 0) | 0.192 | 1 | 1 |
| electrons | (0.25, 0.222, −0.25) | 0.000 | 2 | 1 |
| electrons | (0.5, 0.5, 0.5) | 0.106 | 1 | 1 |
| electrons | (0, 0, 0.5) | 0.113 | 1 | 1 |
| electrons | (0.5, 0, 0) | 0.154 | 1 | 1 |
| electrons | (0, 0, 0) | 0.212 | 1 | 1 |
| electrons | (0, 0.5, 0.5) | 0.218 | 1 | 1 |
| electrons | (0, 0.5, 0) | 0.273 | 1 | 1 |

The highest valence band is 0.10 eV wide among the calculated points, and the lowest conduction band 0.17 eV.

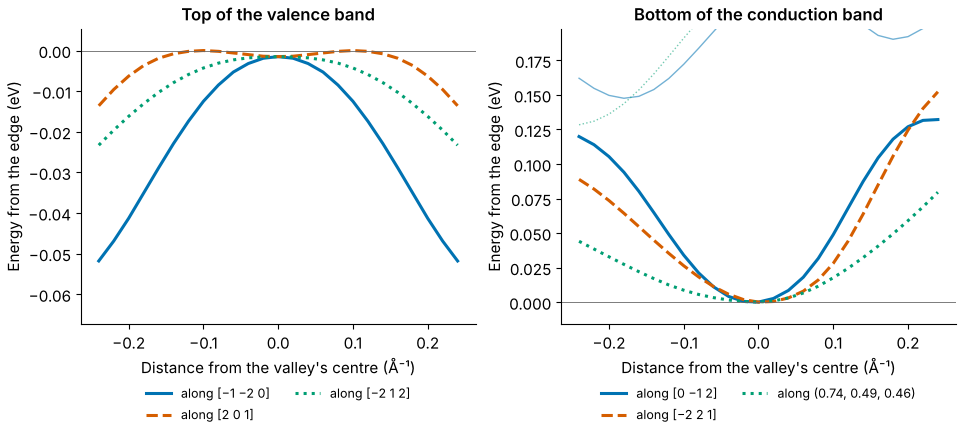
The interpolated bands of Ba3Sr2PbSe6O18 (F1) near each edge, in r²SCAN, along the three principal axes of that side's conductivity. Thick lines are the band at the edge, and thin ones any of the next three that come into view. The two panels have their own scales.

The band at the holes' edge, in eV from that edge, through k = (0.5, 0, 0.5):

| Distance (Å⁻¹) | Along [−1 −2 0] | Along [2 0 1] | Along [−2 1 2] |
| --- | --- | --- | --- |
| −0.24 | −0.0518 | −0.0136 | −0.0233 |
| −0.22 | −0.0469 | −0.0096 | −0.0196 |
| −0.20 | −0.0413 | −0.0063 | −0.0162 |
| −0.18 | −0.0351 | −0.0037 | −0.0131 |
| −0.16 | −0.0289 | −0.0019 | −0.0103 |
| −0.14 | −0.0229 | −0.0008 | −0.0079 |
| −0.12 | −0.0174 | −0.0002 | −0.0059 |
| −0.10 | −0.0125 | 0.0000 | −0.0043 |
| −0.08 | −0.0085 | −0.0002 | −0.0031 |
| −0.06 | −0.0053 | −0.0006 | −0.0023 |
| −0.04 | −0.0032 | −0.0010 | −0.0018 |
| −0.02 | −0.0019 | −0.0014 | −0.0016 |
| 0.00 | −0.0015 | −0.0015 | −0.0015 |
| 0.02 | −0.0019 | −0.0014 | −0.0016 |
| 0.04 | −0.0032 | −0.0010 | −0.0018 |
| 0.06 | −0.0053 | −0.0006 | −0.0023 |
| 0.08 | −0.0085 | −0.0002 | −0.0031 |
| 0.10 | −0.0125 | 0.0000 | −0.0043 |
| 0.12 | −0.0174 | −0.0002 | −0.0059 |
| 0.14 | −0.0229 | −0.0008 | −0.0079 |
| 0.16 | −0.0289 | −0.0019 | −0.0103 |
| 0.18 | −0.0351 | −0.0037 | −0.0131 |
| 0.20 | −0.0413 | −0.0063 | −0.0162 |
| 0.22 | −0.0469 | −0.0096 | −0.0196 |
| 0.24 | −0.0518 | −0.0136 | −0.0233 |

Its rise is its mean move away from the gap at ±0.04 Å⁻¹, and a parabola has m/mₑ = 3.81 eV Å² × k² over that rise. These masses are the fitted series' at this one point, and the next section's average over all the warm carriers. A rise that is smaller than the fit's miss of 3.6 meV gives only a rough one.

| Along | Rise (meV) | Mass (mₑ) |
| --- | --- | --- |
| [−1 −2 0] | 1.70 | 3.6 |
| [2 0 1] | −0.50 | bends towards the gap |
| [−2 1 2] | 0.30 | 20 |

The band at the electrons' edge, in eV from that edge, through k = (0.25, 0.222, −0.25):

| Distance (Å⁻¹) | Along [0 −1 2] | Along [−2 2 1] | Along (0.74, 0.49, 0.46) |
| --- | --- | --- | --- |
| −0.24 | 0.1199 | 0.0889 | 0.0441 |
| −0.22 | 0.1140 | 0.0819 | 0.0385 |
| −0.20 | 0.1054 | 0.0736 | 0.0329 |
| −0.18 | 0.0941 | 0.0644 | 0.0274 |
| −0.16 | 0.0803 | 0.0547 | 0.0221 |
| −0.14 | 0.0649 | 0.0449 | 0.0171 |
| −0.12 | 0.0491 | 0.0354 | 0.0125 |
| −0.10 | 0.0341 | 0.0264 | 0.0087 |
| −0.08 | 0.0212 | 0.0183 | 0.0056 |
| −0.06 | 0.0111 | 0.0113 | 0.0033 |
| −0.04 | 0.0042 | 0.0058 | 0.0016 |
| −0.02 | 0.0006 | 0.0019 | 0.0005 |
| 0.00 | 0.0001 | 0.0001 | 0.0001 |
| 0.02 | 0.0027 | 0.0005 | 0.0009 |
| 0.04 | 0.0085 | 0.0031 | 0.0031 |
| 0.06 | 0.0181 | 0.0080 | 0.0067 |
| 0.08 | 0.0317 | 0.0161 | 0.0116 |
| 0.10 | 0.0489 | 0.0281 | 0.0177 |
| 0.12 | 0.0682 | 0.0443 | 0.0246 |
| 0.14 | 0.0874 | 0.0638 | 0.0323 |
| 0.16 | 0.1045 | 0.0849 | 0.0406 |
| 0.18 | 0.1180 | 0.1057 | 0.0495 |
| 0.20 | 0.1270 | 0.1245 | 0.0590 |
| 0.22 | 0.1316 | 0.1402 | 0.0690 |
| 0.24 | 0.1322 | 0.1523 | 0.0796 |

Its rises and masses are found in the same way. A rise that is smaller than the fit's miss gives only a rough mass.

| Along | Rise (meV) | Mass (mₑ) |
| --- | --- | --- |
| [0 −1 2] | 6.25 | 0.98 |
| [−2 2 1] | 4.35 | 1.4 |
| (0.74, 0.49, 0.46) | 2.25 | 2.7 |

### Effective masses

The mass that counts for conduction averages over every valley and band that the carriers occupy. With one time τ between collisions, σ = ne²τ/m, so the calculated σ/τ and n give the tensor 1/m without any knowledge of τ.

For holes at 300 K, BoltzTraP2 returned these densities and conductivities, with σ/τ in 10¹⁶ S/(m s):

| Fermi level into the band (eV) | Holes per cm³ | xx | xy | xz | yy | yz | zz |
| --- | --- | --- | --- | --- | --- | --- | --- |
| −0.280 | 1.12×10¹⁶ | 0.0024 | 0.0007 | 0.0003 | 0.0054 | −0.0003 | 0.0021 |
| −0.260 | 2.42×10¹⁶ | 0.0052 | 0.0015 | 0.0007 | 0.0118 | −0.0008 | 0.0045 |
| −0.240 | 5.25×10¹⁶ | 0.0113 | 0.0032 | 0.0014 | 0.0256 | −0.0016 | 0.0098 |
| −0.220 | 1.14×10¹⁷ | 0.0244 | 0.0070 | 0.0031 | 0.0555 | −0.0035 | 0.0212 |
| −0.200 | 2.47×10¹⁷ | 0.0530 | 0.0152 | 0.0067 | 0.1203 | −0.0077 | 0.0460 |
| −0.180 | 5.35×10¹⁷ | 0.1148 | 0.0330 | 0.0145 | 0.2607 | −0.0166 | 0.0997 |
| −0.160 | 1.16×10¹⁸ | 0.2486 | 0.0714 | 0.0314 | 0.5648 | −0.0360 | 0.2159 |
| −0.140 | 2.51×10¹⁸ | 0.5380 | 0.1545 | 0.0679 | 1.2223 | −0.0779 | 0.4675 |
| −0.120 | 5.43×10¹⁸ | 1.1622 | 0.3334 | 0.1467 | 2.6404 | −0.1684 | 1.0107 |
| −0.100 | 1.17×10¹⁹ | 2.5009 | 0.7155 | 0.3158 | 5.6807 | −0.3627 | 2.1783 |
| −0.080 | 2.51×10¹⁹ | 5.3372 | 1.5182 | 0.6748 | 12.1180 | −0.7751 | 4.6642 |
| −0.060 | 5.31×10¹⁹ | 11.1945 | 3.1464 | 1.4190 | 25.3928 | −1.6305 | 9.8516 |

Between those rows, the 1.0×10¹⁷ holes per cm³ of a net doping of 10¹⁷ have this σ/τ, in the same unit:

```
    0.021449     0.006168     0.002707
    0.006168     0.048741    -0.003108
    0.002707    -0.003108     0.018625
```

Dividing by ne²/mₑ = 0.2818, also in that unit, gives 1/m in 1/mₑ:

```
    0.07612     0.02189     0.00961
    0.02189     0.17297    -0.01103
    0.00961    -0.01103     0.06610
```

Its principal masses are 5.6 along [1 2 0], 12 along [2 0 1] and 18 along [−2 1 2]. The conductivity mass of grains side by side is their harmonic mean, 9.52 mₑ. The Fermi level lies 0.223 eV from the edge, inside the gap, where one parabolic band of free electrons would hold 4.44×10¹⁵ per cm³. The density-of-states mass is therefore (1.00×10¹⁷/4.44×10¹⁵)^(2/3) = 7.98 mₑ.

With four different tenths of the k-points left out of the fit, though never the two at the edges, the conductivity mass is 9.466, 9.503, 9.658 and 9.520. Its largest change, 0.14 mₑ, is taken as the error from the sampling.

For electrons at 300 K, BoltzTraP2 returned these densities and conductivities, with σ/τ in 10¹⁶ S/(m s):

| Fermi level into the band (eV) | Electrons per cm³ | xx | xy | xz | yy | yz | zz |
| --- | --- | --- | --- | --- | --- | --- | --- |
| −0.240 | 1.36×10¹⁶ | 0.0120 | −0.0039 | −0.0040 | 0.0194 | −0.0071 | 0.0208 |
| −0.220 | 2.95×10¹⁶ | 0.0260 | −0.0084 | −0.0088 | 0.0419 | −0.0154 | 0.0451 |
| −0.200 | 6.40×10¹⁶ | 0.0564 | −0.0182 | −0.0190 | 0.0909 | −0.0334 | 0.0979 |
| −0.180 | 1.39×10¹⁷ | 0.1223 | −0.0395 | −0.0412 | 0.1971 | −0.0723 | 0.2121 |
| −0.160 | 3.01×10¹⁷ | 0.2650 | −0.0856 | −0.0893 | 0.4270 | −0.1567 | 0.4596 |
| −0.140 | 6.51×10¹⁷ | 0.5740 | −0.1853 | −0.1935 | 0.9246 | −0.3393 | 0.9953 |
| −0.120 | 1.41×10¹⁸ | 1.2414 | −0.4009 | −0.4187 | 1.9997 | −0.7339 | 2.1531 |
| −0.100 | 3.04×10¹⁸ | 2.6782 | −0.8649 | −0.9041 | 4.3143 | −1.5835 | 4.6470 |
| −0.080 | 6.55×10¹⁸ | 5.7466 | −1.8565 | −1.9433 | 9.2578 | −3.3986 | 9.9803 |
| −0.060 | 1.40×10¹⁹ | 12.1915 | −3.9415 | −4.1383 | 19.6436 | −7.2136 | 21.2147 |
| −0.040 | 2.94×10¹⁹ | 25.2834 | −8.1848 | −8.6466 | 40.7514 | −14.9732 | 44.1723 |
| −0.020 | 6.01×10¹⁹ | 50.2569 | −16.3025 | −17.4275 | 81.0663 | −29.8026 | 88.4904 |

Between those rows, the 1.0×10¹⁷ electrons per cm³ of a net doping of 10¹⁷ have this σ/τ, in the same unit:

```
    0.0882    -0.0285    -0.0297
   -0.0285     0.1421    -0.0521
   -0.0297    -0.0521     0.1529
```

Dividing by ne²/mₑ = 0.2818, also in that unit, gives 1/m in 1/mₑ:

```
    0.313    -0.101    -0.106
   -0.101     0.504    -0.185
   -0.106    -0.185     0.543
```

Its principal masses are 1.4 along [0 −1 2], 2.1 along [2 −2 −1] and 5.6 along (0.74, 0.49, 0.46). The conductivity mass of grains side by side is their harmonic mean, 2.21 mₑ. The Fermi level lies 0.188 eV from the edge, inside the gap, where one parabolic band of free electrons would hold 1.71×10¹⁶ per cm³. The density-of-states mass is therefore (1.00×10¹⁷/1.71×10¹⁶)^(2/3) = 3.24 mₑ.

With four different tenths of the k-points left out of the fit, though never the two at the edges, the conductivity mass is 2.194, 2.196, 2.219 and 2.267. Its largest change, 0.061 mₑ, is taken as the error from the sampling. BoltzTraP2's four fits and sums, for both carriers, took 10 s on 4 CPUs (Intel Xeon).

Hotter carriers reach further from the edge, where a band is no longer a parabola and other valleys begin:

| Carriers | T (K) | Lightest | Middle | Heaviest | Conductivity mass | Density-of-states mass |
| --- | --- | --- | --- | --- | --- | --- |
| holes | 300 | 5.61 | 12.4 | 17.7 | 9.52 | 7.98 |
| holes | 600 | 9.21 | 17.8 | 22.7 | 14.4 | 6.31 |
| holes | 900 | 12.1 | 21.8 | 26.0 | 18.0 | 5.55 |
| electrons | 300 | 1.41 | 2.12 | 5.59 | 2.21 | 3.24 |
| electrons | 600 | 2.62 | 3.75 | 8.97 | 3.95 | 3.60 |
| electrons | 900 | 4.00 | 5.33 | 11.4 | 5.72 | 3.64 |

### Polarons

A carrier in a polar crystal polarises the ions round it, and drags that cloud along. The coupling comes from the gap between the electronic permittivity ε∞ and the static one ε₀, which were calculated with the infrared response:

```
    3.352    -0.137    -0.065
   -0.137     3.479    -0.115
   -0.065    -0.115     3.527
```

```
   24.243   -11.043   -12.779
  -11.043    16.697     8.464
  -12.779     8.464    23.618
```

For long waves along x, y and z the longitudinal modes are the zeros of ε(ω), and each contributes a part of 1/ε∞ − 1/ε₀, here divided by three for the mean over the directions. The strongest are:

| Wave along | Energy (meV) | Frequency (THz) | Part of 1/ε∞ − 1/ε₀ |
| --- | --- | --- | --- |
| x | 3.6 | 0.88 | 0.0156 |
| z | 29.9 | 7.24 | 0.0146 |
| y | 30.5 | 7.36 | 0.0144 |
| x | 26.3 | 6.37 | 0.0135 |
| y | 3.1 | 0.76 | 0.0126 |
| z | 3.3 | 0.80 | 0.0110 |
| x | 57.0 | 13.78 | 0.0091 |
| x | 26.7 | 6.46 | 0.0087 |
| y | 96.4 | 23.31 | 0.0080 |
| z | 25.2 | 6.10 | 0.0076 |
| z | 96.2 | 23.27 | 0.0053 |
| z | 101.0 | 24.42 | 0.0052 |
| y | 55.8 | 13.50 | 0.0046 |
| z | 50.8 | 12.27 | 0.0040 |
| x | 100.2 | 24.22 | 0.0034 |
| x | 20.6 | 4.99 | 0.0031 |
| x | 20.2 | 4.88 | 0.0031 |
| z | 20.9 | 5.05 | 0.0030 |
| x | 91.8 | 22.20 | 0.0029 |
| z | 100.2 | 24.22 | 0.0029 |
| y | 18.5 | 4.47 | 0.0028 |
| y | 101.2 | 24.46 | 0.0027 |
| z | 100.5 | 24.31 | 0.0025 |
| z | 5.9 | 1.42 | 0.0025 |
| y | 18.1 | 4.38 | 0.0023 |
| z | 54.7 | 13.23 | 0.0023 |
| x | 90.6 | 21.90 | 0.0021 |
| z | 7.3 | 1.76 | 0.0021 |
| y | 24.3 | 5.87 | 0.0019 |
| z | 54.4 | 13.15 | 0.0018 |

All of them add up to 0.2419. They are replaced by the one phonon that a slow carrier would absorb as often, which is 18.0 meV at 300 K.

For holes, with their conductivity mass at 300 K, Fröhlich's coupling is α = (1/ε∞ − 1/ε₀) √(m Ry/ħω) = 0.2419 × √(9.52 × 13.606/0.0180) = 20.51. Feynman's model ties the carrier by a spring to a second particle that stands for the cloud, and chooses its two frequencies v and w, in units of ω, to make the energy least. At 0 K they are 57.73 and 1.04, which binds the polaron by 856 meV. At 300 K the free energy is least for 63.52 and 2.40. The length √(ħ/mω) is 6.7 Å, so the radius is 6.7 × √(3v/(2(v² − w²))) = 1.0 Å. That is under 5 Å, no more than a few bonds, so the continuum fails: its binding isn't to be believed, and its mass and mobility aren't given. Such a carrier is likely to trap itself on one site and move by hopping.

For electrons, with their conductivity mass at 300 K, Fröhlich's coupling is α = (1/ε∞ − 1/ε₀) √(m Ry/ħω) = 0.2419 × √(2.21 × 13.606/0.0180) = 9.87. Feynman's model ties the carrier by a spring to a second particle that stands for the cloud, and chooses its two frequencies v and w, in units of ω, to make the energy least. At 0 K they are 12.12 and 1.22, which binds the polaron by 238 meV. At 300 K the free energy is least for 20.25 and 5.19. The length √(ħ/mω) is 13.8 Å, so the radius is 13.8 × √(3v/(2(v² − w²))) = 3.9 Å. That is under 5 Å, no more than a few bonds, so the continuum fails: its binding isn't to be believed, and its mass and mobility aren't given. Such a carrier is likely to trap itself on one site and move by hopping.

| Carriers | T (K) | Phonon (meV) | α | v | w | Radius (Å) |
| --- | --- | --- | --- | --- | --- | --- |
| holes | 300 | 18.0 | 20.51 | 63.52 | 2.40 | 1.0 |
| holes | 600 | 18.5 | 20.23 | 67.30 | 6.36 | 0.99 |
| holes | 900 | 18.4 | 20.28 | 74.51 | 12.05 | 0.95 |
| electrons | 300 | 18.0 | 9.87 | 20.25 | 5.19 | 3.9 |
| electrons | 600 | 18.5 | 9.74 | 29.16 | 12.58 | 3.4 |
| electrons | 900 | 18.4 | 9.76 | 39.31 | 20.71 | 3.1 |

The model takes one round, parabolic band, with its mass at 300 K in every row, and one phonon, and leaves out the short-range pull of the lattice, which can trap a carrier even where the radius is large. Unlike the Boltzmann solver below, it allows for a collision that only deflects a carrier slightly, and doesn't follow hot carriers into other parts of the bands.

### Deformation potentials

A sound wave scatters a carrier by moving its level. So the cell was stretched and sheared by 1% in each of the six ways, which takes 6 distinct runs, and every level was followed on a 3×3×3 mesh, without spin–orbit coupling. The atoms shift with each strain, as they would in a sound wave, by the linear response of the potential PET-MAD, at most 0.049 Å here. Without rVV10 the cell isn't quite at rest, so a strain can lower the energy. A periodic cell has no vacuum to measure from, so levels are measured from the mean electrostatic potential at the atoms' cores. The table has the highest valence and lowest conduction levels on that mesh. The first strained cell took 574 s on 60 CPUs (Intel Xeon).

For the unstrained cell VASP printed:

```
       N       E                     dE             d eps       ncg     rms          rms(c)
DAV:   1    -0.861143779019E+03   -0.86114E+03   -0.13777E+01 11460   0.189E+01    0.159E+01
DAV:   2    -0.860793797265E+03    0.34998E+00   -0.15558E+00 12760   0.728E+00    0.978E+00
DAV:   3    -0.860833948450E+03   -0.40151E-01   -0.92773E-01 13500   0.411E+00    0.165E+00
DAV:   4    -0.860784607143E+03    0.49341E-01   -0.40535E-01 13010   0.353E+00    0.141E+00
DAV:   5    -0.860784369017E+03    0.23813E-03   -0.69730E-02 11610   0.110E+00    0.264E-01
DAV:   6    -0.860783970661E+03    0.39836E-03   -0.13419E-02 13270   0.449E-01    0.351E-01
DAV:   7    -0.860783889621E+03    0.81041E-04   -0.20144E-03 10800   0.182E-01    0.102E-01
DAV:   8    -0.860783782294E+03    0.10733E-03   -0.15932E-04  6040   0.102E-01    0.460E-02
DAV:   9    -0.860783796062E+03   -0.13767E-04   -0.54744E-04  8370   0.762E-02    0.411E-02
DAV:  10    -0.860783793024E+03    0.30371E-05   -0.10024E-04  6020   0.852E-02
   1 F= -.86078379E+03 E0= -.86078379E+03  d E =-.737779E-82
```

Its potentials at the cores, in eV, are O −120.0202, O −119.9233, O −119.8363, O −119.8394, O −119.9483, O −119.9295, O −119.9499, O −120.0048, O −119.9360, O −119.8697, O −120.0762, O −119.8854, O −119.9283, O −119.9185, O −119.8945, O −119.8939, O −119.9405, O −119.9150, O −120.0488, O −120.0588, O −119.9522, O −119.8788, O −119.9330, O −119.8685, O −120.0663, O −119.9439, O −119.8424, O −119.8370, O −119.9050, O −119.9524, O −120.0243, O −119.9455, O −119.9065, O −119.8719, O −120.0045, O −119.8695, Se −61.0949, Se −61.0619, Se −61.0646, Se −61.0750, Se −61.0607, Se −61.0610, Se −61.0599, Se −61.0635, Se −61.0724, Se −61.0520, Se −61.0462, Se −61.0838, Sr −60.3751, Sr −60.3952, Sr −60.4020, Sr −60.3798, Ba −87.2388, Ba −87.2227, Ba −87.2191, Ba −87.2227, Ba −87.2309, Ba −87.2427, Pb −56.8872 and Pb −56.8912. A shift in the table is the change in a level less the change in their mean.

| Strain | Energy change (meV) | Core potential (eV) | Valence top (eV) | Conduction bottom (eV) | Top's shift (meV) | Bottom's shift (meV) |
| --- | --- | --- | --- | --- | --- | --- |
| none | 0.0 | −98.8187 | 2.7535 | 6.9176 | 0.0 | 0.0 |
| +xx | −51.2 | −98.9024 | 2.6716 | 6.8576 | +1.8 | +23.7 |
| +yy | −39.3 | −98.9048 | 2.6602 | 6.8514 | −7.2 | +19.8 |
| +zz | −37.7 | −98.9029 | 2.6708 | 6.8573 | +1.5 | +23.9 |
| +yz | 5.3 | −98.8169 | 2.7610 | 6.9196 | +5.7 | +0.2 |
| +xz | 12.4 | −98.8161 | 2.7520 | 6.9107 | −4.1 | −9.5 |
| +xy | 9.1 | −98.8172 | 2.7504 | 6.9178 | −4.6 | −1.3 |

A deformation potential is the size of a level's shift over the strain. AMSET takes each level's own. To sum them up, each level counts by exp(−ΔE/30 meV), where ΔE is its distance from the edge. These levels have 80% of the weight at the holes' edge, with their potentials in eV:

| Level | k | ΔE (meV) | Weight | xx | yy | zz | yz | xz | xy |
| --- | --- | --- | --- | --- | --- | --- | --- | --- | --- |
| V1 | (0.333, 0, 0.333) | 0 | 0.104 | 0.18 | 0.72 | 0.15 | 0.57 | 0.41 | 0.46 |
| V1 | (−0.333, 0, −0.333) | 0 | 0.104 | 0.18 | 0.72 | 0.15 | 0.57 | 0.41 | 0.46 |
| V1 | (0.333, 0, −0.333) | 11 | 0.072 | 0.19 | 0.69 | 0.26 | 0.59 | 0.29 | 0.47 |
| V1 | (−0.333, 0, 0.333) | 11 | 0.072 | 0.19 | 0.69 | 0.26 | 0.59 | 0.29 | 0.47 |
| V1 | (0.333, 0, 0) | 22 | 0.049 | 0.13 | 0.83 | 0.14 | 0.52 | 0.40 | 0.45 |
| V1 | (−0.333, 0, 0) | 22 | 0.049 | 0.13 | 0.83 | 0.14 | 0.52 | 0.40 | 0.45 |
| V1 | (0.333, 0.333, 0.333) | 28 | 0.040 | 0.04 | 0.70 | 0.23 | 0.49 | 0.33 | 0.37 |
| V1 | (−0.333, −0.333, −0.333) | 28 | 0.040 | 0.04 | 0.70 | 0.23 | 0.49 | 0.33 | 0.37 |
| V1 | (0.333, 0.333, 0) | 29 | 0.039 | 0.11 | 0.80 | 0.19 | 0.42 | 0.42 | 0.32 |
| V1 | (−0.333, −0.333, 0) | 29 | 0.039 | 0.11 | 0.80 | 0.19 | 0.42 | 0.42 | 0.32 |
| V1 | (0, 0, 0.333) | 32 | 0.035 | 0.09 | 0.85 | 0.64 | 0.83 | 0.35 | 0.22 |
| V1 | (0, 0, −0.333) | 32 | 0.035 | 0.09 | 0.85 | 0.64 | 0.83 | 0.35 | 0.22 |
| V1 | (0.333, 0.333, −0.333) | 36 | 0.032 | 0.17 | 0.63 | 0.49 | 0.45 | 0.31 | 0.46 |
| V1 | (−0.333, −0.333, 0.333) | 36 | 0.032 | 0.17 | 0.63 | 0.49 | 0.45 | 0.31 | 0.46 |
| V1 | (0, 0.333, 0.333) | 39 | 0.028 | 0.15 | 0.77 | 0.30 | 0.72 | 0.34 | 0.25 |
| V1 | (0, −0.333, −0.333) | 39 | 0.028 | 0.15 | 0.77 | 0.30 | 0.72 | 0.34 | 0.25 |

The mean over all the levels is:

```
    0.15     0.37     0.36
    0.37     0.74     0.60
    0.36     0.60     0.26
```

These levels have 90% of the weight at the electrons' edge, with their potentials in eV:

| Level | k | ΔE (meV) | Weight | xx | yy | zz | yz | xz | xy |
| --- | --- | --- | --- | --- | --- | --- | --- | --- | --- |
| C1 | (0.333, 0.333, −0.333) | 0 | 0.210 | 2.37 | 1.99 | 2.39 | 0.02 | 0.95 | 0.13 |
| C1 | (−0.333, −0.333, 0.333) | 0 | 0.210 | 2.37 | 1.99 | 2.39 | 0.02 | 0.95 | 0.13 |
| C1 | (0.333, 0, −0.333) | 32 | 0.073 | 2.04 | 2.42 | 2.45 | 0.26 | 0.47 | 0.76 |
| C1 | (−0.333, 0, 0.333) | 32 | 0.073 | 2.04 | 2.42 | 2.45 | 0.26 | 0.47 | 0.76 |
| C1 | (0, 0, 0.333) | 35 | 0.065 | 1.47 | 2.51 | 1.64 | 0.29 | 0.66 | 0.87 |
| C1 | (0, 0, −0.333) | 35 | 0.065 | 1.47 | 2.51 | 1.64 | 0.29 | 0.66 | 0.87 |
| C1 | (0.333, −0.333, 0.333) | 58 | 0.030 | 2.12 | 1.86 | 2.78 | 0.42 | 1.16 | 0.49 |
| C1 | (−0.333, 0.333, −0.333) | 58 | 0.030 | 2.12 | 1.86 | 2.78 | 0.42 | 1.16 | 0.49 |
| C1 | (0, 0.333, −0.333) | 59 | 0.030 | 1.69 | 2.19 | 1.04 | 0.35 | 0.87 | 0.31 |
| C1 | (0, −0.333, 0.333) | 59 | 0.030 | 1.69 | 2.19 | 1.04 | 0.35 | 0.87 | 0.31 |
| C1 | (0.333, 0.333, 0) | 78 | 0.016 | 1.52 | 1.90 | 1.95 | 0.21 | 1.23 | 0.17 |
| C1 | (−0.333, −0.333, 0) | 78 | 0.016 | 1.52 | 1.90 | 1.95 | 0.21 | 1.23 | 0.17 |
| C1 | (0.333, 0, 0.333) | 84 | 0.013 | 2.09 | 2.21 | 2.63 | 0.11 | 0.73 | 0.83 |
| C1 | (−0.333, 0, −0.333) | 84 | 0.013 | 2.09 | 2.21 | 2.63 | 0.11 | 0.73 | 0.83 |
| C1 | (0, 0.333, 0.333) | 84 | 0.013 | 1.38 | 1.70 | 1.74 | 0.04 | 0.91 | 0.77 |
| C1 | (0, −0.333, −0.333) | 84 | 0.013 | 1.38 | 1.70 | 1.74 | 0.04 | 0.91 | 0.77 |

The mean over all the levels is:

```
    2.03     0.45     0.84
    0.45     2.11     0.16
    0.84     0.16     2.20
```

### Mobility from the Boltzmann equation

AMSET 0.6.0 sums each state's rate of scattering into all the others, weighted by the overlaps of their orbitals (from the strained runs' mesh, without spin–orbit coupling), and then solves the Boltzmann equation with each state's own time. It counts polar optical phonons, from the permittivities and the one effective phonon above; sound waves, from the deformation potentials and the elastic constants; their piezoelectric fields; and ionised dopants, screened by the carriers. The carriers aren't allowed to screen the phonons' fields. To shorten its table of energies, AMSET is given a gap of 25 kT at most, which shows in the Fermi levels that it prints and lets heat excite too many carriers. That can spoil the conductivity and the Seebeck coefficient of the lightest doping, of which only the mobility is used. The elastic constants from the calculation of the elasticity, in GPa, were:

```
   72.8    41.9    49.4    -1.0    -0.7    -4.8
   41.9   113.4    35.1    -4.8    -6.4   -11.1
   49.4    35.1   103.9   -14.4    -5.9    -1.1
   -1.0    -4.8   -14.4    26.3    -1.8    -3.7
   -0.7    -6.4    -5.9    -1.8    40.4    -2.8
   -4.8   -11.1    -1.1    -3.7    -2.8    31.1
```

The piezoelectric constants from the calculation of the infrared response, in C/m², with rows for x, y and z and columns for the strains xx, yy, zz, yz, xz and xy, were:

```
   -0.025    -0.005    -0.012    -0.011     0.008     0.002
    0.018     0.004     0.008     0.008    -0.006    -0.001
    0.023     0.003     0.010     0.010    -0.008    -0.001
```

For electrons at 300 K the rates were summed on a 17×15×15 mesh. Its first doping is so light that it stands for the pure crystal, and a negative one means electrons. AMSET printed:

```
DOS parameters:
  ├── emin: -0.10 eV
  ├── emax: 1.18 eV
  ├── dos weight: 2
  └── n points: 299
Generating tetrahedral DOS:
  └── time: 0.2726 s
Intrinsic DOS Fermi level: 0.3231 eV
Calculated Fermi levels:
  conc [cm⁻³]    temp [K]    E_fermi [eV]
-------------  ----------  --------------
    -1.00e+15         300          0.3521
    -3.00e+17         300          0.4864
    -1.00e+18         300          0.5176
    -3.00e+18         300          0.5461
    -1.00e+19         300          0.5775
    -3.00e+19         300          0.6069
    -1.00e+20         300          0.6414
    -3.00e+20         300          0.6783
    -1.00e+21         300          0.7355
Calculated Fermi–Dirac cut-offs:
  ├── min: -0.082 eV
  └── max: 0.995 eV
Scattering mechanisms to be calculated: ADP, IMP, PIE, POP
Initializing deformation potential interpolator
Inverse screening length (β) and impurity concentration (Nᵢᵢ):
  conc [cm⁻³]    temp [K]    β² [a₀⁻²]    Nᵢᵢ [cm⁻³]
-------------  ----------  -----------  ------------
    -1.00e+15         300     2.12e-07      1.00e+15
    -3.00e+17         300     2.73e-05      3.00e+17
    -1.00e+18         300     9.09e-05      1.00e+18
    -3.00e+18         300     2.72e-04      3.00e+18
    -1.00e+19         300     8.94e-04      1.00e+19
    -3.00e+19         300     2.59e-03      3.00e+19
    -1.00e+20         300     7.74e-03      1.00e+20
    -3.00e+20         300     1.86e-02      3.00e+20
    -1.00e+21         300     3.81e-02      1.00e+21
Initializing POP scattering
  ├── average N_po: 0.9938
  ├── ω_po: 27.35 2π THz
  └── ħω: 0.0180 eV
Forking 16 processes to calculate scattering
  └── time: 1.3042 s
Scattering information:
  └── # ir k-points: 1913
Calculating rates for spin-up band 1
  ├── # k-points within Fermi–Dirac cut-offs: 3825
  └── time: 514.7882 s
Calculating rates for spin-up band 2
  ├── # k-points within Fermi–Dirac cut-offs: 3825
  └── time: 618.2826 s
Calculating rates for spin-up band 3
  ├── # k-points within Fermi–Dirac cut-offs: 3825
  └── time: 724.0818 s
Calculating rates for spin-up band 4
  ├── # k-points within Fermi–Dirac cut-offs: 3759
  └── time: 1170.0934 s
Calculating rates for spin-up band 5
  ├── # k-points within Fermi–Dirac cut-offs: 1381
  └── time: 467.1908 s
Calculating rates for spin-up band 6
  ├── # k-points within Fermi–Dirac cut-offs: 326
  └── time: 116.6258 s
Calculating rates for spin-up band 7
  ├── # k-points within Fermi–Dirac cut-offs: 44
  └── time: 19.0421 s
Interpolating missing scattering rates
  └── time: 0.1751 s
Filling scattering rates [s⁻¹] outside FD cutoffs with:
  conc [cm⁻³]    temp [K]       ADP       IMP       PIE       POP
-------------  ----------  --------  --------  --------  --------
    -1.00e+15         300  1.74e+13  2.31e+11  5.60e+09  1.24e+15
    -3.00e+17         300  1.74e+13  6.15e+12  5.60e+09  1.24e+15
    -1.00e+18         300  1.74e+13  1.14e+13  5.60e+09  1.24e+15
    -3.00e+18         300  1.74e+13  1.98e+13  5.60e+09  1.24e+15
    -1.00e+19         300  1.74e+13  3.51e+13  5.60e+09  1.24e+15
    -3.00e+19         300  1.74e+13  5.34e+13  5.60e+09  1.24e+15
    -1.00e+20         300  1.74e+13  7.36e+13  5.60e+09  1.24e+15
    -3.00e+20         300  1.74e+13  9.25e+13  5.60e+09  1.23e+15
    -1.00e+21         300  1.74e+13  1.35e+14  5.60e+09  1.23e+15
Calculating conductivity, Seebeck, and electronic thermal conductivity
  └── time: 0.3487 s
Calculating overall mobility
  └── time: 0.3205 s
Average conductivity (σ), Seebeck (S) and mobility (μ) results:
  conc [cm⁻³]    temp [K]    σ [S/m]    S [µV/K]    μ [cm²/Vs]
-------------  ----------  ---------  ----------  ------------
    -1.00e+15         300   2.47e-02   -9.74e+02           0.9
    -3.00e+17         300   4.18e+00   -6.88e+02           0.9
    -1.00e+18         300   1.38e+01   -5.85e+02           0.9
    -3.00e+18         300   4.08e+01   -4.91e+02           0.8
    -1.00e+19         300   1.32e+02   -3.89e+02           0.8
    -3.00e+19         300   3.78e+02   -2.97e+02           0.8
    -1.00e+20         300   1.12e+03   -1.99e+02           0.7
    -3.00e+20         300   2.64e+03   -1.19e+02           0.5
    -1.00e+21         300   4.77e+03   -4.47e+01           0.3
```

Without the dopants' scattering, the mobility that it returned for the pure crystal is, in cm²/(V s):

```
    0.61    -0.20    -0.18
   -0.20     1.01    -0.36
   -0.18    -0.36     1.02
```

Its mean is 0.880, and a coarser mesh of 13×11×11 gives 0.889. Single entries are less sure, and any that symmetry forbids come from the mesh. By how much the mobility falls as each cause's rates rise, the scattering is 99% by polar optical phonons, 1% by sound waves' deformation of the bands and under 1% by sound waves' piezoelectric fields. With a mass of 2.21 mₑ the time between collisions is τ = μm/e = 1.1 fs. The thermal speed √(3kT/m) is 0.79 Å/fs, so the free path is 0.87 Å. That is no more than an atomic spacing, so the Boltzmann equation has failed here, and the value shows only that the mobility is low. AMSET's two meshes together took 4404 s on 16 CPUs (Intel Xeon).

| Electrons per cm³ | Fermi level into the band (eV) | μ xx | μ yy | μ zz | Mean μ | Mean without the dopants' scattering |
| --- | --- | --- | --- | --- | --- | --- |
| 3×10¹⁷ | −0.160 | 0.607 | 0.996 | 1.01 | 0.869 | 0.879 |
| 10¹⁸ | −0.129 | 0.601 | 0.986 | 0.997 | 0.861 | 0.878 |
| 3×10¹⁸ | −0.100 | 0.592 | 0.969 | 0.984 | 0.848 | 0.874 |
| 10¹⁹ | −0.069 | 0.576 | 0.938 | 0.959 | 0.824 | 0.862 |
| 3×10¹⁹ | −0.039 | 0.549 | 0.890 | 0.921 | 0.787 | 0.831 |
| 10²⁰ | −0.005 | 0.486 | 0.783 | 0.835 | 0.701 | 0.743 |
| 3×10²⁰ | +0.032 | 0.372 | 0.598 | 0.676 | 0.549 | 0.584 |
| 10²¹ | +0.089 | 0.196 | 0.312 | 0.386 | 0.298 | 0.327 |

For electrons at 600 K the rates were summed on a 13×11×11 mesh. Its first doping is so light that it stands for the pure crystal, and a negative one means electrons. AMSET printed:

```
Average conductivity (σ), Seebeck (S) and mobility (μ) results:
  conc [cm⁻³]    temp [K]    σ [S/m]    S [µV/K]    μ [cm²/Vs]
-------------  ----------  ---------  ----------  ------------
    -1.00e+15         600   1.14e-02   -9.09e+02           0.2
    -3.00e+17         600   9.96e-01   -7.81e+02           0.2
    -1.00e+18         600   3.31e+00   -6.78e+02           0.2
    -3.00e+18         600   9.85e+00   -5.83e+02           0.2
    -1.00e+19         600   3.24e+01   -4.80e+02           0.2
    -3.00e+19         600   9.48e+01   -3.86e+02           0.2
    -1.00e+20         600   2.99e+02   -2.84e+02           0.2
    -3.00e+20         600   7.92e+02   -1.94e+02           0.2
    -1.00e+21         600   1.87e+03   -1.06e+02           0.1
```

Without the dopants' scattering, the mobility that it returned for the pure crystal is, in cm²/(V s):

```
    0.14    -0.04    -0.05
   -0.04     0.23    -0.07
   -0.05    -0.07     0.25
```

Its mean is 0.208, and a coarser mesh of 11×9×9 gives 0.213. By how much the mobility falls as each cause's rates rise, the scattering is 99% by polar optical phonons, 1% by sound waves' deformation of the bands and under 1% by sound waves' piezoelectric fields. With a mass of 3.95 mₑ the time between collisions is τ = μm/e = 0.47 fs. The thermal speed √(3kT/m) is 0.83 Å/fs, so the free path is 0.39 Å. That is no more than an atomic spacing, so the Boltzmann equation has failed here, and the value shows only that the mobility is low. AMSET's two meshes together took 1841 s on 16 CPUs (Intel Xeon).

| Electrons per cm³ | Fermi level into the band (eV) | μ xx | μ yy | μ zz | Mean μ | Mean without the dopants' scattering |
| --- | --- | --- | --- | --- | --- | --- |
| 3×10¹⁷ | −0.382 | 0.143 | 0.227 | 0.251 | 0.207 | 0.208 |
| 10¹⁸ | −0.320 | 0.143 | 0.226 | 0.250 | 0.206 | 0.208 |
| 3×10¹⁸ | −0.263 | 0.142 | 0.224 | 0.249 | 0.205 | 0.208 |
| 10¹⁹ | −0.201 | 0.140 | 0.221 | 0.245 | 0.202 | 0.207 |
| 3×10¹⁹ | −0.143 | 0.136 | 0.216 | 0.240 | 0.197 | 0.204 |
| 10²⁰ | −0.079 | 0.129 | 0.204 | 0.227 | 0.187 | 0.195 |
| 3×10²⁰ | −0.016 | 0.115 | 0.179 | 0.201 | 0.165 | 0.174 |
| 10²¹ | +0.068 | 0.0839 | 0.127 | 0.140 | 0.117 | 0.125 |

For electrons at 900 K the rates were summed on a 13×11×11 mesh. Its first doping is so light that it stands for the pure crystal, and a negative one means electrons. AMSET printed:

```
Average conductivity (σ), Seebeck (S) and mobility (μ) results:
  conc [cm⁻³]    temp [K]    σ [S/m]    S [µV/K]    μ [cm²/Vs]
-------------  ----------  ---------  ----------  ------------
    -1.00e+15         900   7.41e-03   -9.07e+02           0.1
    -3.00e+17         900   4.46e-01   -8.37e+02           0.1
    -1.00e+18         900   1.48e+00   -7.33e+02           0.1
    -3.00e+18         900   4.42e+00   -6.39e+02           0.1
    -1.00e+19         900   1.46e+01   -5.35e+02           0.1
    -3.00e+19         900   4.31e+01   -4.41e+02           0.1
    -1.00e+20         900   1.39e+02   -3.38e+02           0.1
    -3.00e+20         900   3.86e+02   -2.47e+02           0.1
    -1.00e+21         900   1.05e+03   -1.55e+02           0.1
```

Without the dopants' scattering, the mobility that it returned for the pure crystal is, in cm²/(V s):

```
    0.07    -0.02    -0.02
   -0.02     0.10    -0.02
   -0.02    -0.02     0.11
```

Its mean is 0.0932, and a coarser mesh of 11×9×9 gives 0.0948. By how much the mobility falls as each cause's rates rise, the scattering is 98% by polar optical phonons, 2% by sound waves' deformation of the bands and under 1% by sound waves' piezoelectric fields. With a mass of 5.72 mₑ the time between collisions is τ = μm/e = 0.30 fs. The thermal speed √(3kT/m) is 0.85 Å/fs, so the free path is 0.26 Å. That is no more than an atomic spacing, so the Boltzmann equation has failed here, and the value shows only that the mobility is low. AMSET's two meshes together took 4000 s on 16 CPUs (Intel Xeon).

| Electrons per cm³ | Fermi level into the band (eV) | μ xx | μ yy | μ zz | Mean μ | Mean without the dopants' scattering |
| --- | --- | --- | --- | --- | --- | --- |
| 3×10¹⁷ | −0.623 | 0.0678 | 0.100 | 0.110 | 0.0928 | 0.0932 |
| 10¹⁸ | −0.529 | 0.0676 | 0.0999 | 0.110 | 0.0925 | 0.0932 |
| 3×10¹⁸ | −0.444 | 0.0673 | 0.0993 | 0.109 | 0.0920 | 0.0931 |
| 10¹⁹ | −0.351 | 0.0666 | 0.0983 | 0.108 | 0.0911 | 0.0929 |
| 3×10¹⁹ | −0.265 | 0.0656 | 0.0966 | 0.107 | 0.0896 | 0.0922 |
| 10²⁰ | −0.170 | 0.0636 | 0.0931 | 0.103 | 0.0865 | 0.0900 |
| 3×10²⁰ | −0.079 | 0.0597 | 0.0863 | 0.0950 | 0.0803 | 0.0843 |
| 10²¹ | +0.035 | 0.0509 | 0.0700 | 0.0758 | 0.0656 | 0.0694 |

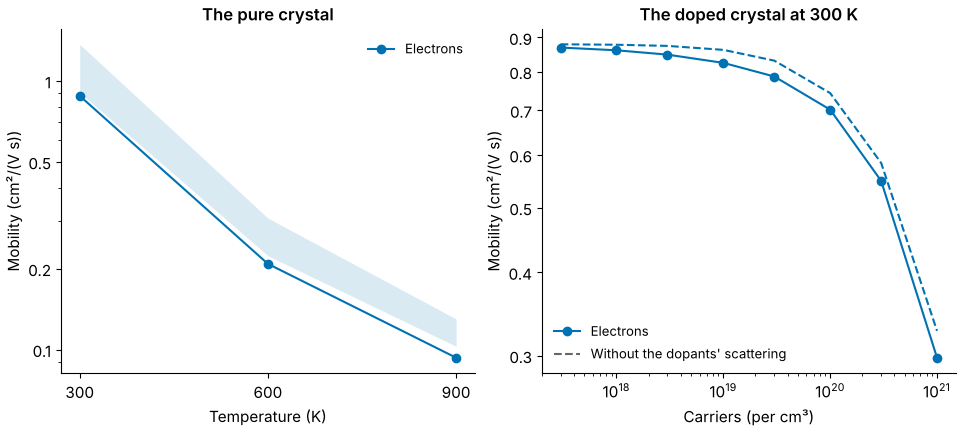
The mobility of electrons in Ba3Sr2PbSe6O18 (F1), from the Boltzmann equation with calculated scattering rates. Lines are means over the three directions, and the shading on the left runs from the worst direction to the best, leaving out any along which the mass is over 3 at 300 K. On the right each carrier comes from one singly charged dopant. The free path is too short for the Boltzmann equation for electrons at 300, 600 and 900 K.

### Rates of scattering

A carrier can emit a polar phonon only once it has that much energy, so that rate steps up there. Dopants scatter slow carriers most.

At 300 K AMSET returned these rates for electrons, per ps, averaged over the states in each range of energy. The dopants' are for 10¹⁹ per cm³.

| Energy from the edge (eV) | States | Deformation | Dopants | Piezoelectric | Polar phonons |
| --- | --- | --- | --- | --- | --- |
| 0.005 | 44 | 1.82 | 85.9 | 0.00700 | 438 |
| 0.015 | 70 | 3.81 | 52.0 | 0.00446 | 445 |
| 0.025 | 86 | 5.44 | 33.3 | 0.00347 | 791 |
| 0.034 | 124 | 8.60 | 29.3 | 0.00338 | 917 |
| 0.044 | 156 | 12.6 | 39.9 | 0.00486 | 965 |
| 0.053 | 212 | 14.6 | 30.7 | 0.00391 | 1080 |
| 0.063 | 224 | 16.7 | 21.0 | 0.00373 | 1290 |
| 0.073 | 292 | 22.8 | 32.6 | 0.00536 | 1300 |
| 0.083 | 368 | 28.7 | 50.8 | 0.00669 | 1260 |
| 0.092 | 340 | 30.9 | 51.9 | 0.00714 | 1370 |
| 0.102 | 364 | 28.3 | 35.9 | 0.00496 | 1490 |
| 0.112 | 360 | 27.0 | 39.5 | 0.00553 | 1400 |
| 0.121 | 388 | 25.5 | 45.1 | 0.00545 | 1260 |
| 0.131 | 360 | 23.2 | 53.7 | 0.00607 | 1180 |
| 0.141 | 330 | 17.9 | 37.8 | 0.00453 | 1200 |
| 0.151 | 293 | 1.43×10⁷ | 2.39×10⁶ | 1260 | 1160 |
| 0.160 | 322 | 19.9 | 46.6 | 0.00494 | 1120 |
| 0.170 | 360 | 26.0 | 49.5 | 0.00555 | 1140 |
| 0.179 | 426 | 38.2 | 63.3 | 0.00849 | 1180 |
| 0.189 | 495 | 3.38×10⁸ | 63.0 | 53.1 | 1180 |
| 0.199 | 478 | 36.5 | 67.6 | 0.00873 | 1270 |
| 0.208 | 389 | 1.15×10⁷ | 1.69×10⁶ | 392 | 1380 |
| 0.218 | 318 | 21.5 | 36.8 | 0.00479 | 1260 |
| 0.228 | 280 | 16.1 | 46.9 | 0.00554 | 1060 |

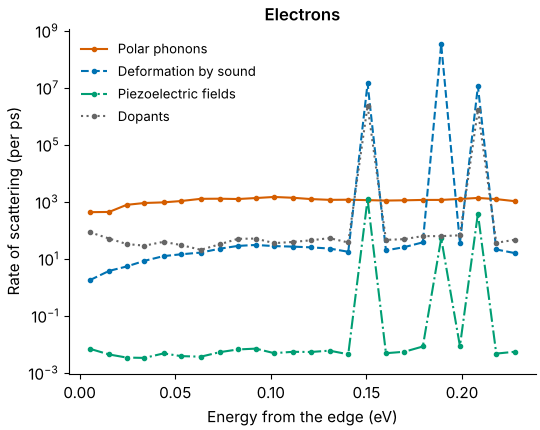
The rates at which electrons in Ba3Sr2PbSe6O18 (F1) are scattered at 300 K, by cause, averaged over the states at each energy. The dopants' rate is for the doping that the table gives.

### The undoped crystal, and its dopants

A band holds carriers as N = 2(m kT/2πħ²)^(3/2) levels at its edge would, with m the density-of-states mass above. Heat then excites nᵢ = √(N_c N_v) exp(−E_g/2kT) of each kind. The gap is 4.141 + 2.158 = 6.299 eV, with the correction from the dielectric-dependent hybrid of r²SCAN, and is kept at its value for atoms at rest. Hybrids differ in how much exact exchange they mix in, and so in the gap. In the calculation of this polymorph's optics, HSE06 widens it by 5.068 − 4.168 = 0.900 eV. That would multiply nᵢ at 300 K by exp((2.158 − 0.900) eV/2kT), which is about 3.7×10¹⁰, and shows how uncertain nᵢ is.

| T (K) | N_c (per cm³) | N_v (per cm³) | E_g/2kT | nᵢ (per cm³) | Fermi level above the valence top (eV) |
| --- | --- | --- | --- | --- | --- |
| 300 | 1.47×10²⁰ | 5.65×10²⁰ | 121.83 | 3.54×10⁻³³ | 3.167 |
| 600 | 4.84×10²⁰ | 1.13×10²¹ | 60.92 | 2.59×10⁻⁶ | 3.171 |
| 900 | 9.05×10²⁰ | 1.70×10²¹ | 40.61 | 2870 | 3.174 |

A singly charged acceptor that kept the band's shape would hold one of its holes as a hydrogen atom does. With the mean static permittivity of 21.52, it is bound by 13.606 eV × 9.52/21.52² = 280 meV, at a radius of 0.529 Å × 21.52/9.52 = 1.2 Å. That is under 5 Å, too small for this picture, so the real level depends on the dopant and is likely to be deep.

A singly charged donor that kept the band's shape would hold one of its electrons as a hydrogen atom does. With the mean static permittivity of 21.52, it is bound by 13.606 eV × 2.21/21.52² = 64.8 meV, at a radius of 0.529 Å × 21.52/2.21 = 5.2 Å. The band is far from round, and a carrier that can't spread along one axis is bound more tightly, so this is rough.

Doping fills the band, which moves the absorption edge up once the Fermi level is inside it, and the free carriers reflect light below their plasma energy ħ√((σ/τ)/(ε_vac ε∞)), where ε_vac is the vacuum's permittivity. Carriers with a mass over 3 are left out. With a mean ε∞ of 3.45, at 300 K:

| Carriers | Per cm³ | Fermi level into the band (eV) | Mean σ/τ (10¹⁶ S/(m s)) | Plasma energy (eV) |
| --- | --- | --- | --- | --- |
| electrons | 10¹⁸ | −0.129 | 1.28 | 0.0135 |
| electrons | 10¹⁹ | −0.069 | 12.7 | 0.0424 |
| electrons | 10²⁰ | −0.005 | 118 | 0.129 |
| electrons | 10²¹ | +0.090 | 615 | 0.295 |

### The Hall effect

With one kind of carrier alone, a Hall measurement gives n/r in place of the carriers' density n. With one time between collisions, the factor r is 1 for a single parabolic band, and departs from it where bands are warped or where light and heavy carriers conduct together. The sums were taken on a mesh of 63×49×45. For each carrier, S is the sum of v²(−∂f/∂E) along an axis, in 1/mₑ, and A is that of the slopes times the band's curvature in the plane of two axes, in 1/mₑ². For a field along axis 3, r₃ = A₁₂/(S₁S₂), and likewise for the others. None is given where the carriers would have to move along an axis with a mass over 3, since they would hop. A time that changes with energy would raise r. The fit and these sums took 9 s on 16 CPUs (AMD EPYC).

For electrons, axes 1, 2 and 3 lie along [0 −1 2], [−2 2 1] and (0.74, 0.49, 0.46).

| T (K) | Per cm³ | S₁ | S₂ | S₃ | A₂₃ | A₁₃ | A₁₂ | r₃ |
| --- | --- | --- | --- | --- | --- | --- | --- | --- |
| 300 | 10¹⁷ | 0.7098 | 0.4712 | 0.1789 | 0.09617 | 0.1446 | 0.3950 | 1.18 |
| 300 | 10¹⁹ | 0.7046 | 0.4677 | 0.1772 | 0.09475 | 0.1421 | 0.3902 | 1.18 |
| 300 | 10²⁰ | 0.6579 | 0.4371 | 0.1630 | 0.08299 | 0.1210 | 0.3483 | 1.21 |
| 600 | 10¹⁷ | 0.3812 | 0.2669 | 0.1121 | 0.04081 | 0.05411 | 0.1678 | 1.65 |
| 600 | 10¹⁹ | 0.3791 | 0.2656 | 0.1117 | 0.04047 | 0.05356 | 0.1664 | 1.65 |
| 600 | 10²⁰ | 0.3612 | 0.2545 | 0.1081 | 0.03753 | 0.04879 | 0.1543 | 1.68 |
| 900 | 10¹⁷ | 0.2482 | 0.1886 | 0.08810 | 0.02403 | 0.03026 | 0.09398 | 2.01 |
| 900 | 10¹⁹ | 0.2472 | 0.1881 | 0.08793 | 0.02390 | 0.03007 | 0.09343 | 2.01 |
| 900 | 10²⁰ | 0.2389 | 0.1831 | 0.08641 | 0.02277 | 0.02841 | 0.08857 | 2.03 |

### Limits

A mass's error bar is its largest change when a tenth of the k-points is left out of the fit. An error bar on a value with calculated scattering is its change on a coarser mesh. That covers the sampling alone, and not the functional or the model. The electrons' coupling to polar phonons is α = 9.9, and AMSET's rates are only of the first order in it, so their mobility from the Boltzmann equation is rough. Along (0.74, 0.49, 0.46) the electrons' mass is over 3, so their motion that way would be by hopping, and band transport's values along it aren't to be believed. At 300, 600 and 900 K the electrons' free path is no more than an atomic spacing, so the Boltzmann equation fails there, with all that rests on it. Spin–orbit coupling is left out of F1-1, though heavy elements make up much of a band edge in the run that relaxed the cell, so that side's mass is uncertain. No Boltzmann mobility is given for holes. The holes' conductivity mass is over 3 electron masses, so they would go only about an atomic spacing between collisions, and band transport doesn't describe them. Scattering by optical phonons' short-range forces, by other defects and by grain boundaries is left out, which makes a mobility too high. AMSET counts each collision with a polar phonon in full, though most only deflect a carrier slightly, which makes it too low. These mobilities are of carriers that stay in their bands. One that traps itself on a site hops in every direction, and its band's mobility then doesn't apply. AMSET can't tell whether that happens. Whether the crystal can be doped is a question for its defects.

## The gap against temperature of Ba3Sr2PbSe6O18 in polymorph F1

Structure: F1-1 (P1), 60 atoms, which stands for 42% of the polymorph's weight at 300 K; these results are for that ordering alone

Atoms move even at 0 K, and that moves the band edges. The shift is found here by freezing the motion. In a supercell every phonon is given its root mean square amplitude at a temperature, with a random sign, and DFT gives the levels of that one arrangement. Each pattern of signs is calculated forward and reversed, which cancels every term that is odd in the displacements, and several patterns show how much is left of the cross terms between modes. The same signs serve at every temperature. Freezing the atoms is sound between levels that lie far more than a phonon's energy apart, and is rough for closer ones.

The levels are from VASP with r²SCAN+rVV10 at a cutoff of 500 eV. The density is summed at the one wave vector (¼, ¼, ¼) of the supercell, which can split degenerate levels a little, and the wave vectors of the band edges are added with no weight. The weighted point alone sets the Fermi level, so the occupations that VASP prints at the others mean nothing, and the edges are found by counting bands. Only differences from the same supercell at rest are used. A single edge's shift is measured from the cell's mean electrostatic potential, and only the gap's is free of that reference.

### The supercells and their phonons

A displaced supercell samples only the phonons whose waves fit it, so it should be wide in every direction. Among the multiples of the cell of its size, the roundest was taken, and a smaller one to show how much the size matters.

| Supercell | Atoms | Rows, in the cell's vectors | Lengths (Å) | Volume (Å³) |
| --- | --- | --- | --- | --- |
| Main | 120 | −1 −1 0; 0 1 1; −1 0 −1 | 12.77, 12.95, 13.80 | 1941 |
| Small | 60 | 1 0 0; 0 1 0; 0 0 1 | 8.67, 10.69, 11.11 | 970 |

The phonons come from PET-MAD, a potential learned from r²SCAN, which is the one meant here unless another is named, by displacements of 0.02 Å at DFT's lattice. Its atoms were first relaxed, and moved by at most 0.041 Å. The modes are then laid on DFT's own positions. All of that took 200 s of wall time on 16 virtual x86-64 CPUs (AMD EPYC), loading included. The main supercell has 357 modes besides the translations, all real. Their frequencies in THz are:

```
0.76 1.16 1.23 1.25 1.30 1.30 1.38 1.44 1.48 1.49 1.56 1.64 1.64 1.67 1.71 1.74
1.78 1.83 1.86 1.87 1.90 1.92 1.94 1.96 1.98 2.02 2.12 2.12 2.12 2.13 2.13 2.18
2.20 2.21 2.24 2.24 2.28 2.32 2.32 2.34 2.40 2.42 2.43 2.46 2.48 2.54 2.54 2.55
2.55 2.58 2.60 2.62 2.63 2.69 2.71 2.72 2.73 2.78 2.82 2.83 2.83 2.86 2.86 2.92
2.93 2.98 2.99 3.01 3.02 3.04 3.04 3.07 3.07 3.10 3.11 3.12 3.21 3.21 3.24 3.28
3.29 3.29 3.29 3.31 3.33 3.35 3.35 3.38 3.41 3.44 3.46 3.47 3.48 3.51 3.51 3.53
3.58 3.61 3.70 3.72 3.74 3.79 3.80 3.81 3.82 3.85 3.91 3.92 3.94 3.95 3.97 3.97
3.99 4.02 4.04 4.04 4.05 4.06 4.11 4.12 4.12 4.14 4.23 4.23 4.24 4.25 4.29 4.30
4.31 4.34 4.38 4.41 4.43 4.45 4.46 4.49 4.49 4.52 4.53 4.57 4.59 4.61 4.66 4.68
4.68 4.72 4.73 4.75 4.83 4.83 4.89 4.92 4.94 4.98 5.01 5.06 5.06 5.10 5.12 5.21
5.21 5.21 5.23 5.29 5.30 5.32 5.35 5.45 5.46 5.47 5.48 5.50 5.53 5.55 5.56 5.58
5.59 5.62 5.64 5.66 5.73 5.75 5.77 5.80 5.88 5.90 6.04 6.04 6.06 6.08 6.08 6.13
6.16 6.17 6.22 6.27 6.30 6.32 6.33 6.35 6.35 6.45 6.55 6.59 6.60 6.63 6.68 6.68
6.68 6.69 6.70 6.74 6.74 10.28 10.37 10.38 10.43 10.52 10.53 10.55 10.58 10.74 10.78 10.80
10.82 10.87 10.95 10.96 11.00 11.06 11.06 11.08 11.10 11.12 11.14 11.19 11.21 11.26 11.27 11.31
11.36 11.37 11.38 11.40 11.40 11.44 11.44 11.47 11.48 11.57 11.63 11.69 11.69 11.76 11.85 11.90
11.94 11.97 12.04 12.05 12.09 12.65 12.87 12.89 12.90 12.93 12.98 12.99 13.06 13.06 13.08 13.11
13.12 13.16 13.22 13.22 13.23 13.31 13.46 13.54 13.57 13.64 13.82 13.92 13.95 20.45 20.60 20.68
20.71 21.03 21.12 21.17 21.18 21.20 21.22 21.23 21.27 21.28 21.36 21.38 21.45 21.47 21.48 21.54
21.57 21.60 21.66 21.69 21.70 21.73 21.74 21.79 21.82 21.86 21.97 21.98 22.08 22.09 22.15 22.18
22.21 22.24 22.32 22.33 22.34 22.39 22.74 22.86 22.87 22.92 23.00 23.06 23.08 23.41 23.59 23.63
23.66 23.70 23.72 23.75 23.78 23.80 23.84 23.85 23.86 23.90 23.92 23.98 24.00 24.03 24.06 24.08
24.10 24.15 24.27 24.30 24.34
```

A mode of angular frequency ω has the mean square amplitude σ² = (ħ/2ω) coth(ħω/2kT), in coordinates weighted by the square root of the mass. Summed over the modes, that gives each element's root mean square displacement along one axis, in pm:

| T (K) | O | Se | Sr | Ba | Pb |
| --- | --- | --- | --- | --- | --- |
| 0 | 6.7 | 4.0 | 4.3 | 3.6 | 3.7 |
| 75 | 7.6 | 4.8 | 5.4 | 4.5 | 5.4 |
| 150 | 9.3 | 6.2 | 7.0 | 6.0 | 7.4 |
| 300 | 12.3 | 8.5 | 9.7 | 8.3 | 10.4 |
| 600 | 17.1 | 11.9 | 13.6 | 11.7 | 14.7 |

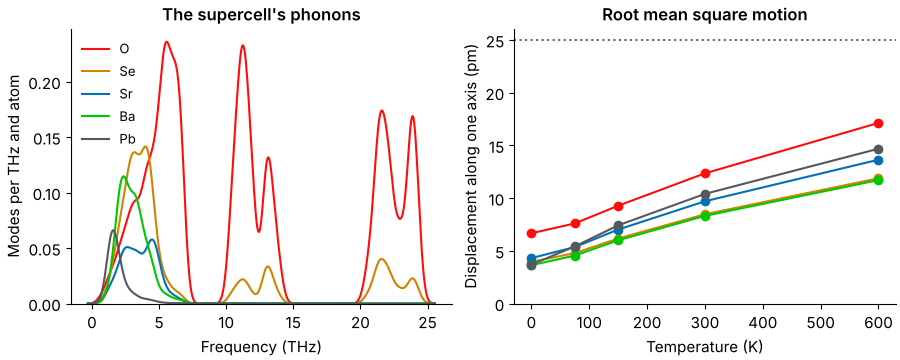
The phonons from which the supercell of 120 atoms is displaced, divided among the elements by their shares of each mode's kinetic energy (left), and each element's harmonic motion (right). Temperatures at which any element passes the dotted line aren't used.

Harmonic motion is taken as a guide only up to 25 pm, and the supercells are displaced as at 0, 300 and 600 K.

### The main supercell, of 120 atoms

At rest its 840 electrons fill 420 bands. VASP's settings, its cycles and its levels round the gap were:

```
ENCUT = 500
EDIFF = 3.6e-05
NBANDS = 528
ISMEAR = 0
SIGMA = 0.02
METAGGA = R2SCAN
LUSE_VDW = True
BPARAM = 11.95
CPARAM = 0.0093
ISYM = -1
```

```
       N       E                     dE             d eps       ncg     rms          rms(c)
DAV:   1    -0.169662417066E+04   -0.16966E+04   -0.21182E+01  4470   0.147E+01    0.215E+01
DAV:   2    -0.169670642730E+04   -0.82257E-01   -0.21212E+00  5535   0.415E+00    0.127E+01
DAV:   3    -0.169670937592E+04   -0.29486E-02   -0.78743E-01  5880   0.241E+00    0.214E+00
DAV:   4    -0.169666753096E+04    0.41845E-01   -0.18594E-01  5580   0.126E+00    0.888E-01
DAV:   5    -0.169666763323E+04   -0.10228E-03   -0.80720E-02  6045   0.640E-01    0.305E-01
DAV:   6    -0.169666663107E+04    0.10022E-02   -0.53560E-03  5535   0.269E-01    0.213E-01
DAV:   7    -0.169666694549E+04   -0.31442E-03   -0.31659E-03  5895   0.134E-01    0.970E-02
DAV:   8    -0.169666680119E+04    0.14430E-03   -0.68765E-04  5040   0.109E-01    0.234E-02
DAV:   9    -0.169666678792E+04    0.13273E-04   -0.17836E-04  3945   0.314E-02    0.132E-02
DAV:  10    -0.169666677669E+04    0.11226E-04   -0.14195E-05  2670   0.190E-02    0.649E-03
DAV:  11    -0.169666677207E+04    0.46150E-05   -0.10577E-05  2505   0.130E-02    0.607E-03
DAV:  12    -0.169666677029E+04    0.17862E-05   -0.63760E-06  2385   0.128E-02
   1 F= -.16966668E+04 E0= -.16966668E+04  d E =-.517332E-15
```

```
 k-point     2 :      -0.3333   -0.5000    0.1667
  band No.  band energies     occupation
    415       2.4840      2.00000
    416       2.5423      2.00000
    417       2.5711      2.00000
    418       2.6061      2.00000
    419       2.6722      2.00000
    420       2.7392      2.00000
    421       6.9293      0.00000
    422       7.0287      0.00000
    423       7.0602      0.00000
    424       7.1143      0.00000
    425       7.1153      0.00000
    426       7.1484      0.00000
 k-point     3 :       0.0000   -0.5000   -0.5000
  band No.  band energies     occupation
    415       2.5045      2.00000
    416       2.5265      2.00000
    417       2.5346      2.00000
    418       2.5564      2.00000
    419       2.6806      2.00000
    420       2.7170      2.00000
    421       6.9021      0.00000
    422       6.9691      0.00000
    423       7.0141      0.00000
    424       7.0544      0.00000
    425       7.1465      0.00000
    426       7.2279      0.00000
```

In the supercell's zone the valence edge lies at (−0.333, −0.5, 0.167), and the conduction edge at (0, −0.5, −0.5). The gap at rest is 6.9021 − 2.7392 = 4.1629 eV, the energy is −1696.6668 eV, and the root mean square force 0.005 eV/Å.

Vibrations mix levels that are closer than a phonon's energy, which here reaches 101 meV. So each edge is followed as the mean of a group of levels, cut off at the widest spacing that starts within 100 meV of the edge and ends beyond 35 meV. That is one level for the valence edge, at 2.7392 eV, and one level for the conduction edge, at 6.9021 eV. Their separation at rest is 4.1629 eV, and its change is taken as the gap's shift.

#### Main supercell at 0 K

Pattern 1, forward: 12 cycles, energy −1693.1473 eV, root mean square force 0.802 eV/Å.

```
 k-point     2 :      -0.3333   -0.5000    0.1667
  band No.  band energies     occupation
    415       2.5663      2.00000
    416       2.5742      2.00000
    417       2.6569      2.00000
    418       2.7144      2.00000
    419       2.7730      2.00000
    420       2.8220      2.00000
    421       6.7822      0.00000
    422       6.8650      0.00000
    423       6.9121      0.00000
    424       6.9548      0.00000
    425       7.0019      0.00000
    426       7.0863      0.00000
 k-point     3 :       0.0000   -0.5000   -0.5000
  band No.  band energies     occupation
    415       2.5575      2.00000
    416       2.5848      2.00000
    417       2.6076      2.00000
    418       2.7318      2.00000
    419       2.7604      2.00000
    420       2.8064      2.00000
    421       6.7668      0.00000
    422       6.8159      0.00000
    423       6.8806      0.00000
    424       6.9572      0.00000
    425       7.0800      0.00000
    426       7.1238      0.00000
```

Pattern 1, reversed: 12 cycles, energy −1693.0537 eV, root mean square force 0.842 eV/Å.

```
 k-point     2 :      -0.3333   -0.5000    0.1667
  band No.  band energies     occupation
    415       2.5205      2.00000
    416       2.5728      2.00000
    417       2.6140      2.00000
    418       2.6510      2.00000
    419       2.7550      2.00000
    420       2.7852      2.00000
    421       6.6628      0.00000
    422       6.7970      0.00000
    423       6.8841      0.00000
    424       6.9588      0.00000
    425       6.9902      0.00000
    426       7.0581      0.00000
 k-point     3 :       0.0000   -0.5000   -0.5000
  band No.  band energies     occupation
    415       2.5343      2.00000
    416       2.5510      2.00000
    417       2.6105      2.00000
    418       2.6163      2.00000
    419       2.7393      2.00000
    420       2.7860      2.00000
    421       6.6226      0.00000
    422       6.8201      0.00000
    423       6.8783      0.00000
    424       6.9436      0.00000
    425       6.9976      0.00000
    426       7.0485      0.00000
```

Pattern 2, forward: 12 cycles, energy −1693.0677 eV, root mean square force 0.849 eV/Å.

```
 k-point     2 :      -0.3333   -0.5000    0.1667
  band No.  band energies     occupation
    415       2.5641      2.00000
    416       2.5903      2.00000
    417       2.6184      2.00000
    418       2.7834      2.00000
    419       2.8632      2.00000
    420       2.9182      2.00000
    421       6.6219      0.00000
    422       6.8255      0.00000
    423       6.8831      0.00000
    424       6.9851      0.00000
    425       7.0309      0.00000
    426       7.0607      0.00000
 k-point     3 :       0.0000   -0.5000   -0.5000
  band No.  band energies     occupation
    415       2.5601      2.00000
    416       2.6101      2.00000
    417       2.6593      2.00000
    418       2.7659      2.00000
    419       2.8243      2.00000
    420       2.9269      2.00000
    421       6.6075      0.00000
    422       6.7831      0.00000
    423       6.8942      0.00000
    424       6.9793      0.00000
    425       7.0513      0.00000
    426       7.0916      0.00000
```

Pattern 2, reversed: 12 cycles, energy −1693.1405 eV, root mean square force 0.839 eV/Å.

```
 k-point     2 :      -0.3333   -0.5000    0.1667
  band No.  band energies     occupation
    415       2.5953      2.00000
    416       2.6518      2.00000
    417       2.6793      2.00000
    418       2.6896      2.00000
    419       2.7682      2.00000
    420       2.8151      2.00000
    421       6.6207      0.00000
    422       6.7323      0.00000
    423       6.9021      0.00000
    424       6.9212      0.00000
    425       7.0060      0.00000
    426       7.0382      0.00000
 k-point     3 :       0.0000   -0.5000   -0.5000
  band No.  band energies     occupation
    415       2.5871      2.00000
    416       2.6231      2.00000
    417       2.6403      2.00000
    418       2.7040      2.00000
    419       2.7277      2.00000
    420       2.8116      2.00000
    421       6.6014      0.00000
    422       6.7104      0.00000
    423       6.9133      0.00000
    424       6.9599      0.00000
    425       6.9971      0.00000
    426       7.0631      0.00000
```

Pattern 3, forward: 12 cycles, energy −1693.2045 eV, root mean square force 0.783 eV/Å.

```
 k-point     2 :      -0.3333   -0.5000    0.1667
  band No.  band energies     occupation
    415       2.4962      2.00000
    416       2.5636      2.00000
    417       2.6239      2.00000
    418       2.7528      2.00000
    419       2.8109      2.00000
    420       3.0201      2.00000
    421       6.7015      0.00000
    422       6.7646      0.00000
    423       6.8665      0.00000
    424       6.9402      0.00000
    425       6.9908      0.00000
    426       7.0442      0.00000
 k-point     3 :       0.0000   -0.5000   -0.5000
  band No.  band energies     occupation
    415       2.5018      2.00000
    416       2.5703      2.00000
    417       2.6144      2.00000
    418       2.7204      2.00000
    419       2.8057      2.00000
    420       3.0151      2.00000
    421       6.6655      0.00000
    422       6.7841      0.00000
    423       6.8207      0.00000
    424       6.9238      0.00000
    425       7.0260      0.00000
    426       7.0623      0.00000
```

Pattern 3, reversed: 12 cycles, energy −1693.0113 eV, root mean square force 0.840 eV/Å.

```
 k-point     2 :      -0.3333   -0.5000    0.1667
  band No.  band energies     occupation
    415       2.5671      2.00000
    416       2.6201      2.00000
    417       2.7100      2.00000
    418       2.8019      2.00000
    419       2.8505      2.00000
    420       2.9351      2.00000
    421       6.4996      0.00000
    422       6.8850      0.00000
    423       6.9807      0.00000
    424       7.0416      0.00000
    425       7.0562      0.00000
    426       7.1474      0.00000
 k-point     3 :       0.0000   -0.5000   -0.5000
  band No.  band energies     occupation
    415       2.5692      2.00000
    416       2.6229      2.00000
    417       2.7208      2.00000
    418       2.7889      2.00000
    419       2.8211      2.00000
    420       2.9291      2.00000
    421       6.4936      0.00000
    422       6.8836      0.00000
    423       6.9501      0.00000
    424       7.0098      0.00000
    425       7.0584      0.00000
    426       7.1962      0.00000
```

| Pattern | Separation, forward (eV) | Reversed (eV) | Their mean (eV) | Less that at rest (meV) | Valence edge's shift (meV) | Conduction edge's shift (meV) |
| --- | --- | --- | --- | --- | --- | --- |
| 1 | 3.9448 | 3.8374 | 3.8911 | −271.8 | +64.4 | −207.4 |
| 2 | 3.6893 | 3.7863 | 3.7378 | −425.1 | +127.5 | −297.6 |
| 3 | 3.6454 | 3.5585 | 3.6019 | −561.0 | +238.4 | −322.6 |

The mean shift of the gap is −419.3 meV, with a standard error of 83.5 meV over the 3 patterns.

#### Main supercell at 300 K

Pattern 1, forward: 12 cycles, energy −1690.4856 eV, root mean square force 0.858 eV/Å.

```
 k-point     2 :      -0.3333   -0.5000    0.1667
  band No.  band energies     occupation
    415       2.5846      2.00000
    416       2.6376      2.00000
    417       2.7113      2.00000
    418       2.7534      2.00000
    419       2.8601      2.00000
    420       2.9226      2.00000
    421       6.7487      0.00000
    422       6.7985      0.00000
    423       6.8481      0.00000
    424       6.9379      0.00000
    425       6.9788      0.00000
    426       7.0106      0.00000
 k-point     3 :       0.0000   -0.5000   -0.5000
  band No.  band energies     occupation
    415       2.5768      2.00000
    416       2.6075      2.00000
    417       2.6814      2.00000
    418       2.7674      2.00000
    419       2.8673      2.00000
    420       2.9105      2.00000
    421       6.7347      0.00000
    422       6.7637      0.00000
    423       6.8182      0.00000
    424       6.9395      0.00000
    425       7.0457      0.00000
    426       7.0635      0.00000
```

Pattern 1, reversed: 12 cycles, energy −1690.2205 eV, root mean square force 0.908 eV/Å.

```
 k-point     2 :      -0.3333   -0.5000    0.1667
  band No.  band energies     occupation
    415       2.5825      2.00000
    416       2.6107      2.00000
    417       2.6557      2.00000
    418       2.7196      2.00000
    419       2.7919      2.00000
    420       2.8246      2.00000
    421       6.4487      0.00000
    422       6.7030      0.00000
    423       6.7811      0.00000
    424       6.8722      0.00000
    425       6.9264      0.00000
    426       6.9927      0.00000
 k-point     3 :       0.0000   -0.5000   -0.5000
  band No.  band energies     occupation
    415       2.5811      2.00000
    416       2.6191      2.00000
    417       2.6231      2.00000
    418       2.7007      2.00000
    419       2.7878      2.00000
    420       2.8275      2.00000
    421       6.4285      0.00000
    422       6.7088      0.00000
    423       6.7844      0.00000
    424       6.8727      0.00000
    425       6.9221      0.00000
    426       6.9633      0.00000
```

Pattern 2, forward: 12 cycles, energy −1690.0008 eV, root mean square force 0.940 eV/Å.

```
 k-point     2 :      -0.3333   -0.5000    0.1667
  band No.  band energies     occupation
    415       2.6183      2.00000
    416       2.6485      2.00000
    417       2.7035      2.00000
    418       2.8339      2.00000
    419       2.9608      2.00000
    420       3.0108      2.00000
    421       6.4465      0.00000
    422       6.6998      0.00000
    423       6.7849      0.00000
    424       6.8983      0.00000
    425       6.9402      0.00000
    426       6.9540      0.00000
 k-point     3 :       0.0000   -0.5000   -0.5000
  band No.  band energies     occupation
    415       2.6319      2.00000
    416       2.6485      2.00000
    417       2.7059      2.00000
    418       2.8218      2.00000
    419       2.9323      2.00000
    420       3.0179      2.00000
    421       6.4420      0.00000
    422       6.6641      0.00000
    423       6.8020      0.00000
    424       6.8948      0.00000
    425       6.9400      0.00000
    426       6.9756      0.00000
```

Pattern 2, reversed: 12 cycles, energy −1690.5195 eV, root mean square force 0.874 eV/Å.

```
 k-point     2 :      -0.3333   -0.5000    0.1667
  band No.  band energies     occupation
    415       2.6599      2.00000
    416       2.6853      2.00000
    417       2.7080      2.00000
    418       2.7822      2.00000
    419       2.8395      2.00000
    420       2.9391      2.00000
    421       6.5341      0.00000
    422       6.6423      0.00000
    423       6.7609      0.00000
    424       6.8042      0.00000
    425       6.9180      0.00000
    426       6.9838      0.00000
 k-point     3 :       0.0000   -0.5000   -0.5000
  band No.  band energies     occupation
    415       2.6506      2.00000
    416       2.6738      2.00000
    417       2.6892      2.00000
    418       2.7417      2.00000
    419       2.8249      2.00000
    420       2.9406      2.00000
    421       6.5189      0.00000
    422       6.6164      0.00000
    423       6.8032      0.00000
    424       6.8465      0.00000
    425       6.9151      0.00000
    426       6.9736      0.00000
```

Pattern 3, forward: 12 cycles, energy −1690.6499 eV, root mean square force 0.819 eV/Å.

```
 k-point     2 :      -0.3333   -0.5000    0.1667
  band No.  band energies     occupation
    415       2.5248      2.00000
    416       2.5590      2.00000
    417       2.6289      2.00000
    418       2.7876      2.00000
    419       2.8814      2.00000
    420       3.0947      2.00000
    421       6.5882      0.00000
    422       6.6120      0.00000
    423       6.7605      0.00000
    424       6.8723      0.00000
    425       6.9355      0.00000
    426       6.9650      0.00000
 k-point     3 :       0.0000   -0.5000   -0.5000
  band No.  band energies     occupation
    415       2.5364      2.00000
    416       2.5767      2.00000
    417       2.6320      2.00000
    418       2.7463      2.00000
    419       2.8748      2.00000
    420       3.0917      2.00000
    421       6.5440      0.00000
    422       6.6265      0.00000
    423       6.7515      0.00000
    424       6.8866      0.00000
    425       6.9230      0.00000
    426       6.9777      0.00000
```

Pattern 3, reversed: 12 cycles, energy −1690.1263 eV, root mean square force 0.907 eV/Å.

```
 k-point     2 :      -0.3333   -0.5000    0.1667
  band No.  band energies     occupation
    415       2.5960      2.00000
    416       2.6394      2.00000
    417       2.7512      2.00000
    418       2.9255      2.00000
    419       2.9949      2.00000
    420       3.0670      2.00000
    421       6.3074      0.00000
    422       6.7971      0.00000
    423       6.9368      0.00000
    424       6.9674      0.00000
    425       7.0155      0.00000
    426       7.0803      0.00000
 k-point     3 :       0.0000   -0.5000   -0.5000
  band No.  band energies     occupation
    415       2.5872      2.00000
    416       2.6444      2.00000
    417       2.7612      2.00000
    418       2.9244      2.00000
    419       2.9787      2.00000
    420       3.0548      2.00000
    421       6.3052      0.00000
    422       6.8028      0.00000
    423       6.8877      0.00000
    424       6.9797      0.00000
    425       6.9908      0.00000
    426       7.1158      0.00000
```

| Pattern | Separation, forward (eV) | Reversed (eV) | Their mean (eV) | Less that at rest (meV) | Valence edge's shift (meV) | Conduction edge's shift (meV) |
| --- | --- | --- | --- | --- | --- | --- |
| 1 | 3.8121 | 3.6039 | 3.7080 | −454.9 | +134.4 | −320.5 |
| 2 | 3.4312 | 3.5798 | 3.5055 | −657.4 | +235.7 | −421.6 |
| 3 | 3.4493 | 3.2382 | 3.3438 | −819.2 | +341.7 | −477.5 |

The mean shift of the gap is −643.8 meV, with a standard error of 105.4 meV over the 3 patterns.

#### Main supercell at 600 K

Pattern 1, forward: 12 cycles, energy −1685.5166 eV, root mean square force 1.059 eV/Å.

```
 k-point     2 :      -0.3333   -0.5000    0.1667
  band No.  band energies     occupation
    415       2.6616      2.00000
    416       2.7344      2.00000
    417       2.8123      2.00000
    418       2.8739      2.00000
    419       3.0144      2.00000
    420       3.0583      2.00000
    421       6.6272      0.00000
    422       6.6656      0.00000
    423       6.7190      0.00000
    424       6.8203      0.00000
    425       6.8653      0.00000
    426       6.8926      0.00000
 k-point     3 :       0.0000   -0.5000   -0.5000
  band No.  band energies     occupation
    415       2.6748      2.00000
    416       2.7252      2.00000
    417       2.8198      2.00000
    418       2.8533      2.00000
    419       3.0236      2.00000
    420       3.0549      2.00000
    421       6.6157      0.00000
    422       6.6596      0.00000
    423       6.6791      0.00000
    424       6.8503      0.00000
    425       6.9232      0.00000
    426       6.9441      0.00000
```

Pattern 1, reversed: 12 cycles, energy −1684.8107 eV, root mean square force 1.134 eV/Å.

```
 k-point     2 :      -0.3333   -0.5000    0.1667
  band No.  band energies     occupation
    415       2.6437      2.00000
    416       2.6750      2.00000
    417       2.7320      2.00000
    418       2.8208      2.00000
    419       2.8931      2.00000
    420       2.9299      2.00000
    421       6.0855      0.00000
    422       6.5091      0.00000
    423       6.6308      0.00000
    424       6.7226      0.00000
    425       6.7711      0.00000
    426       6.8366      0.00000
 k-point     3 :       0.0000   -0.5000   -0.5000
  band No.  band energies     occupation
    415       2.6546      2.00000
    416       2.6649      2.00000
    417       2.7123      2.00000
    418       2.8077      2.00000
    419       2.8948      2.00000
    420       2.9289      2.00000
    421       6.0775      0.00000
    422       6.5106      0.00000
    423       6.6339      0.00000
    424       6.7247      0.00000
    425       6.7594      0.00000
    426       6.8381      0.00000
```

Pattern 2, forward: 12 cycles, energy −1684.2112 eV, root mean square force 1.188 eV/Å.

```
 k-point     2 :      -0.3333   -0.5000    0.1667
  band No.  band energies     occupation
    415       2.6829      2.00000
    416       2.7429      2.00000
    417       2.8129      2.00000
    418       2.8820      2.00000
    419       3.0998      2.00000
    420       3.2114      2.00000
    421       6.1828      0.00000
    422       6.4870      0.00000
    423       6.6099      0.00000
    424       6.7151      0.00000
    425       6.7693      0.00000
    426       6.7940      0.00000
 k-point     3 :       0.0000   -0.5000   -0.5000
  band No.  band energies     occupation
    415       2.7071      2.00000
    416       2.7438      2.00000
    417       2.7843      2.00000
    418       2.8838      2.00000
    419       3.0806      2.00000
    420       3.2129      2.00000
    421       6.1851      0.00000
    422       6.4696      0.00000
    423       6.6118      0.00000
    424       6.7341      0.00000
    425       6.7589      0.00000
    426       6.7859      0.00000
```

Pattern 2, reversed: 12 cycles, energy −1685.5288 eV, root mean square force 1.074 eV/Å.

```
 k-point     2 :      -0.3333   -0.5000    0.1667
  band No.  band energies     occupation
    415       2.7457      2.00000
    416       2.7646      2.00000
    417       2.8298      2.00000
    418       2.9344      2.00000
    419       2.9878      2.00000
    420       3.2025      2.00000
    421       6.3478      0.00000
    422       6.4377      0.00000
    423       6.5362      0.00000
    424       6.6395      0.00000
    425       6.7334      0.00000
    426       6.8219      0.00000
 k-point     3 :       0.0000   -0.5000   -0.5000
  band No.  band energies     occupation
    415       2.7482      2.00000
    416       2.7749      2.00000
    417       2.7942      2.00000
    418       2.8964      2.00000
    419       2.9901      2.00000
    420       3.2041      2.00000
    421       6.3377      0.00000
    422       6.4217      0.00000
    423       6.6077      0.00000
    424       6.6466      0.00000
    425       6.7084      0.00000
    426       6.7863      0.00000
```

Pattern 3, forward: 12 cycles, energy −1685.9886 eV, root mean square force 0.989 eV/Å.

```
 k-point     2 :      -0.3333   -0.5000    0.1667
  band No.  band energies     occupation
    415       2.5852      2.00000
    416       2.6406      2.00000
    417       2.6666      2.00000
    418       2.8492      2.00000
    419       2.9741      2.00000
    420       3.2256      2.00000
    421       6.3708      0.00000
    422       6.4094      0.00000
    423       6.5829      0.00000
    424       6.7603      0.00000
    425       6.7989      0.00000
    426       6.8424      0.00000
 k-point     3 :       0.0000   -0.5000   -0.5000
  band No.  band energies     occupation
    415       2.6103      2.00000
    416       2.6431      2.00000
    417       2.6776      2.00000
    418       2.8164      2.00000
    419       2.9654      2.00000
    420       3.2218      2.00000
    421       6.3496      0.00000
    422       6.4004      0.00000
    423       6.6033      0.00000
    424       6.7657      0.00000
    425       6.7923      0.00000
    426       6.8413      0.00000
```

Pattern 3, reversed: 12 cycles, energy −1684.6785 eV, root mean square force 1.149 eV/Å.

```
 k-point     2 :      -0.3333   -0.5000    0.1667
  band No.  band energies     occupation
    415       2.6412      2.00000
    416       2.6958      2.00000
    417       2.8110      2.00000
    418       3.0874      2.00000
    419       3.1632      2.00000
    420       3.2451      2.00000
    421       6.0203      0.00000
    422       6.6037      0.00000
    423       6.7743      0.00000
    424       6.8673      0.00000
    425       6.8842      0.00000
    426       6.9563      0.00000
 k-point     3 :       0.0000   -0.5000   -0.5000
  band No.  band energies     occupation
    415       2.6317      2.00000
    416       2.6971      2.00000
    417       2.8207      2.00000
    418       3.0876      2.00000
    419       3.1653      2.00000
    420       3.2240      2.00000
    421       6.0200      0.00000
    422       6.6139      0.00000
    423       6.7546      0.00000
    424       6.8312      0.00000
    425       6.9058      0.00000
    426       6.9682      0.00000
```

| Pattern | Separation, forward (eV) | Reversed (eV) | Their mean (eV) | Less that at rest (meV) | Valence edge's shift (meV) | Conduction edge's shift (meV) |
| --- | --- | --- | --- | --- | --- | --- |
| 1 | 3.5574 | 3.1476 | 3.3525 | −810.4 | +254.9 | −555.5 |
| 2 | 2.9737 | 3.1352 | 3.0545 | −1108.5 | +467.8 | −640.7 |
| 3 | 3.1240 | 2.7749 | 2.9494 | −1213.5 | +496.2 | −717.3 |

The mean shift of the gap is −1044.1 meV, with a standard error of 120.7 meV over the 3 patterns.

### The small supercell, of 60 atoms

At rest its 420 electrons fill 210 bands. VASP's settings, its cycles and its levels round the gap were:

```
ENCUT = 500
EDIFF = 1.8e-05
NBANDS = 264
ISMEAR = 0
SIGMA = 0.02
METAGGA = R2SCAN
LUSE_VDW = True
BPARAM = 11.95
CPARAM = 0.0093
ISYM = -1
```

```
       N       E                     dE             d eps       ncg     rms          rms(c)
DAV:   1    -0.848455921318E+03   -0.84846E+03   -0.11638E+01  2490   0.165E+01    0.170E+01
DAV:   2    -0.848360501436E+03    0.95420E-01   -0.12346E+00  2790   0.554E+00    0.109E+01
DAV:   3    -0.848349794127E+03    0.10707E-01   -0.44897E-01  2925   0.365E+00    0.225E+00
DAV:   4    -0.848327629336E+03    0.22165E-01   -0.14953E-01  2535   0.226E+00    0.922E-01
DAV:   5    -0.848330947309E+03   -0.33180E-02   -0.69183E-02  2790   0.749E-01    0.358E-01
DAV:   6    -0.848328936815E+03    0.20105E-02   -0.10813E-02  2970   0.573E-01    0.319E-01
DAV:   7    -0.848329145661E+03   -0.20885E-03   -0.42122E-03  2805   0.218E-01    0.161E-01
DAV:   8    -0.848328659727E+03    0.48593E-03   -0.12219E-03  2790   0.227E-01    0.512E-02
DAV:   9    -0.848328682626E+03   -0.22900E-04   -0.44423E-04  2370   0.596E-02    0.302E-02
DAV:  10    -0.848328673284E+03    0.93421E-05   -0.23520E-05  1350   0.269E-02    0.110E-02
DAV:  11    -0.848328671021E+03    0.22634E-05   -0.15531E-05  1350   0.300E-02    0.916E-03
DAV:  12    -0.848328671903E+03   -0.88267E-06   -0.12171E-05  1320   0.187E-02
   1 F= -.84832867E+03 E0= -.84832867E+03  d E =-.462196E-24
```

```
 k-point     2 :       0.3333    0.0000   -0.5000
  band No.  band energies     occupation
    205       2.2764      2.00000
    206       2.3529      2.00000
    207       2.4177      2.00000
    208       2.4621      2.00000
    209       2.5420      2.00000
    210       2.7391      2.00000
    211       6.9293      0.00000
    212       7.1144      0.00000
    213       7.1966      0.00000
    214       7.3147      0.00000
    215       7.3933      0.00000
    216       7.4324      0.00000
 k-point     3 :       0.0000    0.0000   -0.5000
  band No.  band energies     occupation
    205       2.3093      2.00000
    206       2.3110      2.00000
    207       2.3938      2.00000
    208       2.5044      2.00000
    209       2.5343      2.00000
    210       2.7168      2.00000
    211       6.9021      0.00000
    212       6.9692      0.00000
    213       7.2279      0.00000
    214       7.3041      0.00000
    215       7.5128      0.00000
    216       7.5480      0.00000
```

In the supercell's zone the valence edge lies at (0.333, 0, −0.5), and the conduction edge at (0, 0, −0.5). The gap at rest is 6.9021 − 2.7391 = 4.1630 eV, the energy is −848.3287 eV, and the root mean square force 0.006 eV/Å.

Vibrations mix levels that are closer than a phonon's energy, which here reaches 100 meV. So each edge is followed as the mean of a group of levels, cut off at the widest spacing that starts within 100 meV of the edge and ends beyond 35 meV. That is one level for the valence edge, at 2.7391 eV, and the mean of 2 levels within 0.067 eV for the conduction edge, at 6.9356 eV. Their separation at rest is 4.1966 eV, and its change is taken as the gap's shift.

#### Small supercell at 300 K

Pattern 1, forward: 12 cycles, energy −845.2440 eV, root mean square force 0.801 eV/Å.

```
 k-point     2 :       0.3333    0.0000   -0.5000
  band No.  band energies     occupation
    205       2.3043      2.00000
    206       2.4119      2.00000
    207       2.4505      2.00000
    208       2.5059      2.00000
    209       2.5778      2.00000
    210       2.7307      2.00000
    211       6.7110      0.00000
    212       6.8638      0.00000
    213       6.9282      0.00000
    214       7.0585      0.00000
    215       7.1716      0.00000
    216       7.2430      0.00000
 k-point     3 :       0.0000    0.0000   -0.5000
  band No.  band energies     occupation
    205       2.3128      2.00000
    206       2.3735      2.00000
    207       2.4280      2.00000
    208       2.5268      2.00000
    209       2.5456      2.00000
    210       2.7136      2.00000
    211       6.6392      0.00000
    212       6.7529      0.00000
    213       6.9517      0.00000
    214       7.0994      0.00000
    215       7.2476      0.00000
    216       7.2941      0.00000
```

Pattern 1, reversed: 12 cycles, energy −845.2319 eV, root mean square force 0.887 eV/Å.

```
 k-point     2 :       0.3333    0.0000   -0.5000
  band No.  band energies     occupation
    205       2.3942      2.00000
    206       2.4803      2.00000
    207       2.5008      2.00000
    208       2.6486      2.00000
    209       2.7660      2.00000
    210       2.8441      2.00000
    211       6.8216      0.00000
    212       7.0022      0.00000
    213       7.0965      0.00000
    214       7.3157      0.00000
    215       7.3899      0.00000
    216       7.4315      0.00000
 k-point     3 :       0.0000    0.0000   -0.5000
  band No.  band energies     occupation
    205       2.4048      2.00000
    206       2.4258      2.00000
    207       2.5604      2.00000
    208       2.6720      2.00000
    209       2.7257      2.00000
    210       2.8590      2.00000
    211       6.7405      0.00000
    212       6.9213      0.00000
    213       7.1182      0.00000
    214       7.3001      0.00000
    215       7.3938      0.00000
    216       7.5079      0.00000
```

Pattern 2, forward: 12 cycles, energy −845.0156 eV, root mean square force 0.933 eV/Å.

```
 k-point     2 :       0.3333    0.0000   -0.5000
  band No.  band energies     occupation
    205       2.4185      2.00000
    206       2.4536      2.00000
    207       2.5436      2.00000
    208       2.5905      2.00000
    209       2.7137      2.00000
    210       2.8254      2.00000
    211       6.6920      0.00000
    212       6.8552      0.00000
    213       7.0079      0.00000
    214       7.0970      0.00000
    215       7.3245      0.00000
    216       7.3945      0.00000
 k-point     3 :       0.0000    0.0000   -0.5000
  band No.  band energies     occupation
    205       2.4010      2.00000
    206       2.4763      2.00000
    207       2.5303      2.00000
    208       2.6422      2.00000
    209       2.7421      2.00000
    210       2.8197      2.00000
    211       6.6250      0.00000
    212       6.7459      0.00000
    213       7.0239      0.00000
    214       7.1185      0.00000
    215       7.3018      0.00000
    216       7.3831      0.00000
```

Pattern 2, reversed: 12 cycles, energy −845.0632 eV, root mean square force 0.842 eV/Å.

```
 k-point     2 :       0.3333    0.0000   -0.5000
  band No.  band energies     occupation
    205       2.3021      2.00000
    206       2.3340      2.00000
    207       2.4765      2.00000
    208       2.5083      2.00000
    209       2.6454      2.00000
    210       2.7975      2.00000
    211       6.7286      0.00000
    212       6.7924      0.00000
    213       6.9594      0.00000
    214       7.0802      0.00000
    215       7.2190      0.00000
    216       7.3433      0.00000
 k-point     3 :       0.0000    0.0000   -0.5000
  band No.  band energies     occupation
    205       2.2904      2.00000
    206       2.3137      2.00000
    207       2.5047      2.00000
    208       2.5178      2.00000
    209       2.6141      2.00000
    210       2.8061      2.00000
    211       6.6998      0.00000
    212       6.7364      0.00000
    213       7.0157      0.00000
    214       7.1638      0.00000
    215       7.2403      0.00000
    216       7.3697      0.00000
```

| Pattern | Separation, forward (eV) | Reversed (eV) | Their mean (eV) | Less that at rest (meV) | Valence edge's shift (meV) | Conduction edge's shift (meV) |
| --- | --- | --- | --- | --- | --- | --- |
| 1 | 3.9653 | 3.9868 | 3.9761 | −220.5 | +48.3 | −172.2 |
| 2 | 3.8600 | 3.9206 | 3.8903 | −306.2 | +72.3 | −233.9 |

The mean shift of the gap is −263.4 meV, with a standard error of 42.9 meV over the 2 patterns.

### Wider groups of levels

Displacements also make the edge's levels repel those a little further out. That narrows the gap in the real crystal too, but a supercell holds only a few of those levels, and one that happens to lie close can push far too hard. In a flat band the outermost level is also just that of the site which the displacements favour most. The mean of a wider group, cut off at the widest spacing between 0.15 and 0.35 eV from the edge, has none of these effects among its own levels, real or not, though it keeps those with deeper ones, and may take in other bands that move differently. Its difference from the edge's own shift is counted as an error. In the main supercell the wide groups have 5 and 4 of the valence and conduction levels, whose means lie 4.3587 eV apart at rest. In the small supercell the wide groups have 1 and 2 of the valence and conduction levels, whose means lie 4.1966 eV apart at rest.

| Supercell | T (K) | Pattern | Separation, forward (eV) | Reversed (eV) | Their mean less that at rest (meV) |
| --- | --- | --- | --- | --- | --- |
| Main | 0 | 1 | 4.1470 | 4.1406 | −215.0 |
| Main | 0 | 2 | 4.0613 | 4.0755 | −290.4 |
| Main | 0 | 3 | 4.0443 | 4.0508 | −311.2 |
| Main | 300 | 1 | 4.0370 | 3.9781 | −351.2 |
| Main | 300 | 2 | 3.8692 | 3.9054 | −471.4 |
| Main | 300 | 3 | 3.9118 | 3.8683 | −468.7 |
| Main | 600 | 1 | 3.8025 | 3.6765 | −619.2 |
| Main | 600 | 2 | 3.5503 | 3.5596 | −803.8 |
| Main | 600 | 3 | 3.6585 | 3.5544 | −752.3 |
| Small | 300 | 1 | 3.9653 | 3.9868 | −220.5 |
| Small | 300 | 2 | 3.8600 | 3.9206 | −306.2 |

### The amplitudes against DFT's forces

The displaced supercells also test the amplitudes. DFT's forces F do the work W = −F·u against the displacements u, which for harmonic motion is twice the energy E above rest. So 2E − W/2 is the quadratic part of DFT's energy, which should equal the potential's harmonic energy, and W/2 − E is the quartic part.

| T (K) | Pattern | Potential's harmonic energy (eV) | E, mean of the pair (eV) | W, mean of the pair (eV) | Quadratic part (eV) | Quartic part (eV) |
| --- | --- | --- | --- | --- | --- | --- |
| 0 | 1 | 3.422 | 3.566 | 7.140 | 3.562 | 0.004 |
| 0 | 2 | 3.422 | 3.563 | 7.138 | 3.556 | 0.007 |
| 0 | 3 | 3.422 | 3.559 | 7.168 | 3.534 | 0.025 |
| 300 | 1 | 5.822 | 6.314 | 13.204 | 6.026 | 0.288 |
| 300 | 2 | 5.822 | 6.407 | 13.523 | 6.052 | 0.355 |
| 300 | 3 | 5.822 | 6.279 | 13.137 | 5.989 | 0.290 |
| 600 | 1 | 9.898 | 11.503 | 26.035 | 9.989 | 1.514 |
| 600 | 2 | 9.898 | 11.797 | 26.637 | 10.275 | 1.522 |
| 600 | 3 | 9.898 | 11.333 | 25.065 | 10.134 | 1.199 |

The mean work over twice the potential's mean harmonic energy is r = 1.044 at 0 K, r = 1.141 at 300 K and r = 1.309 at 600 K. A ratio above 1, from either part, means that DFT's own amplitudes would be smaller. Their squares, and with them the shift, go as 1/√r at 0 K and nearer to 1/r when warm.

### Polar waves longer than the supercell

A periodic supercell holds no wave longer than itself, and so misses the long-range field of those longitudinal optical phonons, which binds a free electron and a free hole. That part is added by Fröhlich's model, to lowest order, over a sphere of wave vectors with the volume of the supercell's zone. Its radius is q = (6π²/1941)^(1/3) = 0.3125 Å⁻¹. A phonon of energy ħω and strength s moves an edge of mass m into the gap by s (e²k/π) [(n + 1) arctan(q/k) + (n/2) ln|(q − k)/(q + k)|], where k = √(2mω/ħ), n is its Bose occupation and e² = 14.400 eV Å. The second term, for absorption, works against the first, so this part need not grow on warming. Its singularity at q = k is rounded off over a tenth of k.

The phonons and strengths are the poles of the inverse of the direction-averaged permittivity, from this structure's Born charges, modes at Γ and electronic permittivity, ε∞ = 3.453. Those three are taken from the calculation of the permittivity and Born charges, by perturbation theory and finite displacements. The strengths add up to 0.2426, which is 1/ε∞ less the inverse of the static permittivity. The bands' curvatures are second differences of VASP's r²SCAN levels in the relaxed structure, at each edge and 0.05 Å⁻¹ to either side of it:

| Inverse mass (1/mₑ) | Along x | Along y | Along z |
| --- | --- | --- | --- |
| Holes | 0.079 | 0.262 | 0.136 |
| Electrons | 0.147 | 0.325 | 0.157 |

The masses are the inverses of these, and are capped at 50 electron masses. An inverse mass under 0.1 means that the level moves by under 1 meV over that step, or the wrong way, so it shows little more than that the band is flat there. The formula is averaged over 400 directions d, along each of which the inverse mass is the sum of d²/m over x, y and z.

| Phonon (meV) | Strength s | Hole at 0 K (meV) | Electron at 0 K (meV) | Hole at 300 K (meV) | Electron at 300 K (meV) | Hole at 600 K (meV) | Electron at 600 K (meV) |
| --- | --- | --- | --- | --- | --- | --- | --- |
| 3.37 | 0.0397 | 18.6 | 16.4 | 126.0 | 115.2 | 240.6 | 220.7 |
| 5.76 | 0.0054 | 3.1 | 2.8 | 12.2 | 11.4 | 22.4 | 21.1 |
| 7.16 | 0.0034 | 2.1 | 1.9 | 6.7 | 6.4 | 12.0 | 11.5 |
| 8.10 | 0.0013 | 0.8 | 0.8 | 2.3 | 2.2 | 4.1 | 4.0 |
| 8.53 | 0.0002 | 0.1 | 0.1 | 0.3 | 0.3 | 0.5 | 0.5 |
| 9.14 | 0.0015 | 1.0 | 0.9 | 2.5 | 2.4 | 4.3 | 4.3 |
| 9.25 | 0.0013 | 0.9 | 0.8 | 2.2 | 2.1 | 3.8 | 3.7 |
| 9.90 | 0.0002 | 0.1 | 0.1 | 0.3 | 0.3 | 0.5 | 0.5 |
| 10.18 | 0.0001 | 0.1 | 0.1 | 0.2 | 0.2 | 0.3 | 0.3 |
| 10.60 | 0.0001 | 0.1 | 0.1 | 0.2 | 0.2 | 0.4 | 0.4 |
| 11.49 | 0.0002 | 0.1 | 0.1 | 0.3 | 0.3 | 0.5 | 0.5 |
| 11.87 | 0.0001 | 0.1 | 0.1 | 0.2 | 0.2 | 0.3 | 0.3 |
| 12.93 | 0.0002 | 0.2 | 0.2 | 0.3 | 0.3 | 0.5 | 0.6 |
| 13.42 | 0.0028 | 2.2 | 2.0 | 3.8 | 3.7 | 5.8 | 6.0 |
| 13.97 | 0.0008 | 0.6 | 0.6 | 1.1 | 1.1 | 1.6 | 1.7 |
| 14.12 | 0.0010 | 0.8 | 0.7 | 1.3 | 1.3 | 2.0 | 2.1 |
| 14.34 | 0.0008 | 0.7 | 0.6 | 1.1 | 1.1 | 1.6 | 1.7 |
| 15.45 | 0.0004 | 0.3 | 0.3 | 0.5 | 0.5 | 0.7 | 0.8 |
| 15.69 | 0.0027 | 2.2 | 2.0 | 3.3 | 3.3 | 4.8 | 5.1 |
| 15.99 | 0.0007 | 0.6 | 0.6 | 0.9 | 0.9 | 1.3 | 1.4 |
| 16.60 | 0.0003 | 0.2 | 0.2 | 0.3 | 0.3 | 0.5 | 0.5 |
| 16.79 | 0.0004 | 0.4 | 0.3 | 0.5 | 0.5 | 0.7 | 0.8 |
| 16.99 | 0.0009 | 0.8 | 0.7 | 1.1 | 1.1 | 1.6 | 1.7 |
| 17.50 | 0.0020 | 1.7 | 1.5 | 2.3 | 2.3 | 3.2 | 3.5 |
| 17.75 | 0.0017 | 1.4 | 1.3 | 1.9 | 2.0 | 2.7 | 2.9 |
| 17.97 | 0.0003 | 0.3 | 0.2 | 0.4 | 0.4 | 0.5 | 0.5 |
| 18.68 | 0.0010 | 0.8 | 0.8 | 1.1 | 1.1 | 1.5 | 1.6 |
| 18.94 | 0.0031 | 2.7 | 2.4 | 3.5 | 3.5 | 4.6 | 5.1 |
| 19.74 | 0.0044 | 3.9 | 3.5 | 4.9 | 5.0 | 6.3 | 7.1 |
| 20.13 | 0.0035 | 3.1 | 2.8 | 3.8 | 3.9 | 4.9 | 5.6 |
| 20.74 | 0.0079 | 7.0 | 6.5 | 8.5 | 8.8 | 10.8 | 12.3 |
| 21.06 | 0.0008 | 0.8 | 0.7 | 0.9 | 0.9 | 1.1 | 1.3 |
| 22.15 | 0.0001 | 0.1 | 0.1 | 0.1 | 0.1 | 0.2 | 0.2 |
| 22.44 | 0.0022 | 2.0 | 1.9 | 2.3 | 2.4 | 2.8 | 3.3 |
| 23.11 | 0.0002 | 0.2 | 0.2 | 0.2 | 0.3 | 0.3 | 0.3 |
| 23.11 | 0.0004 | 0.4 | 0.4 | 0.5 | 0.5 | 0.5 | 0.6 |
| 23.42 | 0.0001 | 0.1 | 0.1 | 0.1 | 0.2 | 0.2 | 0.2 |
| 23.61 | 0.0009 | 0.8 | 0.8 | 0.9 | 1.0 | 1.1 | 1.3 |
| 24.07 | 0.0002 | 0.2 | 0.2 | 0.2 | 0.2 | 0.2 | 0.3 |
| 24.73 | 0.0049 | 4.6 | 4.2 | 5.0 | 5.2 | 5.5 | 6.7 |
| 24.98 | 0.0155 | 14.5 | 13.3 | 15.5 | 16.2 | 17.1 | 21.0 |
| 25.45 | 0.0016 | 1.5 | 1.3 | 1.5 | 1.6 | 1.7 | 2.1 |
| 26.77 | 0.0027 | 2.6 | 2.4 | 2.6 | 2.8 | 2.8 | 3.5 |
| 27.40 | 0.0008 | 0.7 | 0.7 | 0.7 | 0.8 | 0.7 | 1.0 |
| 29.72 | 0.0398 | 38.9 | 36.1 | 37.9 | 40.2 | 36.0 | 47.5 |
| 43.49 | 0.0009 | 1.0 | 0.9 | 0.9 | 0.9 | 0.6 | 0.8 |
| 44.51 | 0.0002 | 0.2 | 0.2 | 0.2 | 0.2 | 0.2 | 0.2 |
| 45.33 | 0.0002 | 0.2 | 0.2 | 0.2 | 0.2 | 0.1 | 0.1 |
| 45.92 | 0.0018 | 1.9 | 1.8 | 1.7 | 1.7 | 1.2 | 1.6 |
| 46.73 | 0.0003 | 0.3 | 0.3 | 0.3 | 0.3 | 0.2 | 0.3 |
| 48.34 | 0.0001 | 0.2 | 0.1 | 0.1 | 0.1 | 0.1 | 0.1 |
| 49.93 | 0.0038 | 4.1 | 3.9 | 3.7 | 3.7 | 2.7 | 3.2 |
| 50.15 | 0.0020 | 2.1 | 2.0 | 1.9 | 1.9 | 1.4 | 1.6 |
| 54.46 | 0.0007 | 0.8 | 0.8 | 0.8 | 0.7 | 0.6 | 0.6 |
| 55.09 | 0.0005 | 0.6 | 0.6 | 0.5 | 0.5 | 0.4 | 0.4 |
| 55.74 | 0.0067 | 7.5 | 7.1 | 6.9 | 6.7 | 5.1 | 5.4 |
| 55.90 | 0.0139 | 15.6 | 14.7 | 14.3 | 13.8 | 10.6 | 11.2 |
| 56.64 | 0.0004 | 0.4 | 0.4 | 0.4 | 0.3 | 0.3 | 0.3 |
| 58.55 | 0.0007 | 0.7 | 0.7 | 0.7 | 0.7 | 0.5 | 0.5 |
| 86.80 | 0.0011 | 1.3 | 1.2 | 1.2 | 1.2 | 1.1 | 1.0 |
| 88.46 | 0.0004 | 0.5 | 0.5 | 0.5 | 0.5 | 0.5 | 0.4 |
| 89.78 | 0.0004 | 0.4 | 0.4 | 0.4 | 0.4 | 0.4 | 0.4 |
| 90.21 | 0.0013 | 1.5 | 1.5 | 1.5 | 1.4 | 1.4 | 1.3 |
| 90.65 | 0.0008 | 0.9 | 0.9 | 0.9 | 0.9 | 0.8 | 0.7 |
| 92.34 | 0.0016 | 1.9 | 1.8 | 1.9 | 1.8 | 1.7 | 1.6 |
| 93.92 | 0.0010 | 1.2 | 1.1 | 1.2 | 1.1 | 1.0 | 1.0 |
| 95.06 | 0.0205 | 24.9 | 23.9 | 24.6 | 23.5 | 22.5 | 20.9 |
| 95.86 | 0.0016 | 2.0 | 1.9 | 1.9 | 1.8 | 1.8 | 1.6 |
| 98.87 | 0.0003 | 0.3 | 0.3 | 0.3 | 0.3 | 0.3 | 0.3 |
| 99.07 | 0.0022 | 2.7 | 2.6 | 2.7 | 2.6 | 2.5 | 2.3 |
| 99.74 | 0.0036 | 4.4 | 4.2 | 4.4 | 4.2 | 4.0 | 3.8 |
| 99.93 | 0.0078 | 9.5 | 9.1 | 9.4 | 9.0 | 8.7 | 8.1 |
| 100.40 | 0.0015 | 1.8 | 1.7 | 1.8 | 1.7 | 1.7 | 1.6 |
| 101.01 | 0.0078 | 9.6 | 9.2 | 9.5 | 9.1 | 8.8 | 8.2 |
| Sum | 0.2426 | 223.3 | 208.0 | 357.5 | 346.3 | 496.5 | 497.4 |

Both edges move into the gap, so its shift is minus their sum. A band isn't parabolic over the whole sphere, so the sum is repeated with every mass halved and doubled, and the larger change is its error bar.

| T (K) | Shift of the gap (meV) | With the masses halved | Doubled | Error bar |
| --- | --- | --- | --- | --- |
| 0 | −431.3 | −357.6 | −500.4 | 73.8 |
| 300 | −703.8 | −614.8 | −721.7 | 89.0 |
| 600 | −994.0 | −917.9 | −916.4 | 77.5 |

Fröhlich's coupling constant, the sum of s e²k/2ħω averaged over directions, is 17.63 for holes and 15.14 for electrons with these masses. The carriers' calculation uses its own bands' thermally averaged masses and one effective phonon, so its constants differ.

### Thermal expansion

The expansion hasn't been calculated up to these temperatures, so the shifts are at a fixed lattice.

### Error bars and the sum

The sampling error is the standard error over the patterns. The error from the choice of levels is the difference from the wide groups' mean shifts, of −272.2 meV at 0 K, −430.4 meV at 300 K and −725.1 meV at 600 K. The error from the size is the difference between the two supercells' wide groups at 300 K, |−430.4 − (−263.4)| = 167.1 meV, or that difference's standard error of 58.4 meV if it is more. It includes the smaller supercell's sampling noise and its coarser sum over the electrons' wave vectors, and tests no direction in which the two are equally long. At another temperature it is multiplied by the ratio of the wide groups' shifts, capped at 2. The error from the amplitudes is the shift times |1/√r − 1| at 0 K, and times |1/r − 1| above.

| T (K) | Sampling (meV) | Choice of levels (meV) | Supercell's size, by the wider groups (meV) | Amplitudes (meV) | In quadrature (meV) | DFT's restoring work over the harmonic one |
| --- | --- | --- | --- | --- | --- | --- |
| 0 | 83.5 | 147.1 | 105.7 | 9.0 | 199.6 | 1.04 |
| 300 | 105.4 | 213.4 | 167.1 | 79.6 | 301.5 | 1.14 |
| 600 | 120.7 | 319.0 | 281.5 | 246.4 | 506.3 | 1.31 |

The parts add up as follows, and their bars in quadrature.

| T (K) | In the supercell (meV) | By longer polar waves (meV) | In all (meV) |
| --- | --- | --- | --- |
| 0 | −419 ± 200 | −431 ± 74 | −850 ± 213 |
| 300 | −644 ± 301 | −704 ± 89 | −1348 ± 314 |
| 600 | −1044 ± 506 | −994 ± 78 | −2038 ± 512 |

Between 300 and 600 K the slope is (−2038 − (−1348))/300 = −2.300 meV/K. The patterns' own slopes in the supercell are −1.185, −1.504 and −1.314 meV/K, with a standard error of 0.092. The errors from the levels, the size and the amplitudes change between those temperatures by 0.352, 0.381 and 0.556 meV/K, and all four in quadrature give ±0.766 meV/K.

If one phonon of energy E did it all, the supercell's shift would be A coth(E/2kT). A least-squares fit to the three temperatures gives A = −430.7 meV and E = 44.8 meV, and misses by at most 28.1 meV. Fitted one at a time, the patterns give 36.2, 42.2 and 53.7 meV, a standard error of 5.1. Fitted in the same way, the wider groups of levels give 41.3. The supercell's mean phonon has 38.3 meV.

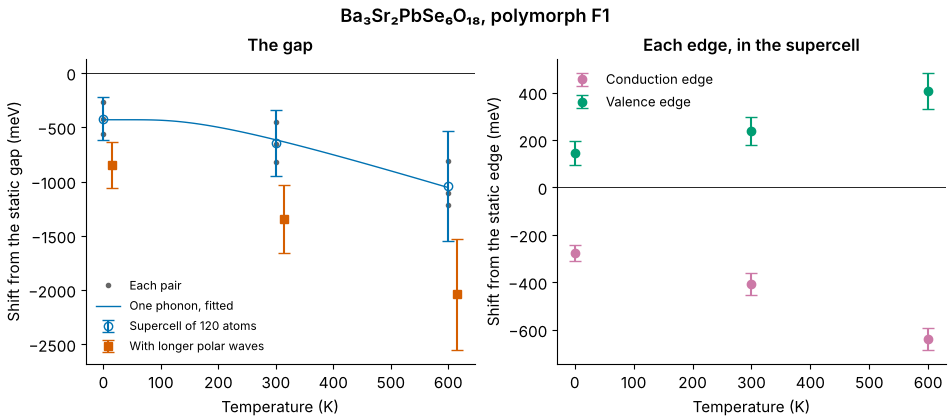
The gap's shift from its value with the atoms at rest, with its error bars (left), and each edge's shift in the main supercell, with its standard error (right). Points of one temperature are set a little apart.

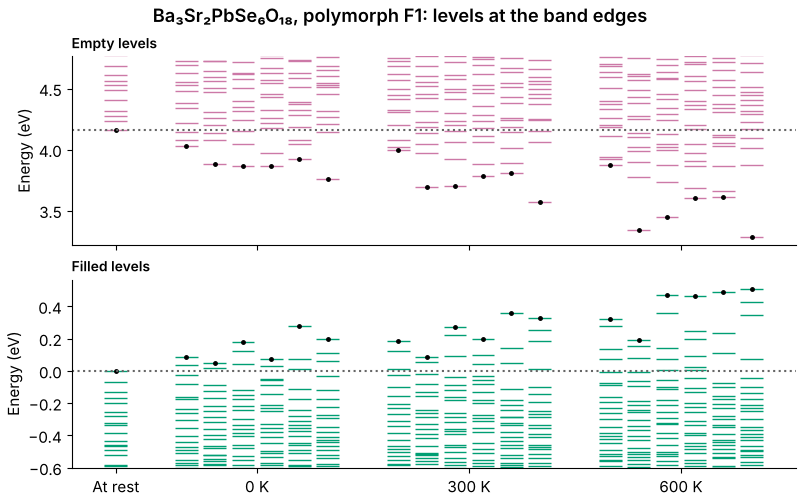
The levels at each band edge's wave vector in the main supercell, at rest and in each displaced arrangement that is used, measured from the highest filled level at rest. Black dots are the means that stand for the edges, and the dotted lines are those at rest.

### Limits

No bar covers the functional's error in the coupling. Self-trapping and spin–orbit coupling are left out. Each edge is followed at one wave vector, and another may pass it.

At 600 K DFT's restoring work is over 1.25 times the harmonic one. The amplitudes' error is then one-sided, towards a smaller shift.

Fröhlich's coupling constant is 17.6 for holes and 15.1 for electrons, from the masses at the very edges and summed over all polar phonons (thermally averaged masses and one effective phonon, as used for mobility, give other values). The longer polar waves are taken only to lowest order, which no bar covers.

The longer polar waves' part is for a free electron and a free hole, and would be smaller for a bound pair. Its bar is from halving and doubling the masses.

Thermal expansion is left out.

### Wall time and hardware

Phonons by finite displacements in PET-MAD, supercells of 120 and 60 atoms: 200 s of wall time on 16 virtual x86-64 CPUs (AMD EPYC), loading included
VASP, r²SCAN+rVV10, self-consistent supercell of 120 atoms: a median of 27 min of wall time each (10 to 37 over 19 runs, to the nearest minute), on 60 virtual x86-64 CPUs of shared hosts
VASP, r²SCAN+rVV10, self-consistent supercell of 60 atoms: a median of 4 min of wall time each (2 to 4 over 5 runs, to the nearest minute), on 60 virtual x86-64 CPUs of shared hosts

## Molecular dynamics of Ba3Sr2PbSe6O18, polymorph F1

Classical molecular dynamics in a learned interatomic potential, by velocity Verlet with stochastic rescaling of the velocities and of the cell, which sample the constant-temperature, constant-pressure ensemble. It asks whether the structure survives heat, where it melts, and how its atoms move. The nuclei are classical, which overstates the heat capacity and the expansion of light or stiffly bound atoms near room temperature, and understates their motion. The potential has no explicit electrons. The runs last tens of picoseconds in small boxes, so surviving them shows that nothing happens quickly, and says nothing of slow decomposition.

Polymorph F1 has several orderings. Those run were F1-1 (42%), F1-24 (29%) and F1-209 (22%), with the shares that they stand for at 300 K, by which the averages are weighted. No run is long enough for the orderings to come to equilibrium, so each keeps the one that it began with unless atoms are seen to move.

### Ordering F1-1

#### The box

Relaxed again in the learned potential, the cell has 60 atoms, with a = 8.660, b = 10.657 and c = 11.072 Å, α = 107.0°, β = 92.4° and γ = 98.1°. Its volume is 16.065 Å³ per atom, 0.7% less than in r²SCAN+rVV10. This is the smallest cell with its shortest edges, and all directions below refer to it.

| Atom | Element | x | y | z |
| --- | --- | --- | --- | --- |
| 1 | O | 0.3167 | 0.4527 | 0.3489 |
| 2 | O | 0.3521 | 0.8888 | 0.9709 |
| 3 | O | 0.6319 | 0.6028 | 0.2684 |
| 4 | O | 0.8665 | 0.3949 | 0.2285 |
| 5 | O | 0.1917 | 0.0472 | 0.1261 |
| 6 | O | 0.4820 | 0.7715 | 0.1974 |
| 7 | O | 0.0229 | 0.7039 | 0.3033 |
| 8 | O | 0.4747 | 0.2960 | 0.1939 |
| 9 | O | 0.6390 | 0.6153 | 0.0359 |
| 10 | O | 0.7801 | 0.9406 | 0.0889 |
| 11 | O | 0.1822 | 0.5491 | 0.1476 |
| 12 | O | 0.0505 | 0.7248 | 0.0742 |
| 13 | O | 0.6511 | 0.1188 | 0.0174 |
| 14 | O | 0.6819 | 0.5582 | 0.6363 |
| 15 | O | 0.9517 | 0.2744 | 0.9375 |
| 16 | O | 0.2148 | 0.0543 | 0.8894 |
| 17 | O | 0.5218 | 0.7200 | 0.7889 |
| 18 | O | 0.8117 | 0.4429 | 0.8617 |
| 19 | O | 0.3582 | 0.3730 | 0.9725 |
| 20 | O | 0.8049 | 0.9605 | 0.8598 |
| 21 | O | 0.9699 | 0.2860 | 0.7027 |
| 22 | O | 0.1103 | 0.6093 | 0.7576 |
| 23 | O | 0.5106 | 0.2153 | 0.8131 |
| 24 | O | 0.3804 | 0.3939 | 0.7433 |
| 25 | O | 0.9787 | 0.7838 | 0.6816 |
| 26 | O | 0.0124 | 0.2255 | 0.3052 |
| 27 | O | 0.3022 | 0.9326 | 0.5976 |
| 28 | O | 0.5388 | 0.7199 | 0.5513 |
| 29 | O | 0.8547 | 0.3851 | 0.4614 |
| 30 | O | 0.1515 | 0.1051 | 0.5281 |
| 31 | O | 0.6889 | 0.0353 | 0.6380 |
| 32 | O | 0.1398 | 0.6283 | 0.5282 |
| 33 | O | 0.3066 | 0.9480 | 0.3669 |
| 34 | O | 0.4437 | 0.2739 | 0.4226 |
| 35 | O | 0.8441 | 0.8796 | 0.4794 |
| 36 | O | 0.7166 | 0.0603 | 0.4099 |
| 37 | Se | 0.0100 | 0.6089 | 0.1506 |
| 38 | Se | 0.6551 | 0.7146 | 0.1878 |
| 39 | Se | 0.1798 | 0.9477 | 0.9750 |
| 40 | Se | 0.4865 | 0.3905 | 0.3472 |
| 41 | Se | 0.3405 | 0.2765 | 0.8185 |
| 42 | Se | 0.9838 | 0.3839 | 0.8546 |
| 43 | Se | 0.5092 | 0.6156 | 0.6394 |
| 44 | Se | 0.8212 | 0.0576 | 0.0136 |
| 45 | Se | 0.6748 | 0.9423 | 0.4838 |
| 46 | Se | 0.3236 | 0.0467 | 0.5193 |
| 47 | Se | 0.8405 | 0.2841 | 0.3102 |
| 48 | Se | 0.1512 | 0.7244 | 0.6804 |
| 49 | Sr | 0.3223 | 0.7037 | 0.3745 |
| 50 | Sr | 0.5021 | 0.9676 | 0.7943 |
| 51 | Sr | 0.6592 | 0.3680 | 0.0391 |
| 52 | Sr | 0.8375 | 0.6296 | 0.4568 |
| 53 | Ba | 0.3340 | 0.6273 | 0.9551 |
| 54 | Ba | 0.4972 | 0.0385 | 0.2079 |
| 55 | Ba | 0.6651 | 0.2938 | 0.6230 |
| 56 | Ba | 0.8282 | 0.7056 | 0.8746 |
| 57 | Ba | 0.0007 | 0.9616 | 0.2897 |
| 58 | Ba | 0.1617 | 0.3708 | 0.5411 |
| 59 | Pb | 0.1791 | 0.3067 | 0.1252 |
| 60 | Pb | 0.9809 | 0.0277 | 0.7072 |

It was repeated 2×2×2 times, which gives 480 atoms and a box 17.1 Å wide at its narrowest. The time step was 2 fs, set by the lightest atom.

#### Heating until it flows

Three independent runs began at 100 K and were heated at 20 K/ps at zero pressure, with the cell free to change size and shape. The first run's table has every element. Each row is a mean over 2 ps. An element's order is the projection of its 20 strongest Bragg amplitudes on those of the crystal at rest, Re Σ F(hkl) F₀(hkl)* / Σ |F₀(hkl)|². Vibration lowers it gently, and melting takes it to 0. Its move is the mean squared shift, in Å², of its atoms' mean positions since two rows before. The order counts as lost from where its mean over the atoms stays under 0.25, which sliding layers or turning groups can bring about too. The box flows from where every element's move stays over 1.5 Å².

| T (K) | Enthalpy (meV/atom) | V (Å³/atom) | O order | Se order | Sr order | Ba order | Pb order | Mean order | O move | Se move | Sr move | Ba move | Pb move |
| --- | --- | --- | --- | --- | --- | --- | --- | --- | --- | --- | --- | --- | --- |
| 120 | 0.0 | 16.168 | 0.97 | 0.99 | 0.99 | 0.99 | 0.99 | 0.98 | 0.00 | 0.00 | 0.00 | 0.00 | 0.00 |
| 160 | 9.3 | 16.194 | 0.96 | 0.99 | 0.99 | 0.99 | 0.99 | 0.98 | 0.00 | 0.00 | 0.00 | 0.00 | 0.00 |
| 200 | 20.5 | 16.236 | 0.95 | 0.99 | 0.99 | 0.99 | 0.99 | 0.97 | 0.00 | 0.00 | 0.00 | 0.00 | 0.00 |
| 240 | 31.6 | 16.280 | 0.95 | 0.98 | 0.99 | 0.99 | 0.99 | 0.96 | 0.00 | 0.00 | 0.00 | 0.00 | 0.00 |
| 280 | 42.0 | 16.341 | 0.94 | 0.98 | 0.98 | 0.99 | 0.99 | 0.96 | 0.00 | 0.00 | 0.00 | 0.00 | 0.00 |
| 320 | 54.5 | 16.385 | 0.93 | 0.98 | 0.98 | 0.98 | 0.98 | 0.95 | 0.00 | 0.00 | 0.00 | 0.00 | 0.00 |
| 360 | 62.2 | 16.463 | 0.92 | 0.98 | 0.98 | 0.98 | 0.99 | 0.94 | 0.00 | 0.00 | 0.00 | 0.00 | 0.00 |
| 400 | 71.6 | 16.557 | 0.91 | 0.97 | 0.98 | 0.98 | 0.98 | 0.94 | 0.00 | 0.00 | 0.00 | 0.00 | 0.00 |
| 440 | 80.6 | 16.490 | 0.91 | 0.97 | 0.98 | 0.98 | 0.98 | 0.93 | 0.00 | 0.00 | 0.00 | 0.00 | 0.00 |
| 480 | 97.4 | 16.668 | 0.89 | 0.96 | 0.97 | 0.97 | 0.98 | 0.92 | 0.00 | 0.00 | 0.00 | 0.00 | 0.00 |
| 520 | 104.9 | 16.560 | 0.88 | 0.96 | 0.97 | 0.97 | 0.97 | 0.92 | 0.00 | 0.00 | 0.00 | 0.00 | 0.00 |
| 560 | 117.9 | 16.655 | 0.88 | 0.96 | 0.96 | 0.97 | 0.97 | 0.91 | 0.00 | 0.00 | 0.00 | 0.00 | 0.00 |
| 600 | 133.0 | 16.764 | 0.86 | 0.95 | 0.96 | 0.96 | 0.97 | 0.90 | 0.00 | 0.00 | 0.00 | 0.00 | 0.00 |
| 640 | 139.6 | 16.690 | 0.85 | 0.95 | 0.96 | 0.96 | 0.97 | 0.90 | 0.00 | 0.00 | 0.00 | 0.00 | 0.00 |
| 680 | 147.1 | 16.761 | 0.85 | 0.95 | 0.96 | 0.96 | 0.97 | 0.89 | 0.00 | 0.00 | 0.00 | 0.00 | 0.00 |
| 720 | 160.5 | 16.915 | 0.83 | 0.95 | 0.95 | 0.96 | 0.97 | 0.88 | 0.00 | 0.00 | 0.00 | 0.00 | 0.00 |
| 760 | 167.2 | 16.882 | 0.83 | 0.94 | 0.95 | 0.96 | 0.96 | 0.88 | 0.00 | 0.00 | 0.00 | 0.00 | 0.00 |
| 800 | 185.5 | 17.025 | 0.81 | 0.94 | 0.95 | 0.95 | 0.96 | 0.86 | 0.00 | 0.00 | 0.00 | 0.00 | 0.01 |
| 840 | 193.8 | 17.120 | 0.79 | 0.93 | 0.94 | 0.95 | 0.96 | 0.85 | 0.00 | 0.00 | 0.00 | 0.00 | 0.00 |
| 880 | 202.6 | 17.040 | 0.79 | 0.93 | 0.94 | 0.94 | 0.95 | 0.85 | 0.01 | 0.00 | 0.00 | 0.00 | 0.01 |
| 920 | 217.0 | 17.244 | 0.78 | 0.93 | 0.94 | 0.94 | 0.95 | 0.84 | 0.01 | 0.00 | 0.01 | 0.00 | 0.01 |
| 960 | 228.4 | 17.072 | 0.77 | 0.92 | 0.94 | 0.94 | 0.95 | 0.83 | 0.01 | 0.00 | 0.00 | 0.00 | 0.01 |
| 1000 | 242.8 | 17.294 | 0.74 | 0.91 | 0.93 | 0.93 | 0.95 | 0.81 | 0.01 | 0.00 | 0.01 | 0.00 | 0.01 |
| 1040 | 259.9 | 17.500 | 0.71 | 0.91 | 0.92 | 0.92 | 0.95 | 0.80 | 0.01 | 0.00 | 0.01 | 0.01 | 0.01 |
| 1080 | 266.8 | 17.382 | 0.73 | 0.92 | 0.92 | 0.92 | 0.95 | 0.80 | 0.01 | 0.00 | 0.01 | 0.01 | 0.01 |
| 1120 | 275.8 | 17.389 | 0.72 | 0.91 | 0.92 | 0.92 | 0.95 | 0.80 | 0.02 | 0.01 | 0.01 | 0.01 | 0.01 |
| 1160 | 291.9 | 17.400 | 0.70 | 0.90 | 0.91 | 0.92 | 0.94 | 0.78 | 0.02 | 0.01 | 0.01 | 0.01 | 0.01 |
| 1200 | 300.9 | 17.627 | 0.68 | 0.89 | 0.90 | 0.92 | 0.93 | 0.77 | 0.04 | 0.01 | 0.01 | 0.01 | 0.02 |
| 1240 | 309.5 | 17.684 | 0.66 | 0.88 | 0.90 | 0.91 | 0.94 | 0.75 | 0.12 | 0.01 | 0.02 | 0.01 | 0.02 |
| 1280 | 330.2 | 17.873 | 0.63 | 0.87 | 0.89 | 0.90 | 0.92 | 0.73 | 0.14 | 0.01 | 0.02 | 0.01 | 0.02 |
| 1320 | 351.3 | 17.924 | 0.59 | 0.86 | 0.89 | 0.89 | 0.92 | 0.71 | 0.12 | 0.02 | 0.02 | 0.02 | 0.03 |
| 1360 | 359.3 | 18.098 | 0.58 | 0.84 | 0.87 | 0.88 | 0.91 | 0.69 | 0.40 | 0.02 | 0.03 | 0.02 | 0.05 |
| 1400 | 363.4 | 18.062 | 0.58 | 0.84 | 0.88 | 0.88 | 0.91 | 0.69 | 0.48 | 0.04 | 0.03 | 0.03 | 0.05 |
| 1440 | 383.4 | 18.389 | 0.53 | 0.83 | 0.85 | 0.86 | 0.91 | 0.66 | 0.46 | 0.03 | 0.03 | 0.03 | 0.05 |
| 1480 | 409.6 | 18.418 | 0.51 | 0.80 | 0.84 | 0.85 | 0.89 | 0.64 | 0.68 | 0.04 | 0.03 | 0.04 | 0.06 |
| 1520 | 420.2 | 18.458 | 0.48 | 0.80 | 0.84 | 0.85 | 0.90 | 0.62 | 0.87 | 0.05 | 0.06 | 0.05 | 0.08 |
| 1560 | 431.5 | 18.702 | 0.48 | 0.80 | 0.84 | 0.84 | 0.89 | 0.61 | 1.04 | 0.04 | 0.04 | 0.05 | 0.06 |
| 1600 | 446.5 | 18.806 | 0.44 | 0.77 | 0.83 | 0.83 | 0.87 | 0.59 | 1.15 | 0.06 | 0.07 | 0.05 | 0.13 |
| 1640 | 447.4 | 18.767 | 0.46 | 0.78 | 0.82 | 0.84 | 0.89 | 0.60 | 1.05 | 0.06 | 0.06 | 0.06 | 0.08 |
| 1680 | 458.2 | 18.600 | 0.46 | 0.79 | 0.83 | 0.85 | 0.88 | 0.60 | 0.77 | 0.06 | 0.08 | 0.06 | 0.09 |
| 1720 | 493.0 | 19.038 | 0.37 | 0.71 | 0.78 | 0.78 | 0.85 | 0.52 | 1.06 | 0.09 | 0.10 | 0.08 | 0.09 |
| 1760 | 508.9 | 19.160 | 0.31 | 0.66 | 0.75 | 0.75 | 0.84 | 0.47 | 1.89 | 0.14 | 0.15 | 0.12 | 0.19 |
| 1800 | 532.7 | 19.433 | 0.25 | 0.61 | 0.70 | 0.71 | 0.79 | 0.42 | 2.22 | 0.18 | 0.19 | 0.16 | 0.19 |
| 1840 | 554.9 | 19.525 | 0.22 | 0.58 | 0.70 | 0.67 | 0.78 | 0.39 | 2.37 | 0.23 | 0.28 | 0.25 | 0.28 |
| 1880 | 573.7 | 19.801 | 0.19 | 0.56 | 0.64 | 0.64 | 0.76 | 0.36 | 2.60 | 0.36 | 0.39 | 0.42 | 0.70 |
| 1920 | 607.5 | 20.095 | 0.15 | 0.47 | 0.55 | 0.59 | 0.73 | 0.30 | 3.09 | 0.46 | 0.66 | 0.46 | 0.57 |
| 1960 | 622.1 | 20.499 | 0.08 | 0.37 | 0.47 | 0.47 | 0.60 | 0.22 | 3.25 | 0.77 | 0.88 | 1.03 | 1.29 |
| 2000 | 632.6 | 20.730 | 0.09 | 0.35 | 0.45 | 0.44 | 0.62 | 0.22 | 3.57 | 1.07 | 1.28 | 0.96 | 1.42 |
| 2040 | 666.7 | 21.152 | 0.03 | 0.16 | 0.20 | 0.26 | 0.43 | 0.10 | 4.40 | 1.89 | 3.25 | 2.09 | 2.68 |
| 2080 | 689.6 | 21.618 | 0.00 | 0.08 | 0.08 | 0.10 | 0.22 | 0.04 | 6.06 | 3.60 | 5.43 | 4.92 | 5.53 |
| 2120 | 703.7 | 22.335 | -0.01 | 0.04 | 0.01 | 0.07 | 0.19 | 0.02 | 7.59 | 4.96 | 5.37 | 6.10 | 4.39 |
| 2160 | 714.4 | 21.999 | 0.00 | 0.01 | 0.00 | 0.01 | 0.13 | 0.01 | 9.56 | 6.69 | 6.97 | 7.68 | 5.94 |
| 2200 | 737.3 | 22.265 | 0.00 | 0.00 | 0.00 | 0.00 | 0.02 | 0.00 | 10.17 | 7.68 | 7.52 | 8.52 | 9.81 |
| 2240 | 756.4 | 23.078 | 0.01 | 0.00 | 0.00 | 0.02 | 0.00 | 0.00 | 8.92 | 6.72 | 8.24 | 7.82 | 8.48 |

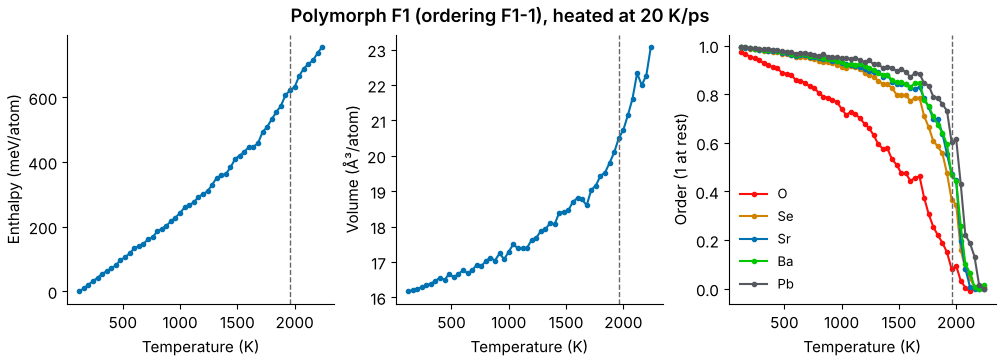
The enthalpy (from the first point), volume and each element's order as polymorph F1 (ordering F1-1) is heated at 20 K/ps in the learned potential. The dashed line, at 1960 K, is where the order's mean over the atoms falls under 0.25 for good.

Heated at 20 K/ps, the crystal lost its order at about 1960 K, and all its atoms flowed from about 2040 K. A perfect crystal with no surface superheats at this rate, so it would melt below where it flowed.

Another run, with the order's mean over the atoms, and the least move among the elements:

| T (K) | Enthalpy (meV/atom) | V (Å³/atom) | Mean order | Move |
| --- | --- | --- | --- | --- |
| 120 | 0.0 | 16.213 | 0.98 | 0.00 |
| 160 | 9.8 | 16.230 | 0.98 | 0.00 |
| 200 | 19.4 | 16.226 | 0.97 | 0.00 |
| 240 | 29.3 | 16.248 | 0.96 | 0.00 |
| 280 | 41.5 | 16.321 | 0.96 | 0.00 |
| 320 | 52.2 | 16.387 | 0.95 | 0.00 |
| 360 | 62.2 | 16.411 | 0.94 | 0.00 |
| 400 | 72.5 | 16.437 | 0.94 | 0.00 |
| 440 | 80.9 | 16.534 | 0.93 | 0.00 |
| 480 | 96.8 | 16.526 | 0.92 | 0.00 |
| 520 | 104.1 | 16.702 | 0.92 | 0.00 |
| 560 | 116.2 | 16.721 | 0.91 | 0.00 |
| 600 | 123.2 | 16.776 | 0.90 | 0.00 |
| 640 | 144.5 | 16.926 | 0.88 | 0.00 |
| 680 | 151.7 | 16.959 | 0.87 | 0.00 |
| 720 | 160.2 | 16.908 | 0.87 | 0.00 |
| 760 | 175.3 | 16.986 | 0.86 | 0.00 |
| 800 | 183.0 | 17.031 | 0.86 | 0.00 |
| 840 | 188.2 | 16.961 | 0.86 | 0.00 |
| 880 | 205.9 | 17.013 | 0.85 | 0.00 |
| 920 | 221.2 | 17.226 | 0.83 | 0.00 |
| 960 | 227.9 | 17.149 | 0.83 | 0.00 |
| 1000 | 235.0 | 17.119 | 0.83 | 0.00 |
| 1040 | 239.0 | 17.167 | 0.83 | 0.00 |
| 1080 | 267.8 | 17.458 | 0.81 | 0.00 |
| 1120 | 273.4 | 17.392 | 0.80 | 0.00 |
| 1160 | 282.1 | 17.321 | 0.79 | 0.00 |
| 1200 | 296.8 | 17.674 | 0.77 | 0.01 |
| 1240 | 316.6 | 17.801 | 0.75 | 0.01 |
| 1280 | 333.2 | 17.885 | 0.73 | 0.01 |
| 1320 | 331.2 | 17.829 | 0.74 | 0.01 |
| 1360 | 344.0 | 17.938 | 0.71 | 0.02 |
| 1400 | 360.9 | 18.195 | 0.68 | 0.01 |
| 1440 | 376.7 | 18.200 | 0.68 | 0.03 |
| 1480 | 400.2 | 18.318 | 0.65 | 0.03 |
| 1520 | 419.4 | 18.706 | 0.62 | 0.04 |
| 1560 | 441.1 | 18.642 | 0.60 | 0.06 |
| 1600 | 463.0 | 18.851 | 0.58 | 0.06 |
| 1640 | 489.6 | 19.245 | 0.47 | 0.11 |
| 1680 | 503.8 | 19.185 | 0.44 | 0.17 |
| 1720 | 509.9 | 19.332 | 0.46 | 0.19 |
| 1760 | 551.6 | 19.720 | 0.36 | 0.28 |
| 1800 | 578.7 | 19.644 | 0.37 | 0.25 |
| 1840 | 573.7 | 19.831 | 0.33 | 0.38 |
| 1880 | 581.7 | 19.948 | 0.30 | 0.39 |
| 1920 | 596.8 | 20.065 | 0.34 | 0.33 |
| 1960 | 602.3 | 20.483 | 0.29 | 0.68 |
| 2000 | 647.0 | 20.779 | 0.16 | 1.32 |
| 2040 | 671.7 | 21.738 | 0.06 | 3.27 |
| 2080 | 682.8 | 21.997 | 0.02 | 4.86 |
| 2120 | 710.2 | 22.245 | 0.01 | 5.08 |
| 2160 | 723.9 | 22.755 | 0.00 | 7.96 |
| 2200 | 735.8 | 22.925 | 0.00 | 10.73 |
| 2240 | 747.9 | 23.556 | 0.00 | 9.77 |

Another run, with the order's mean over the atoms, and the least move among the elements:

| T (K) | Enthalpy (meV/atom) | V (Å³/atom) | Mean order | Move |
| --- | --- | --- | --- | --- |
| 120 | 0.0 | 16.184 | 0.98 | 0.00 |
| 160 | 10.3 | 16.231 | 0.97 | 0.00 |
| 200 | 20.9 | 16.261 | 0.97 | 0.00 |
| 240 | 29.7 | 16.280 | 0.96 | 0.00 |
| 280 | 39.0 | 16.332 | 0.96 | 0.00 |
| 320 | 51.1 | 16.411 | 0.95 | 0.00 |
| 360 | 63.0 | 16.403 | 0.95 | 0.00 |
| 400 | 72.4 | 16.468 | 0.94 | 0.00 |
| 440 | 84.5 | 16.530 | 0.93 | 0.00 |
| 480 | 93.8 | 16.512 | 0.92 | 0.00 |
| 520 | 106.3 | 16.628 | 0.91 | 0.00 |
| 560 | 115.6 | 16.690 | 0.91 | 0.00 |
| 600 | 128.0 | 16.723 | 0.90 | 0.00 |
| 640 | 141.5 | 16.737 | 0.89 | 0.00 |
| 680 | 150.2 | 16.722 | 0.89 | 0.00 |
| 720 | 158.5 | 16.847 | 0.88 | 0.00 |
| 760 | 173.8 | 16.913 | 0.88 | 0.00 |
| 800 | 183.9 | 17.021 | 0.86 | 0.00 |
| 840 | 197.8 | 17.081 | 0.85 | 0.00 |
| 880 | 205.8 | 17.143 | 0.85 | 0.00 |
| 920 | 217.3 | 17.018 | 0.84 | 0.00 |
| 960 | 224.3 | 17.080 | 0.83 | 0.00 |
| 1000 | 234.3 | 17.145 | 0.83 | 0.00 |
| 1040 | 248.1 | 17.311 | 0.81 | 0.00 |
| 1080 | 263.3 | 17.402 | 0.80 | 0.00 |
| 1120 | 272.9 | 17.388 | 0.80 | 0.01 |
| 1160 | 278.4 | 17.368 | 0.80 | 0.00 |
| 1200 | 296.3 | 17.477 | 0.78 | 0.01 |
| 1240 | 317.8 | 17.841 | 0.74 | 0.01 |
| 1280 | 330.5 | 17.782 | 0.73 | 0.01 |
| 1320 | 344.3 | 17.849 | 0.73 | 0.01 |
| 1360 | 349.6 | 17.854 | 0.72 | 0.02 |
| 1400 | 358.4 | 17.944 | 0.70 | 0.02 |
| 1440 | 373.0 | 18.059 | 0.69 | 0.02 |
| 1480 | 396.3 | 18.074 | 0.67 | 0.03 |
| 1520 | 402.8 | 18.308 | 0.65 | 0.03 |
| 1560 | 419.6 | 18.378 | 0.62 | 0.03 |
| 1600 | 432.8 | 18.398 | 0.62 | 0.04 |
| 1640 | 451.8 | 18.746 | 0.59 | 0.04 |
| 1680 | 477.4 | 19.066 | 0.52 | 0.08 |
| 1720 | 500.4 | 19.186 | 0.48 | 0.10 |
| 1760 | 520.8 | 19.453 | 0.42 | 0.15 |
| 1800 | 534.1 | 19.696 | 0.37 | 0.24 |
| 1840 | 564.5 | 19.876 | 0.34 | 0.35 |
| 1880 | 572.4 | 19.904 | 0.34 | 0.35 |
| 1920 | 597.4 | 20.277 | 0.29 | 0.52 |
| 1960 | 603.5 | 20.369 | 0.26 | 0.52 |
| 2000 | 637.6 | 20.576 | 0.24 | 0.67 |
| 2040 | 643.6 | 20.975 | 0.15 | 1.53 |
| 2080 | 676.0 | 21.483 | 0.08 | 1.71 |
| 2120 | 700.7 | 21.992 | 0.04 | 3.37 |
| 2160 | 714.4 | 22.293 | 0.02 | 6.18 |
| 2200 | 751.5 | 23.582 | 0.01 | 6.84 |
| 2240 | 777.4 | 24.249 | 0.01 | 9.85 |
| 2280 | 794.5 | 24.361 | 0.00 | 11.79 |

Read in the same way, the runs give:

| Run | Order lost (K) | Flows (K) |
| --- | --- | --- |
| 1 | 1960 | 2040 |
| 2 | 2000 | 2040 |
| 3 | 2000 | 2040 |

Over 3 independent heating runs the order was lost at 1987 ± 20 K. That error is the runs' scatter, and leaves out the potential's own. It is the standard error of the mean, or half the step between rows if that is larger.

#### The crystal beside its own melt

A second copy of the box was melted, and cooled to 1440 K. That melt and the crystal were each followed there for 8 ps at zero pressure. The enthalpy is from the crystal at rest. Errors are from five blocks, and are doubled, since blocks so short are correlated.

|  | Enthalpy (meV/atom) | V (Å³/atom) |
| --- | --- | --- |
| Crystal | 417.6 ± 6.5 | 18.305 ± 0.104 |
| Melt | 535.2 ± 5.8 | 21.137 ± 0.238 |

So the heat of melting at that temperature is 535.2 − 417.6 = 118 ± 9 meV per atom, and the volume changes by 21.137/18.305 − 1 = 15%. A melt that is thick at that temperature may not have had time to settle, which those errors leave out.

A surface takes away the barrier to melting, so such a melt was stacked on a slab of the crystal 36.6 Å thick, cut across the a axis where that leaves the least dipole. That gave 1440 atoms, 58.1 Å long, with two interfaces of 483 Å². Copies settled for 4 ps at each temperature and then ran for 40 ps at zero pressure. Melting takes up heat and freezing gives it out, so the enthalpy shows which side grows. The table has it in meV per atom, from the mean of each run's first three values.

| Time (ps) | 1160 K | 1310 K | 1460 K | 1600 K | 1750 K | 1890 K |
| --- | --- | --- | --- | --- | --- | --- |
| 1 | 0.6 | -2.8 | 2.8 | 0.2 | -3.2 | -2.9 |
| 3 | 1.0 | 0.5 | -3.5 | 0.5 | 5.3 | 0.1 |
| 5 | -1.6 | 2.3 | 0.7 | -0.7 | -2.1 | 2.9 |
| 7 | -3.4 | -2.9 | -3.7 | -0.7 | 6.0 | 4.1 |
| 9 | -0.1 | 1.5 | 0.6 | -1.7 | 8.2 | 11.1 |
| 11 | -6.1 | -2.7 | 2.3 | 1.4 | 15.0 | 14.3 |
| 13 | 0.1 | -2.0 | 3.7 | -1.3 | 13.4 | 22.8 |
| 15 | 1.6 | 0.1 | 5.7 | 7.9 | 8.7 | 25.0 |
| 17 | 2.9 | 0.4 | 7.1 | 5.8 | 16.4 | 13.4 |
| 19 | 3.5 | 0.6 | 7.8 | -1.7 | 18.2 | 11.2 |
| 21 | -6.9 | 1.2 | 9.3 | 1.1 | 22.2 | 12.3 |
| 23 | 0.1 | -1.4 | 1.5 | 10.3 | 22.4 | 17.6 |
| 25 | -5.5 | -1.9 | 4.5 | 14.1 | 20.5 | 21.7 |
| 27 | -9.2 | -9.6 | 8.7 | 17.5 | 21.1 | 20.5 |
| 29 | -9.7 | -3.3 | 9.8 | 9.7 | 25.8 | 19.1 |
| 31 | -14.2 | -2.3 | 7.6 | 12.7 | 28.7 | 16.5 |
| 33 | -10.6 | -6.6 | 15.5 | 18.1 | 23.6 | 27.6 |
| 35 | -5.0 | -7.6 | 8.4 | 11.0 | 24.1 | 18.1 |
| 37 | -6.9 | -4.9 | 11.2 | 16.2 | 15.1 | 16.8 |
| 39 | -5.8 | -1.8 | 6.8 | 14.8 | 31.4 | 22.3 |

The mean of the last three values, over the heat of melting of 118 meV per atom, is the run's rise, which is about the share of the box that melted between those times. It misses what melted sooner, so it can be small in a hot run whose slab has gone. Its error is from the scatter between successive values, taken 1.6 times since they are correlated. The table also gives the share of each element's atoms in the slab that ended within 1.5 Å of where they began, and the share of the melt's atoms within 0.7 Å of the crystal's lattice, carried on beyond its faces, at the start and at the end. A run melts if its rise is over 6% and over twice its error. If instead no element kept 30% of its places, its slab counts as gone, by melting while it settled, provided that a colder run melted. Otherwise it has only left its places, as sliding would do too. It grows if half the melt ends on the lattice, or if the enthalpy fell by 6% and the share on the lattice rose by 10 points, since a cold melt also gives out heat by relaxing.

| T (K) | Rise (%) | O kept (%) | Se kept (%) | Sr kept (%) | Ba kept (%) | Pb kept (%) | Melt on the lattice (%) | Verdict |
| --- | --- | --- | --- | --- | --- | --- | --- | --- |
| 1160 | -5 ± 3 | 77 | 96 | 97 | 98 | 100 | 4 to 4 | steady |
| 1310 | -4 ± 3 | 46 | 88 | 84 | 86 | 91 | 4 to 4 | steady |
| 1460 | 7 ± 3 | 32 | 76 | 72 | 77 | 69 | 5 to 1 | melts |
| 1600 | 12 ± 4 | 14 | 53 | 59 | 54 | 53 | 3 to 5 | melts |
| 1750 | 20 ± 5 | 0 | 1 | 0 | 0 | 3 | 3 to 4 | melts |
| 1890 | 16 ± 4 | 1 | 1 | 0 | 0 | 0 | 4 to 1 | melts |

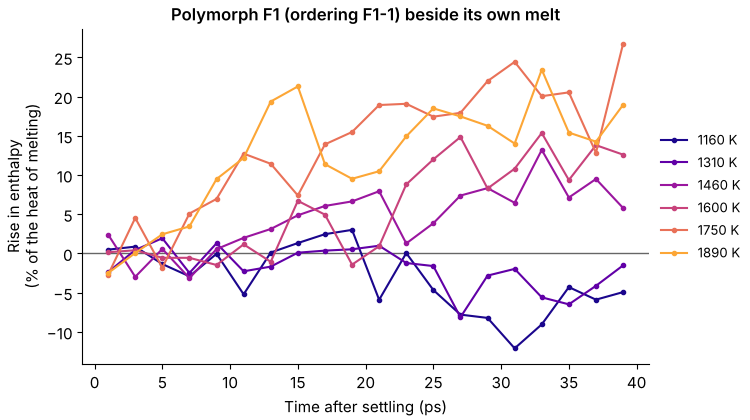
The enthalpy of a box of polymorph F1 (ordering F1-1) and its melt against time, at 6 temperatures, from each run's start and as a share of the heat of melting. A rising line is melting, and a falling one is growth or a relaxing melt. A level line is a slab that neither melts nor grows, or one that has already gone.

Beside its own melt it melted from 1460 K, and at 1310 K did not clearly melt in 40 ps. It was never seen to grow, so the melting point may be well below 1460 K, and below runs in which the slab stood. A complex crystal grows far more slowly than it melts, and a slab this thin can melt a little below the bulk. This is melting to a liquid of the same composition, and a real sample may first split into other compounds, which takes longer than any of these runs.

#### Runs at fixed temperatures

Independent runs began from the crystal at rest. Each settled for 10 ps and was measured for 20 ps at zero pressure, and then ran for 20 ps in its mean cell with a weak thermostat, so that the vibrations are undisturbed. The temperatures were chosen from the runs above. The enthalpy is measured from the crystal at rest, and errors are from five blocks.

| T set (K) | T found (K) | Enthalpy (meV/atom) | V (Å³/atom) | a (Å) | b (Å) | c (Å) | α (°) | β (°) | γ (°) |
| --- | --- | --- | --- | --- | --- | --- | --- | --- | --- |
| 300 | 298 | 78.1 ± 0.7 | 16.389 ± 0.013 | 8.738 ± 0.013 | 10.716 ± 0.005 | 11.116 ± 0.009 | 106.81 ± 0.05 | 92.29 ± 0.05 | 97.94 ± 0.07 |
| 550 | 540 | 143.2 ± 1.2 | 16.659 ± 0.013 | 8.787 ± 0.010 | 10.774 ± 0.007 | 11.141 ± 0.009 | 106.47 ± 0.06 | 92.23 ± 0.04 | 97.49 ± 0.05 |
| 825 | 833 | 226.4 ± 1.0 | 17.109 ± 0.015 | 8.911 ± 0.014 | 10.805 ± 0.013 | 11.229 ± 0.009 | 106.29 ± 0.18 | 91.82 ± 0.07 | 97.33 ± 0.16 |
| 1100 | 1121 | 309.6 ± 1.0 | 17.481 ± 0.016 | 8.985 ± 0.022 | 10.907 ± 0.012 | 11.237 ± 0.015 | 105.95 ± 0.14 | 92.27 ± 0.09 | 96.56 ± 0.11 |
| 1350 | 1343 | 386.8 ± 2.4 | 18.082 ± 0.047 | 9.195 ± 0.019 | 10.981 ± 0.019 | 11.238 ± 0.026 | 105.87 ± 0.14 | 91.54 ± 0.10 | 95.34 ± 0.18 |

A run that is still changing shows a drift. These are successive tenths of each measured stretch, as the enthalpy in meV per atom and V in Å³ per atom.

| Tenth | 300 K | 550 K | 825 K | 1100 K | 1350 K |
| --- | --- | --- | --- | --- | --- |
| 1 | 77.4, 16.379 | 142.7, 16.621 | 224.9, 17.066 | 310.1, 17.454 | 382.9, 17.930 |
| 2 | 79.8, 16.421 | 139.9, 16.627 | 223.5, 17.081 | 307.6, 17.483 | 376.7, 17.920 |
| 3 | 81.3, 16.431 | 142.4, 16.745 | 228.8, 17.152 | 309.8, 17.412 | 382.7, 17.984 |
| 4 | 80.1, 16.408 | 143.4, 16.616 | 226.2, 17.109 | 308.2, 17.509 | 389.4, 18.061 |
| 5 | 78.9, 16.335 | 141.5, 16.590 | 224.6, 17.080 | 308.8, 17.540 | 388.8, 18.132 |
| 6 | 75.5, 16.343 | 142.8, 16.686 | 223.3, 17.109 | 317.3, 17.531 | 384.9, 18.146 |
| 7 | 77.2, 16.373 | 143.4, 16.736 | 225.3, 17.064 | 311.8, 17.538 | 392.4, 18.098 |
| 8 | 78.4, 16.404 | 140.3, 16.660 | 228.3, 17.120 | 308.7, 17.350 | 396.8, 18.210 |
| 9 | 75.7, 16.383 | 146.7, 16.642 | 232.3, 17.188 | 309.4, 17.415 | 388.5, 18.122 |
| 10 | 76.9, 16.410 | 148.8, 16.669 | 226.7, 17.123 | 304.1, 17.579 | 384.4, 18.220 |

Straight lines were put through the runs at 300, 550 and 825 K. They take the two coldest runs, and further ones for as long as the framework stands, no element diffuses and the relaxed frame stays within 3 meV per atom of the coldest's (below). A line's slope is Σ (T − T̄) y / Σ (T − T̄)², where T is the temperature found and Σ (T − T̄)² = 143546 K². With y = ln V, the volume's expansion is 11.596/143546 = 81 ± 7 × 10⁻⁶/K. The same for a, b and c gives 37 ± 7, 15 ± 4 and 19 ± 5 × 10⁻⁶/K. With y the enthalpy in meV, the heat capacity is 39812/143546 = 0.2773 meV/K per atom, or 3.22 ± 0.05 k. The errors are from the blocks' errors, or from the points' scatter about the line where that is larger. These are means over that range with classical nuclei, and a classical harmonic crystal has exactly 3 k.

#### Whether it survives

The last frame of each run was relaxed at 0 K, cell and all. A crystal that only vibrated returns to its starting energy, one that gathered defects ends above it, and an end below it is a lower structure or distortion that this box can hold. The framework counts as standing if the order's mean over the atoms is over 0.2 and some element's is over 0.3.

| T (K) | O order | Se order | Sr order | Ba order | Pb order | Mean order | Relaxed energy (meV/atom) | Relaxed V (Å³/atom) | Atoms off their sites |
| --- | --- | --- | --- | --- | --- | --- | --- | --- | --- |
| 300 | 0.93 | 0.98 | 0.98 | 0.98 | 0.99 | 0.95 | 0.0 | 16.067 | 0 |
| 550 | 0.87 | 0.96 | 0.96 | 0.97 | 0.98 | 0.91 | 0.0 | 16.061 | 0 |
| 825 | 0.79 | 0.93 | 0.94 | 0.95 | 0.96 | 0.85 | 1.1 | 16.086 | 1 O, 1 Se |
| 1100 | 0.67 | 0.87 | 0.91 | 0.91 | 0.94 | 0.76 | 6.0 | 16.161 | 5 O, 4 Se |
| 1350 | 0.56 | 0.84 | 0.88 | 0.88 | 0.92 | 0.68 | 8.3 | 16.205 | 8 O, 5 Se |

The framework stood for 50 ps at 300, 550, 825, 1100 and 1350 K. Relaxed at 0 K, the last frame from 300 and 550 K returned to the starting structure. That from 1350 K ended 8.3 meV per atom above the starting structure, with 13 atoms more than 0.7 Å from any starting site of their element, and 825 and 1100 K gave a higher state too. O changed place at 1100 and 1350 K without travelling far, whether by hops, by groups that turn or by a part that slid.

#### Thermal motion

The atoms' paths were followed over the last 40 ps of each run.

The mean squared displacement of O, in Å²:

| Time (ps) | 300 K | 550 K | 825 K | 1100 K | 1350 K |
| --- | --- | --- | --- | --- | --- |
| 0.05 | 0.049 | 0.091 | 0.140 | 0.192 | 0.237 |
| 0.10 | 0.095 | 0.178 | 0.286 | 0.404 | 0.523 |
| 0.15 | 0.097 | 0.188 | 0.327 | 0.498 | 0.700 |
| 0.25 | 0.105 | 0.189 | 0.321 | 0.508 | 0.787 |
| 0.45 | 0.096 | 0.175 | 0.305 | 0.506 | 0.844 |
| 0.75 | 0.083 | 0.158 | 0.286 | 0.483 | 0.868 |
| 1.35 | 0.091 | 0.165 | 0.291 | 0.498 | 0.942 |
| 2.30 | 0.087 | 0.164 | 0.287 | 0.510 | 1.064 |
| 4.00 | 0.089 | 0.167 | 0.294 | 0.529 | 1.242 |
| 6.00 | 0.088 | 0.163 | 0.298 | 0.553 | 1.415 |
| 8.00 | 0.089 | 0.163 | 0.300 | 0.579 | 1.561 |
| 10.00 | 0.089 | 0.166 | 0.302 | 0.591 | 1.722 |
| 12.00 | 0.085 | 0.165 | 0.296 | 0.624 | 1.900 |
| 14.00 | 0.088 | 0.165 | 0.301 | 0.645 | 1.994 |
| 16.00 | 0.090 | 0.165 | 0.293 | 0.653 | 2.147 |

The mean squared displacement of Se, in Å²:

| Time (ps) | 300 K | 550 K | 825 K | 1100 K | 1350 K |
| --- | --- | --- | --- | --- | --- |
| 0.05 | 0.016 | 0.029 | 0.044 | 0.060 | 0.073 |
| 0.10 | 0.045 | 0.081 | 0.125 | 0.173 | 0.211 |
| 0.15 | 0.062 | 0.112 | 0.181 | 0.257 | 0.326 |
| 0.25 | 0.056 | 0.101 | 0.178 | 0.276 | 0.388 |
| 0.45 | 0.052 | 0.092 | 0.159 | 0.254 | 0.378 |
| 0.75 | 0.043 | 0.079 | 0.144 | 0.230 | 0.355 |
| 1.35 | 0.050 | 0.086 | 0.147 | 0.231 | 0.343 |
| 2.30 | 0.047 | 0.084 | 0.143 | 0.232 | 0.356 |
| 4.00 | 0.048 | 0.087 | 0.149 | 0.236 | 0.360 |
| 6.00 | 0.048 | 0.084 | 0.145 | 0.242 | 0.370 |
| 8.00 | 0.048 | 0.082 | 0.153 | 0.246 | 0.366 |
| 10.00 | 0.050 | 0.085 | 0.156 | 0.242 | 0.372 |
| 12.00 | 0.046 | 0.083 | 0.147 | 0.243 | 0.384 |
| 14.00 | 0.051 | 0.083 | 0.149 | 0.250 | 0.346 |
| 16.00 | 0.048 | 0.086 | 0.149 | 0.252 | 0.357 |

The mean squared displacement of Sr, in Å²:

| Time (ps) | 300 K | 550 K | 825 K | 1100 K | 1350 K |
| --- | --- | --- | --- | --- | --- |
| 0.05 | 0.019 | 0.035 | 0.053 | 0.071 | 0.085 |
| 0.10 | 0.055 | 0.100 | 0.155 | 0.208 | 0.252 |
| 0.15 | 0.077 | 0.139 | 0.224 | 0.306 | 0.380 |
| 0.25 | 0.075 | 0.134 | 0.230 | 0.336 | 0.459 |
| 0.45 | 0.064 | 0.109 | 0.191 | 0.297 | 0.436 |
| 0.75 | 0.057 | 0.105 | 0.186 | 0.284 | 0.426 |
| 1.35 | 0.064 | 0.109 | 0.185 | 0.281 | 0.412 |
| 2.30 | 0.060 | 0.107 | 0.183 | 0.279 | 0.422 |
| 4.00 | 0.063 | 0.114 | 0.187 | 0.284 | 0.429 |
| 6.00 | 0.061 | 0.110 | 0.193 | 0.275 | 0.430 |
| 8.00 | 0.063 | 0.106 | 0.187 | 0.284 | 0.427 |
| 10.00 | 0.062 | 0.108 | 0.188 | 0.297 | 0.427 |
| 12.00 | 0.059 | 0.109 | 0.188 | 0.276 | 0.441 |
| 14.00 | 0.065 | 0.106 | 0.193 | 0.284 | 0.401 |
| 16.00 | 0.063 | 0.108 | 0.175 | 0.285 | 0.418 |

The mean squared displacement of Ba, in Å²:

| Time (ps) | 300 K | 550 K | 825 K | 1100 K | 1350 K |
| --- | --- | --- | --- | --- | --- |
| 0.05 | 0.013 | 0.023 | 0.035 | 0.047 | 0.058 |
| 0.10 | 0.042 | 0.073 | 0.112 | 0.153 | 0.189 |
| 0.15 | 0.066 | 0.116 | 0.183 | 0.256 | 0.324 |
| 0.25 | 0.072 | 0.133 | 0.227 | 0.338 | 0.459 |
| 0.45 | 0.049 | 0.087 | 0.156 | 0.258 | 0.395 |
| 0.75 | 0.050 | 0.093 | 0.166 | 0.253 | 0.376 |
| 1.35 | 0.052 | 0.093 | 0.163 | 0.247 | 0.362 |
| 2.30 | 0.050 | 0.091 | 0.158 | 0.243 | 0.374 |
| 4.00 | 0.051 | 0.096 | 0.163 | 0.248 | 0.375 |
| 6.00 | 0.051 | 0.091 | 0.160 | 0.241 | 0.396 |
| 8.00 | 0.051 | 0.090 | 0.167 | 0.255 | 0.382 |
| 10.00 | 0.053 | 0.093 | 0.170 | 0.252 | 0.387 |
| 12.00 | 0.049 | 0.091 | 0.159 | 0.251 | 0.393 |
| 14.00 | 0.049 | 0.095 | 0.154 | 0.261 | 0.370 |
| 16.00 | 0.051 | 0.093 | 0.164 | 0.251 | 0.381 |

The mean squared displacement of Pb, in Å²:

| Time (ps) | 300 K | 550 K | 825 K | 1100 K | 1350 K |
| --- | --- | --- | --- | --- | --- |
| 0.05 | 0.009 | 0.016 | 0.024 | 0.034 | 0.039 |
| 0.10 | 0.033 | 0.057 | 0.086 | 0.120 | 0.138 |
| 0.15 | 0.065 | 0.109 | 0.166 | 0.232 | 0.268 |
| 0.25 | 0.121 | 0.202 | 0.313 | 0.444 | 0.518 |
| 0.45 | 0.122 | 0.202 | 0.342 | 0.521 | 0.666 |
| 0.75 | 0.057 | 0.101 | 0.174 | 0.296 | 0.457 |
| 1.35 | 0.092 | 0.146 | 0.238 | 0.370 | 0.503 |
| 2.30 | 0.082 | 0.142 | 0.229 | 0.367 | 0.516 |
| 4.00 | 0.089 | 0.149 | 0.232 | 0.375 | 0.487 |
| 6.00 | 0.087 | 0.138 | 0.242 | 0.354 | 0.525 |
| 8.00 | 0.085 | 0.131 | 0.247 | 0.358 | 0.502 |
| 10.00 | 0.084 | 0.150 | 0.244 | 0.389 | 0.474 |
| 12.00 | 0.084 | 0.145 | 0.241 | 0.373 | 0.530 |
| 14.00 | 0.083 | 0.142 | 0.234 | 0.401 | 0.527 |
| 16.00 | 0.083 | 0.132 | 0.214 | 0.370 | 0.480 |

U is the variance of an atom's position along one direction, for the atoms that kept to one site, with their mean position over each picosecond within 1 Å of it, and B = 8π²U is the thermal factor that diffraction would measure. Their errors are from the scatter among copies of one site, and from how far the run was off its temperature, and are doubled, since the copies don't move independently. The counts and the furthest move compare an atom's mean position in the last picosecond with that in the first, so they leave out vibration and fast turning. D is a sixth of the slope of the mean squared displacement, between a tenth and four tenths of the run. It is resolved if it's over three times its error, from resampling the atoms, and ten atoms went beyond 2 Å, or if it's over twice its error and five went beyond 6 Å. The element then diffuses if two went beyond 6 Å, and otherwise D is an upper limit. Short of that, it changes place if any atom went beyond 2 Å, and strays if over a quarter of its atoms didn't keep to one site. Otherwise it vibrates, off its site if half its atoms ended over 0.5 Å from any.

| T (K) | Element | Atoms | Kept one site | Median from a site (Å) | U (Å²) | B (Å²) | Over 2 Å | Over 6 Å | Furthest (Å) | D (cm²/s) | Verdict |
| --- | --- | --- | --- | --- | --- | --- | --- | --- | --- | --- | --- |
| 300 | O | 288 | 288 | 0.03 | 0.0148 ± 0.0002 | 1.16 ± 0.02 | 0 | 0 | 0.2 | not resolved | vibrates |
| 300 | Se | 96 | 96 | 0.02 | 0.0079 ± 0.0001 | 0.63 ± 0.01 | 0 | 0 | 0.1 | not resolved | vibrates |
| 300 | Sr | 32 | 32 | 0.03 | 0.0102 ± 0.0002 | 0.80 ± 0.02 | 0 | 0 | 0.1 | not resolved | vibrates |
| 300 | Ba | 48 | 48 | 0.02 | 0.0085 ± 0.0002 | 0.67 ± 0.01 | 0 | 0 | 0.1 | not resolved | vibrates |
| 300 | Pb | 16 | 16 | 0.05 | 0.0140 ± 0.0006 | 1.10 ± 0.05 | 0 | 0 | 0.1 | not resolved | vibrates |
| 550 | O | 288 | 288 | 0.05 | 0.0276 ± 0.0010 | 2.18 ± 0.08 | 0 | 0 | 0.3 | not resolved | vibrates |
| 550 | Se | 96 | 96 | 0.04 | 0.0143 ± 0.0005 | 1.13 ± 0.04 | 0 | 0 | 0.1 | not resolved | vibrates |
| 550 | Sr | 32 | 32 | 0.05 | 0.0182 ± 0.0007 | 1.44 ± 0.06 | 0 | 0 | 0.1 | not resolved | vibrates |
| 550 | Ba | 48 | 48 | 0.03 | 0.0154 ± 0.0006 | 1.22 ± 0.05 | 0 | 0 | 0.1 | not resolved | vibrates |
| 550 | Pb | 16 | 16 | 0.05 | 0.0237 ± 0.0010 | 1.87 ± 0.08 | 0 | 0 | 0.2 | not resolved | vibrates |
| 825 | O | 288 | 286 | 0.08 | 0.0481 ± 0.0010 | 3.80 ± 0.08 | 2 | 0 | 2.6 | not resolved | changes place |
| 825 | Se | 96 | 96 | 0.06 | 0.0247 ± 0.0007 | 1.95 ± 0.06 | 0 | 0 | 0.6 | not resolved | vibrates |
| 825 | Sr | 32 | 32 | 0.06 | 0.0313 ± 0.0008 | 2.47 ± 0.06 | 0 | 0 | 0.2 | not resolved | vibrates |
| 825 | Ba | 48 | 48 | 0.05 | 0.0267 ± 0.0007 | 2.11 ± 0.06 | 0 | 0 | 0.2 | not resolved | vibrates |
| 825 | Pb | 16 | 16 | 0.11 | 0.0395 ± 0.0015 | 3.12 ± 0.12 | 0 | 0 | 0.3 | not resolved | vibrates |
| 1100 | O | 288 | 254 | 0.14 | 0.0759 ± 0.0030 | 6.00 ± 0.24 | 18 | 0 | 2.7 | at most 1.79e-7 ± 4.89e-8 | changes place |
| 1100 | Se | 96 | 95 | 0.11 | 0.0403 ± 0.0021 | 3.18 ± 0.16 | 0 | 0 | 0.8 | not resolved | vibrates |
| 1100 | Sr | 32 | 32 | 0.14 | 0.0482 ± 0.0023 | 3.80 ± 0.18 | 0 | 0 | 0.4 | not resolved | vibrates |
| 1100 | Ba | 48 | 48 | 0.10 | 0.0423 ± 0.0019 | 3.34 ± 0.15 | 0 | 0 | 0.3 | not resolved | vibrates |
| 1100 | Pb | 16 | 16 | 0.14 | 0.0631 ± 0.0038 | 4.98 ± 0.30 | 0 | 0 | 0.6 | not resolved | vibrates |
| 1350 | O | 288 | 149 | 0.20 | 0.1134 ± 0.0022 | 8.96 ± 0.17 | 109 | 0 | 3.4 | at most 1.25e-6 ± 1.12e-7 | changes place |
| 1350 | Se | 96 | 92 | 0.15 | 0.0593 ± 0.0016 | 4.68 ± 0.13 | 0 | 0 | 1.0 | not resolved | vibrates |
| 1350 | Sr | 32 | 32 | 0.15 | 0.0711 ± 0.0019 | 5.61 ± 0.15 | 0 | 0 | 0.4 | not resolved | vibrates |
| 1350 | Ba | 48 | 48 | 0.14 | 0.0625 ± 0.0014 | 4.93 ± 0.11 | 0 | 0 | 0.3 | not resolved | vibrates |
| 1350 | Pb | 16 | 16 | 0.16 | 0.0858 ± 0.0033 | 6.77 ± 0.26 | 0 | 0 | 0.8 | not resolved | vibrates |

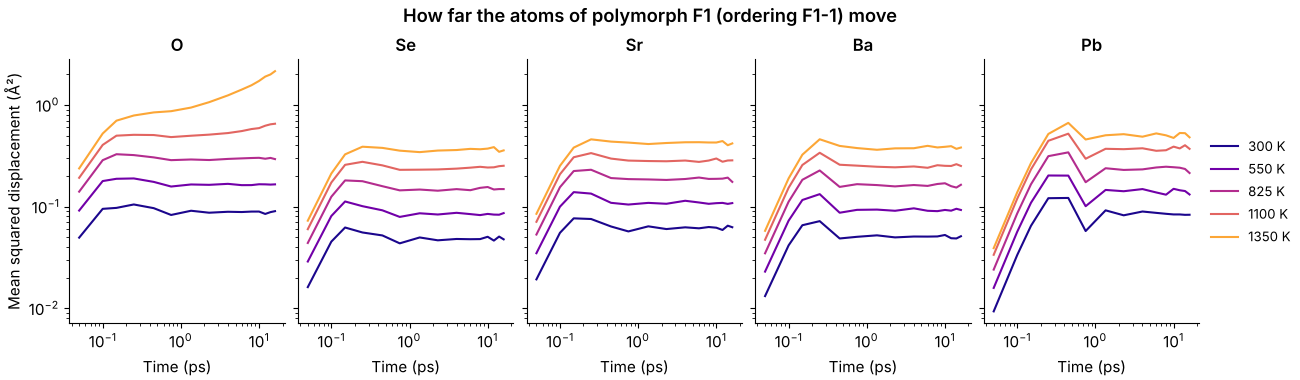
Each element's mean squared displacement against time in polymorph F1 (ordering F1-1), with no defects put in. A level line is bounded motion, such as vibration or a group's turning, and one that keeps rising is hopping, diffusion or the sliding of layers or chains.

#### Radial distributions

g(r) is the density of one element's atoms at a distance r from another's, over their mean density. It was gathered in the mean cell in steps of 0.05 Å, and is printed in steps of 0.1 Å from the first that isn't empty.

At 300 K:

| r (Å) | O–O | O–Se | O–Sr | O–Ba | O–Pb | Se–Se | Se–Sr | Se–Ba | Se–Pb | Sr–Sr | Sr–Ba | Sr–Pb | Ba–Ba | Ba–Pb | Pb–Pb |
| --- | --- | --- | --- | --- | --- | --- | --- | --- | --- | --- | --- | --- | --- | --- | --- |
| 1.55 | 0 | 0.02 | 0 | 0 | 0 | 0 | 0 | 0 | 0 | 0 | 0 | 0 | 0 | 0 | 0 |
| 1.65 | 0 | 13.12 | 0 | 0 | 0 | 0 | 0 | 0 | 0 | 0 | 0 | 0 | 0 | 0 | 0 |
| 1.75 | 0 | 9.52 | 0 | 0 | 0 | 0 | 0 | 0 | 0 | 0 | 0 | 0 | 0 | 0 | 0 |
| 1.85 | 0 | 0.03 | 0 | 0 | 0 | 0 | 0 | 0 | 0 | 0 | 0 | 0 | 0 | 0 | 0 |
| 1.95 | 0 | 0 | 0 | 0 | 0 | 0 | 0 | 0 | 0 | 0 | 0 | 0 | 0 | 0 | 0 |
| 2.05 | 0 | 0 | 0 | 0 | 0 | 0 | 0 | 0 | 0 | 0 | 0 | 0 | 0 | 0 | 0 |
| 2.15 | 0 | 0 | 0 | 0 | 0 | 0 | 0 | 0 | 0 | 0 | 0 | 0 | 0 | 0 | 0 |
| 2.25 | 0 | 0 | 0 | 0 | 0.09 | 0 | 0 | 0 | 0 | 0 | 0 | 0 | 0 | 0 | 0 |
| 2.35 | 0 | 0 | 0.14 | 0 | 0.90 | 0 | 0 | 0 | 0 | 0 | 0 | 0 | 0 | 0 | 0 |
| 2.45 | 0.11 | 0 | 1.76 | 0.02 | 2.77 | 0 | 0 | 0 | 0 | 0 | 0 | 0 | 0 | 0 | 0 |
| 2.55 | 1.97 | 0.02 | 5.75 | 0.49 | 4.38 | 0 | 0 | 0 | 0 | 0 | 0 | 0 | 0 | 0 | 0 |
| 2.65 | 3.43 | 0.13 | 6.89 | 2.94 | 4.65 | 0 | 0 | 0 | 0 | 0 | 0 | 0 | 0 | 0 | 0 |
| 2.75 | 0.94 | 0.36 | 4.96 | 6.34 | 3.82 | 0 | 0 | 0 | 0 | 0 | 0 | 0 | 0 | 0 | 0 |
| 2.85 | 0.53 | 0.59 | 2.58 | 6.53 | 2.81 | 0 | 0 | 0 | 0 | 0 | 0 | 0 | 0 | 0 | 0 |
| 2.95 | 0.93 | 0.63 | 1.30 | 4.06 | 2.06 | 0 | 0 | 0 | 0 | 0 | 0 | 0 | 0 | 0 | 0 |
| 3.05 | 1.14 | 0.51 | 0.87 | 2.04 | 1.29 | 0.01 | 0 | 0 | 0 | 0 | 0 | 0 | 0 | 0 | 0 |
| 3.15 | 1.30 | 0.37 | 0.63 | 0.98 | 0.90 | 0.07 | 0.01 | 0 | 0.08 | 0 | 0 | 0 | 0 | 0 | 0 |
| 3.25 | 1.50 | 0.54 | 0.47 | 0.40 | 0.70 | 0.80 | 0.34 | 0 | 0.77 | 0 | 0 | 0 | 0 | 0 | 0 |
| 3.35 | 1.57 | 0.92 | 0.33 | 0.16 | 0.58 | 2.50 | 1.85 | 0.27 | 2.05 | 0 | 0 | 0 | 0 | 0 | 0 |
| 3.45 | 1.44 | 1.29 | 0.22 | 0.04 | 0.32 | 3.63 | 4.58 | 2.48 | 3.25 | 0 | 0 | 0 | 0 | 0 | 0 |
| 3.55 | 1.13 | 1.30 | 0.14 | 0.01 | 0.17 | 2.63 | 6.55 | 6.20 | 5.48 | 0 | 0 | 0 | 0 | 0 | 0 |
| 3.65 | 0.76 | 1.06 | 0.05 | 0 | 0.10 | 1.01 | 8.37 | 7.57 | 8.15 | 0 | 0 | 0 | 0 | 0 | 0 |
| 3.75 | 0.63 | 0.81 | 0.04 | 0 | 0.04 | 0.20 | 7.87 | 6.84 | 7.73 | 0 | 0 | 0 | 0 | 0 | 0 |
| 3.85 | 0.62 | 0.53 | 0.06 | 0 | 0.08 | 0.04 | 3.82 | 5.71 | 4.53 | 0 | 0 | 0.02 | 0 | 0 | 0 |
| 3.95 | 0.75 | 0.41 | 0.17 | 0.01 | 0.22 | 0 | 0.91 | 3.16 | 1.59 | 0 | 0 | 0.06 | 0 | 0 | 0 |
| 4.05 | 0.99 | 0.70 | 0.36 | 0.04 | 0.32 | 0 | 0.13 | 0.73 | 0.40 | 0.06 | 0.01 | 0.55 | 0.01 | 0.02 | 0 |
| 4.15 | 1.20 | 1.37 | 0.44 | 0.15 | 0.40 | 0.03 | 0.01 | 0.14 | 0.05 | 0.69 | 0.08 | 2.27 | 0.11 | 0.10 | 0 |
| 4.25 | 1.33 | 1.89 | 0.25 | 0.33 | 0.28 | 0.28 | 0 | 0.01 | 0 | 2.11 | 0.69 | 5.38 | 0.86 | 1.21 | 0.05 |
| 4.35 | 1.28 | 1.98 | 0.31 | 0.55 | 0.37 | 0.84 | 0 | 0 | 0 | 3.60 | 3.21 | 6.32 | 2.57 | 3.31 | 0 |
| 4.45 | 1.13 | 1.82 | 0.84 | 0.84 | 0.80 | 1.28 | 0 | 0 | 0 | 2.82 | 6.81 | 4.39 | 5.02 | 6.28 | 0.64 |
| 4.55 | 1.02 | 1.41 | 1.83 | 1.39 | 1.44 | 1.16 | 0 | 0 | 0 | 2.46 | 7.80 | 2.31 | 5.48 | 6.37 | 1.65 |
| 4.65 | 0.91 | 0.93 | 2.52 | 2.12 | 2.20 | 1.18 | 0 | 0 | 0 | 2.91 | 4.88 | 1.93 | 4.98 | 4.29 | 2.90 |
| 4.75 | 0.85 | 0.65 | 2.49 | 2.36 | 2.54 | 0.94 | 0 | 0 | 0 | 3.43 | 1.71 | 2.51 | 3.63 | 2.37 | 3.59 |
| 4.85 | 0.82 | 0.60 | 2.17 | 2.02 | 2.53 | 0.43 | 0 | 0 | 0 | 2.78 | 0.25 | 2.02 | 1.67 | 1.09 | 3.38 |
| 4.95 | 0.92 | 0.63 | 1.71 | 1.70 | 2.15 | 0.12 | 0 | 0 | 0 | 1.54 | 0.02 | 1.15 | 0.52 | 0.25 | 2.43 |
| 5.05 | 1.10 | 0.79 | 1.25 | 1.49 | 1.42 | 0 | 0 | 0 | 0 | 0.59 | 0 | 0.39 | 0.04 | 0.03 | 1.81 |
| 5.15 | 1.17 | 0.93 | 0.85 | 1.27 | 0.85 | 0.01 | 0.01 | 0 | 0.02 | 0.16 | 0 | 0.28 | 0.03 | 0 | 0.41 |
| 5.25 | 1.22 | 0.87 | 0.68 | 1.07 | 0.54 | 0.14 | 0.03 | 0 | 0.17 | 0.18 | 0 | 0.52 | 0.14 | 0 | 0.14 |
| 5.35 | 1.27 | 0.74 | 0.66 | 0.89 | 0.44 | 0.82 | 0.20 | 0.03 | 0.44 | 0.36 | 0 | 1.47 | 0.59 | 0 | 0 |
| 5.45 | 1.34 | 0.86 | 0.54 | 0.62 | 0.40 | 2.39 | 0.45 | 0.14 | 0.70 | 1.03 | 0 | 2.61 | 1.69 | 0 | 0 |
| 5.55 | 1.25 | 1.17 | 0.40 | 0.37 | 0.38 | 4.18 | 0.69 | 0.44 | 0.55 | 1.49 | 0 | 3.12 | 2.53 | 0 | 0 |
| 5.65 | 0.99 | 1.47 | 0.25 | 0.31 | 0.36 | 4.29 | 0.54 | 0.81 | 0.28 | 1.62 | 0 | 2.59 | 2.15 | 0 | 0 |
| 5.75 | 0.71 | 1.60 | 0.34 | 0.42 | 0.43 | 3.59 | 0.33 | 1.05 | 0.17 | 0.98 | 0 | 1.41 | 1.02 | 0 | 0 |
| 5.85 | 0.58 | 1.60 | 0.65 | 0.57 | 0.63 | 2.65 | 0.45 | 0.90 | 0.40 | 0.47 | 0 | 0.63 | 0.22 | 0 | 0 |
| 5.95 | 0.48 | 1.50 | 1.03 | 0.65 | 0.97 | 1.51 | 0.80 | 0.47 | 0.93 | 0.11 | 0 | 0.10 | 0.03 | 0 | 0 |

At 550 K:

| r (Å) | O–O | O–Se | O–Sr | O–Ba | O–Pb | Se–Se | Se–Sr | Se–Ba | Se–Pb | Sr–Sr | Sr–Ba | Sr–Pb | Ba–Ba | Ba–Pb | Pb–Pb |
| --- | --- | --- | --- | --- | --- | --- | --- | --- | --- | --- | --- | --- | --- | --- | --- |
| 1.55 | 0 | 0.15 | 0 | 0 | 0 | 0 | 0 | 0 | 0 | 0 | 0 | 0 | 0 | 0 | 0 |
| 1.65 | 0 | 12.17 | 0 | 0 | 0 | 0 | 0 | 0 | 0 | 0 | 0 | 0 | 0 | 0 | 0 |
| 1.75 | 0 | 10.38 | 0 | 0 | 0 | 0 | 0 | 0 | 0 | 0 | 0 | 0 | 0 | 0 | 0 |
| 1.85 | 0 | 0.30 | 0 | 0 | 0 | 0 | 0 | 0 | 0 | 0 | 0 | 0 | 0 | 0 | 0 |
| 1.95 | 0 | 0 | 0 | 0 | 0 | 0 | 0 | 0 | 0 | 0 | 0 | 0 | 0 | 0 | 0 |
| 2.05 | 0 | 0 | 0 | 0 | 0 | 0 | 0 | 0 | 0 | 0 | 0 | 0 | 0 | 0 | 0 |
| 2.15 | 0 | 0 | 0 | 0 | 0.02 | 0 | 0 | 0 | 0 | 0 | 0 | 0 | 0 | 0 | 0 |
| 2.25 | 0 | 0 | 0.05 | 0 | 0.32 | 0 | 0 | 0 | 0 | 0 | 0 | 0 | 0 | 0 | 0 |
| 2.35 | 0.01 | 0 | 0.61 | 0.01 | 1.40 | 0 | 0 | 0 | 0 | 0 | 0 | 0 | 0 | 0 | 0 |
| 2.45 | 0.34 | 0 | 2.76 | 0.17 | 2.76 | 0 | 0 | 0 | 0 | 0 | 0 | 0 | 0 | 0 | 0 |
| 2.55 | 1.96 | 0.03 | 5.05 | 1.21 | 4.07 | 0 | 0 | 0 | 0 | 0 | 0 | 0 | 0 | 0 | 0 |
| 2.65 | 2.79 | 0.14 | 5.50 | 3.49 | 4.04 | 0 | 0 | 0 | 0 | 0 | 0 | 0 | 0 | 0 | 0 |
| 2.75 | 1.39 | 0.30 | 4.36 | 5.11 | 3.44 | 0 | 0 | 0 | 0 | 0 | 0 | 0 | 0 | 0 | 0 |
| 2.85 | 0.71 | 0.48 | 2.85 | 5.19 | 2.87 | 0 | 0 | 0 | 0 | 0 | 0 | 0 | 0 | 0 | 0 |
| 2.95 | 0.83 | 0.56 | 1.75 | 3.94 | 2.10 | 0 | 0 | 0 | 0 | 0 | 0 | 0 | 0 | 0 | 0 |
| 3.05 | 1.09 | 0.58 | 1.08 | 2.33 | 1.45 | 0.03 | 0 | 0 | 0 | 0 | 0 | 0 | 0 | 0 | 0 |
| 3.15 | 1.27 | 0.55 | 0.71 | 1.38 | 1.03 | 0.31 | 0.09 | 0 | 0.17 | 0 | 0 | 0 | 0 | 0 | 0 |
| 3.25 | 1.36 | 0.65 | 0.47 | 0.68 | 0.73 | 0.92 | 0.69 | 0.08 | 0.87 | 0 | 0 | 0 | 0 | 0 | 0 |
| 3.35 | 1.35 | 0.82 | 0.39 | 0.37 | 0.51 | 2.00 | 2.12 | 0.64 | 2.14 | 0 | 0 | 0 | 0 | 0 | 0 |
| 3.45 | 1.28 | 1.07 | 0.26 | 0.18 | 0.36 | 2.72 | 4.15 | 2.57 | 3.62 | 0 | 0 | 0 | 0 | 0 | 0 |
| 3.55 | 1.15 | 1.11 | 0.22 | 0.08 | 0.29 | 2.46 | 5.85 | 5.30 | 5.30 | 0 | 0 | 0 | 0 | 0 | 0 |
| 3.65 | 0.93 | 1.00 | 0.13 | 0.03 | 0.18 | 1.52 | 7.34 | 6.63 | 6.81 | 0 | 0 | 0 | 0 | 0 | 0 |
| 3.75 | 0.79 | 0.80 | 0.10 | 0.01 | 0.15 | 0.65 | 6.80 | 6.75 | 6.42 | 0 | 0 | 0 | 0 | 0 | 0 |
| 3.85 | 0.76 | 0.66 | 0.13 | 0.01 | 0.13 | 0.23 | 4.44 | 5.69 | 4.51 | 0 | 0 | 0.03 | 0 | 0 | 0 |
| 3.95 | 0.80 | 0.65 | 0.20 | 0.03 | 0.22 | 0.04 | 2.20 | 3.51 | 2.63 | 0.02 | 0.01 | 0.24 | 0.01 | 0 | 0 |
| 4.05 | 0.97 | 0.85 | 0.30 | 0.08 | 0.32 | 0.02 | 0.69 | 1.53 | 1.27 | 0.44 | 0.06 | 1.10 | 0.05 | 0.05 | 0 |
| 4.15 | 1.09 | 1.26 | 0.36 | 0.17 | 0.33 | 0.07 | 0.19 | 0.50 | 0.40 | 0.85 | 0.36 | 2.34 | 0.26 | 0.52 | 0 |
| 4.25 | 1.20 | 1.67 | 0.36 | 0.31 | 0.41 | 0.37 | 0.03 | 0.12 | 0.12 | 1.79 | 1.34 | 4.29 | 1.01 | 1.46 | 0 |
| 4.35 | 1.20 | 1.84 | 0.55 | 0.55 | 0.50 | 0.75 | 0 | 0.02 | 0.03 | 2.30 | 3.05 | 4.81 | 2.20 | 3.17 | 0 |
| 4.45 | 1.20 | 1.76 | 0.98 | 0.85 | 0.90 | 1.02 | 0 | 0 | 0 | 2.90 | 5.67 | 4.34 | 3.99 | 5.48 | 0.55 |
| 4.55 | 1.10 | 1.46 | 1.48 | 1.27 | 1.38 | 1.16 | 0 | 0 | 0 | 2.79 | 6.12 | 3.26 | 4.97 | 5.29 | 1.73 |
| 4.65 | 0.99 | 1.07 | 2.08 | 1.77 | 1.83 | 1.11 | 0 | 0 | 0 | 3.10 | 4.86 | 2.51 | 4.77 | 4.45 | 2.21 |
| 4.75 | 0.90 | 0.81 | 2.12 | 2.08 | 2.22 | 0.90 | 0 | 0 | 0 | 2.55 | 2.66 | 2.27 | 3.90 | 2.84 | 2.95 |
| 4.85 | 0.89 | 0.65 | 2.18 | 2.11 | 2.26 | 0.55 | 0 | 0 | 0 | 2.57 | 1.08 | 1.70 | 2.17 | 1.44 | 3.12 |
| 4.95 | 0.94 | 0.67 | 1.88 | 1.90 | 2.00 | 0.26 | 0 | 0 | 0 | 2.04 | 0.37 | 1.29 | 1.16 | 0.58 | 2.44 |
| 5.05 | 1.02 | 0.79 | 1.46 | 1.63 | 1.57 | 0.08 | 0 | 0 | 0.01 | 1.21 | 0.08 | 0.81 | 0.35 | 0.20 | 1.88 |
| 5.15 | 1.11 | 0.88 | 1.05 | 1.30 | 1.13 | 0.09 | 0.02 | 0 | 0.07 | 0.59 | 0.01 | 0.83 | 0.21 | 0.08 | 1.46 |
| 5.25 | 1.18 | 0.87 | 0.76 | 1.05 | 0.82 | 0.30 | 0.08 | 0.01 | 0.16 | 0.37 | 0.01 | 0.89 | 0.30 | 0.01 | 0.40 |
| 5.35 | 1.22 | 0.83 | 0.63 | 0.84 | 0.53 | 0.98 | 0.18 | 0.05 | 0.32 | 0.58 | 0 | 1.47 | 0.77 | 0 | 0.14 |
| 5.45 | 1.24 | 0.91 | 0.55 | 0.64 | 0.43 | 2.10 | 0.34 | 0.17 | 0.47 | 1.05 | 0 | 1.86 | 1.47 | 0 | 0.07 |
| 5.55 | 1.18 | 1.09 | 0.44 | 0.50 | 0.43 | 3.30 | 0.50 | 0.36 | 0.46 | 1.22 | 0 | 2.48 | 1.84 | 0 | 0 |
| 5.65 | 1.04 | 1.30 | 0.39 | 0.44 | 0.45 | 3.82 | 0.53 | 0.65 | 0.46 | 1.16 | 0 | 2.06 | 1.88 | 0 | 0 |
| 5.75 | 0.84 | 1.45 | 0.48 | 0.46 | 0.50 | 3.60 | 0.54 | 0.89 | 0.38 | 0.95 | 0 | 1.76 | 1.17 | 0 | 0 |
| 5.85 | 0.66 | 1.50 | 0.63 | 0.54 | 0.65 | 2.90 | 0.58 | 0.87 | 0.51 | 0.70 | 0 | 1.07 | 0.61 | 0 | 0 |
| 5.95 | 0.56 | 1.51 | 0.82 | 0.64 | 0.77 | 1.82 | 0.70 | 0.64 | 0.78 | 0.26 | 0.02 | 0.55 | 0.28 | 0.02 | 0 |

At 825 K:

| r (Å) | O–O | O–Se | O–Sr | O–Ba | O–Pb | Se–Se | Se–Sr | Se–Ba | Se–Pb | Sr–Sr | Sr–Ba | Sr–Pb | Ba–Ba | Ba–Pb | Pb–Pb |
| --- | --- | --- | --- | --- | --- | --- | --- | --- | --- | --- | --- | --- | --- | --- | --- |
| 1.55 | 0 | 0.45 | 0 | 0 | 0 | 0 | 0 | 0 | 0 | 0 | 0 | 0 | 0 | 0 | 0 |
| 1.65 | 0 | 11.68 | 0 | 0 | 0 | 0 | 0 | 0 | 0 | 0 | 0 | 0 | 0 | 0 | 0 |
| 1.75 | 0 | 10.40 | 0 | 0 | 0 | 0 | 0 | 0 | 0 | 0 | 0 | 0 | 0 | 0 | 0 |
| 1.85 | 0 | 0.96 | 0 | 0 | 0 | 0 | 0 | 0 | 0 | 0 | 0 | 0 | 0 | 0 | 0 |
| 1.95 | 0 | 0.03 | 0 | 0 | 0 | 0 | 0 | 0 | 0 | 0 | 0 | 0 | 0 | 0 | 0 |
| 2.05 | 0 | 0 | 0 | 0 | 0.01 | 0 | 0 | 0 | 0 | 0 | 0 | 0 | 0 | 0 | 0 |
| 2.15 | 0 | 0 | 0.01 | 0 | 0.16 | 0 | 0 | 0 | 0 | 0 | 0 | 0 | 0 | 0 | 0 |
| 2.25 | 0 | 0 | 0.23 | 0 | 0.77 | 0 | 0 | 0 | 0 | 0 | 0 | 0 | 0 | 0 | 0 |
| 2.35 | 0.06 | 0 | 1.10 | 0.04 | 1.92 | 0 | 0 | 0 | 0 | 0 | 0 | 0 | 0 | 0 | 0 |
| 2.45 | 0.53 | 0.01 | 3.02 | 0.44 | 3.03 | 0 | 0 | 0 | 0 | 0 | 0 | 0 | 0 | 0 | 0 |
| 2.55 | 1.83 | 0.05 | 4.48 | 1.61 | 3.46 | 0 | 0 | 0 | 0 | 0 | 0 | 0 | 0 | 0 | 0 |
| 2.65 | 2.46 | 0.15 | 4.65 | 3.36 | 3.22 | 0 | 0 | 0 | 0 | 0 | 0 | 0 | 0 | 0 | 0 |
| 2.75 | 1.64 | 0.29 | 4.02 | 4.45 | 3.16 | 0 | 0 | 0 | 0 | 0 | 0 | 0 | 0 | 0 | 0 |
| 2.85 | 0.88 | 0.42 | 2.85 | 4.35 | 2.48 | 0 | 0 | 0 | 0 | 0 | 0 | 0 | 0 | 0 | 0 |
| 2.95 | 0.83 | 0.51 | 1.90 | 3.57 | 1.93 | 0.02 | 0 | 0 | 0.01 | 0 | 0 | 0 | 0 | 0 | 0 |
| 3.05 | 1.02 | 0.56 | 1.26 | 2.52 | 1.64 | 0.07 | 0.03 | 0 | 0.07 | 0 | 0 | 0 | 0 | 0 | 0 |
| 3.15 | 1.17 | 0.58 | 0.83 | 1.68 | 1.15 | 0.33 | 0.23 | 0.03 | 0.33 | 0 | 0 | 0 | 0 | 0 | 0 |
| 3.25 | 1.21 | 0.63 | 0.61 | 1.00 | 0.85 | 0.77 | 0.98 | 0.16 | 1.28 | 0 | 0 | 0 | 0 | 0 | 0 |
| 3.35 | 1.27 | 0.76 | 0.48 | 0.61 | 0.73 | 1.40 | 2.24 | 0.83 | 2.28 | 0 | 0 | 0 | 0 | 0 | 0 |
| 3.45 | 1.20 | 0.85 | 0.35 | 0.39 | 0.48 | 2.06 | 3.65 | 2.44 | 3.78 | 0 | 0 | 0 | 0 | 0 | 0 |
| 3.55 | 1.09 | 0.92 | 0.27 | 0.20 | 0.37 | 2.10 | 5.29 | 4.54 | 4.87 | 0 | 0 | 0 | 0 | 0 | 0 |
| 3.65 | 0.98 | 0.95 | 0.19 | 0.13 | 0.25 | 1.80 | 6.26 | 5.64 | 5.53 | 0 | 0 | 0.06 | 0 | 0 | 0 |
| 3.75 | 0.89 | 0.84 | 0.17 | 0.07 | 0.20 | 1.25 | 5.80 | 5.85 | 5.19 | 0 | 0 | 0.04 | 0 | 0 | 0 |
| 3.85 | 0.85 | 0.82 | 0.17 | 0.05 | 0.22 | 0.64 | 4.70 | 5.62 | 4.12 | 0.07 | 0 | 0.17 | 0.01 | 0.03 | 0 |
| 3.95 | 0.89 | 0.83 | 0.21 | 0.07 | 0.25 | 0.30 | 3.12 | 3.94 | 2.99 | 0.15 | 0.05 | 0.65 | 0.03 | 0.12 | 0 |
| 4.05 | 0.95 | 0.96 | 0.27 | 0.11 | 0.33 | 0.15 | 1.55 | 2.46 | 2.00 | 0.56 | 0.19 | 1.42 | 0.13 | 0.34 | 0 |
| 4.15 | 1.04 | 1.21 | 0.37 | 0.18 | 0.37 | 0.20 | 0.67 | 1.20 | 1.25 | 0.95 | 0.57 | 2.38 | 0.43 | 0.72 | 0.06 |
| 4.25 | 1.11 | 1.47 | 0.52 | 0.32 | 0.49 | 0.40 | 0.30 | 0.57 | 0.62 | 1.77 | 1.66 | 3.46 | 1.05 | 1.78 | 0.23 |
| 4.35 | 1.16 | 1.63 | 0.67 | 0.53 | 0.62 | 0.65 | 0.11 | 0.19 | 0.22 | 1.94 | 2.86 | 3.74 | 2.01 | 2.75 | 0.16 |
| 4.45 | 1.15 | 1.62 | 1.01 | 0.83 | 0.97 | 0.96 | 0.03 | 0.07 | 0.09 | 2.29 | 4.49 | 3.96 | 3.25 | 4.02 | 0.72 |
| 4.55 | 1.13 | 1.50 | 1.33 | 1.14 | 1.25 | 1.06 | 0.01 | 0.02 | 0.04 | 2.72 | 4.57 | 3.09 | 3.84 | 4.63 | 0.74 |
| 4.65 | 1.05 | 1.26 | 1.64 | 1.50 | 1.63 | 0.95 | 0.01 | 0.01 | 0.02 | 2.50 | 4.55 | 2.23 | 4.29 | 4.11 | 2.03 |
| 4.75 | 1.01 | 1.02 | 1.90 | 1.80 | 1.97 | 0.83 | 0 | 0 | 0 | 2.68 | 3.58 | 2.24 | 3.48 | 3.26 | 2.22 |
| 4.85 | 0.97 | 0.80 | 1.97 | 1.95 | 1.95 | 0.62 | 0.01 | 0 | 0.02 | 2.37 | 1.98 | 1.93 | 2.92 | 2.01 | 1.74 |
| 4.95 | 0.96 | 0.75 | 1.85 | 1.87 | 1.85 | 0.40 | 0.02 | 0 | 0.01 | 2.11 | 0.98 | 1.54 | 1.77 | 1.21 | 2.04 |
| 5.05 | 1.01 | 0.76 | 1.61 | 1.70 | 1.61 | 0.25 | 0.03 | 0.01 | 0.04 | 1.52 | 0.32 | 1.29 | 1.20 | 0.54 | 2.24 |
| 5.15 | 1.04 | 0.83 | 1.26 | 1.47 | 1.34 | 0.27 | 0.06 | 0.01 | 0.11 | 1.12 | 0.16 | 1.25 | 0.68 | 0.30 | 1.35 |
| 5.25 | 1.10 | 0.88 | 1.00 | 1.22 | 0.99 | 0.46 | 0.09 | 0.02 | 0.17 | 0.76 | 0.03 | 1.49 | 0.67 | 0.07 | 1.48 |
| 5.35 | 1.16 | 0.90 | 0.74 | 0.94 | 0.77 | 1.05 | 0.18 | 0.09 | 0.24 | 0.83 | 0.01 | 1.56 | 0.81 | 0.05 | 0.79 |
| 5.45 | 1.18 | 0.95 | 0.60 | 0.74 | 0.58 | 1.80 | 0.25 | 0.17 | 0.39 | 0.82 | 0 | 1.68 | 1.18 | 0.01 | 0.48 |
| 5.55 | 1.15 | 1.04 | 0.51 | 0.61 | 0.54 | 2.61 | 0.43 | 0.34 | 0.48 | 1.06 | 0 | 2.01 | 1.44 | 0 | 0.23 |
| 5.65 | 1.06 | 1.14 | 0.46 | 0.51 | 0.50 | 3.22 | 0.45 | 0.51 | 0.43 | 0.98 | 0 | 1.92 | 1.36 | 0 | 0.13 |
| 5.75 | 0.92 | 1.26 | 0.52 | 0.51 | 0.52 | 3.23 | 0.55 | 0.72 | 0.50 | 0.89 | 0 | 1.74 | 1.36 | 0 | 0.12 |
| 5.85 | 0.77 | 1.36 | 0.63 | 0.56 | 0.61 | 2.82 | 0.55 | 0.74 | 0.54 | 0.76 | 0.01 | 1.23 | 0.90 | 0.01 | 0 |
| 5.95 | 0.67 | 1.37 | 0.72 | 0.59 | 0.69 | 2.21 | 0.57 | 0.69 | 0.59 | 0.44 | 0.04 | 0.74 | 0.52 | 0.04 | 0 |

At 1100 K:

| r (Å) | O–O | O–Se | O–Sr | O–Ba | O–Pb | Se–Se | Se–Sr | Se–Ba | Se–Pb | Sr–Sr | Sr–Ba | Sr–Pb | Ba–Ba | Ba–Pb | Pb–Pb |
| --- | --- | --- | --- | --- | --- | --- | --- | --- | --- | --- | --- | --- | --- | --- | --- |
| 1.55 | 0 | 0.98 | 0 | 0 | 0 | 0 | 0 | 0 | 0 | 0 | 0 | 0 | 0 | 0 | 0 |
| 1.65 | 0 | 11.27 | 0 | 0 | 0 | 0 | 0 | 0 | 0 | 0 | 0 | 0 | 0 | 0 | 0 |
| 1.75 | 0 | 9.94 | 0 | 0 | 0 | 0 | 0 | 0 | 0 | 0 | 0 | 0 | 0 | 0 | 0 |
| 1.85 | 0 | 1.67 | 0 | 0 | 0 | 0 | 0 | 0 | 0 | 0 | 0 | 0 | 0 | 0 | 0 |
| 1.95 | 0 | 0.09 | 0 | 0 | 0 | 0 | 0 | 0 | 0 | 0 | 0 | 0 | 0 | 0 | 0 |
| 2.05 | 0 | 0 | 0 | 0 | 0.07 | 0 | 0 | 0 | 0 | 0 | 0 | 0 | 0 | 0 | 0 |
| 2.15 | 0 | 0 | 0.06 | 0 | 0.47 | 0 | 0 | 0 | 0 | 0 | 0 | 0 | 0 | 0 | 0 |
| 2.25 | 0.01 | 0 | 0.45 | 0.02 | 1.29 | 0 | 0 | 0 | 0 | 0 | 0 | 0 | 0 | 0 | 0 |
| 2.35 | 0.14 | 0.01 | 1.71 | 0.15 | 2.15 | 0 | 0 | 0 | 0 | 0 | 0 | 0 | 0 | 0 | 0 |
| 2.45 | 0.72 | 0.02 | 3.21 | 0.91 | 2.90 | 0 | 0 | 0 | 0 | 0 | 0 | 0 | 0 | 0 | 0 |
| 2.55 | 1.76 | 0.07 | 4.16 | 2.08 | 3.21 | 0 | 0 | 0 | 0 | 0 | 0 | 0 | 0 | 0 | 0 |
| 2.65 | 2.27 | 0.14 | 4.07 | 3.37 | 2.88 | 0 | 0 | 0 | 0 | 0 | 0 | 0 | 0 | 0 | 0 |
| 2.75 | 1.71 | 0.24 | 3.41 | 3.94 | 2.57 | 0 | 0 | 0 | 0 | 0 | 0 | 0 | 0 | 0 | 0 |
| 2.85 | 1.08 | 0.36 | 2.61 | 3.66 | 2.14 | 0 | 0 | 0 | 0.02 | 0 | 0 | 0 | 0 | 0 | 0 |
| 2.95 | 0.88 | 0.45 | 1.90 | 3.11 | 1.75 | 0.02 | 0.02 | 0.01 | 0.03 | 0 | 0 | 0 | 0 | 0 | 0 |
| 3.05 | 0.95 | 0.56 | 1.36 | 2.29 | 1.43 | 0.11 | 0.17 | 0.02 | 0.27 | 0 | 0 | 0 | 0 | 0 | 0 |
| 3.15 | 1.04 | 0.61 | 0.94 | 1.69 | 1.10 | 0.39 | 0.48 | 0.08 | 0.84 | 0 | 0 | 0 | 0 | 0 | 0 |
| 3.25 | 1.11 | 0.68 | 0.69 | 1.19 | 0.97 | 0.78 | 1.18 | 0.41 | 1.61 | 0 | 0 | 0 | 0 | 0 | 0 |
| 3.35 | 1.12 | 0.70 | 0.51 | 0.83 | 0.77 | 1.29 | 2.58 | 1.24 | 2.74 | 0 | 0 | 0 | 0 | 0 | 0 |
| 3.45 | 1.09 | 0.79 | 0.39 | 0.57 | 0.59 | 1.58 | 3.70 | 2.46 | 3.84 | 0 | 0 | 0.02 | 0 | 0 | 0 |
| 3.55 | 1.09 | 0.84 | 0.33 | 0.38 | 0.49 | 1.64 | 4.47 | 3.80 | 4.75 | 0 | 0 | 0 | 0 | 0 | 0 |
| 3.65 | 1.03 | 0.83 | 0.28 | 0.28 | 0.39 | 1.58 | 5.32 | 4.95 | 4.46 | 0.02 | 0 | 0 | 0 | 0 | 0 |
| 3.75 | 0.95 | 0.84 | 0.28 | 0.19 | 0.28 | 1.37 | 5.31 | 5.27 | 4.49 | 0 | 0.01 | 0.18 | 0 | 0.04 | 0.08 |
| 3.85 | 0.96 | 0.85 | 0.28 | 0.17 | 0.31 | 0.96 | 4.32 | 4.78 | 3.80 | 0.04 | 0.05 | 0.30 | 0 | 0.12 | 0 |
| 3.95 | 0.94 | 0.95 | 0.30 | 0.17 | 0.31 | 0.62 | 3.14 | 3.88 | 2.65 | 0.25 | 0.13 | 1.18 | 0.04 | 0.16 | 0 |
| 4.05 | 0.98 | 1.07 | 0.38 | 0.21 | 0.41 | 0.42 | 2.08 | 2.81 | 2.15 | 0.46 | 0.39 | 1.53 | 0.30 | 0.46 | 0 |
| 4.15 | 0.99 | 1.21 | 0.43 | 0.27 | 0.53 | 0.41 | 1.20 | 1.81 | 1.49 | 0.97 | 0.95 | 2.54 | 0.61 | 1.24 | 0.18 |
| 4.25 | 1.06 | 1.40 | 0.55 | 0.38 | 0.67 | 0.47 | 0.66 | 1.09 | 0.92 | 1.51 | 1.61 | 2.93 | 1.08 | 1.66 | 0.17 |
| 4.35 | 1.06 | 1.49 | 0.75 | 0.57 | 0.83 | 0.63 | 0.33 | 0.56 | 0.51 | 1.98 | 2.65 | 3.07 | 1.87 | 2.81 | 0.44 |
| 4.45 | 1.12 | 1.50 | 0.96 | 0.75 | 1.02 | 0.75 | 0.20 | 0.29 | 0.38 | 2.35 | 3.48 | 3.16 | 2.88 | 3.37 | 0.68 |
| 4.55 | 1.09 | 1.39 | 1.24 | 1.07 | 1.19 | 0.83 | 0.10 | 0.13 | 0.18 | 2.62 | 4.00 | 2.92 | 3.67 | 3.63 | 0.95 |
| 4.65 | 1.07 | 1.24 | 1.53 | 1.31 | 1.42 | 0.80 | 0.06 | 0.07 | 0.07 | 2.37 | 3.91 | 2.47 | 3.62 | 3.17 | 1.93 |
| 4.75 | 1.04 | 1.09 | 1.69 | 1.59 | 1.63 | 0.78 | 0.03 | 0.03 | 0.05 | 2.46 | 3.20 | 2.37 | 3.19 | 2.70 | 1.67 |
| 4.85 | 1.03 | 0.96 | 1.76 | 1.73 | 1.73 | 0.71 | 0.04 | 0.01 | 0.04 | 2.19 | 2.48 | 2.03 | 2.86 | 2.57 | 1.02 |
| 4.95 | 0.99 | 0.89 | 1.71 | 1.73 | 1.68 | 0.50 | 0.04 | 0.01 | 0.04 | 1.86 | 1.53 | 1.82 | 2.14 | 1.76 | 1.49 |
| 5.05 | 1.03 | 0.86 | 1.58 | 1.66 | 1.49 | 0.46 | 0.05 | 0.01 | 0.09 | 1.60 | 0.88 | 1.54 | 1.59 | 1.04 | 2.08 |
| 5.15 | 1.08 | 0.90 | 1.30 | 1.48 | 1.27 | 0.53 | 0.09 | 0.03 | 0.11 | 1.30 | 0.51 | 1.45 | 1.15 | 0.70 | 1.34 |
| 5.25 | 1.10 | 0.91 | 1.08 | 1.22 | 1.08 | 0.79 | 0.14 | 0.04 | 0.17 | 1.25 | 0.21 | 1.16 | 1.00 | 0.37 | 1.40 |
| 5.35 | 1.11 | 0.95 | 0.88 | 1.01 | 0.92 | 1.12 | 0.20 | 0.10 | 0.21 | 1.06 | 0.11 | 1.56 | 1.03 | 0.19 | 0.87 |
| 5.45 | 1.11 | 0.97 | 0.69 | 0.83 | 0.80 | 1.69 | 0.24 | 0.19 | 0.34 | 1.04 | 0.04 | 1.60 | 1.00 | 0.08 | 1.16 |
| 5.55 | 1.08 | 1.04 | 0.60 | 0.70 | 0.70 | 2.28 | 0.35 | 0.27 | 0.36 | 1.01 | 0.03 | 1.58 | 1.04 | 0.05 | 0.54 |
| 5.65 | 1.04 | 1.11 | 0.58 | 0.61 | 0.63 | 2.60 | 0.39 | 0.46 | 0.47 | 0.92 | 0.02 | 1.69 | 1.06 | 0.01 | 0.46 |
| 5.75 | 0.95 | 1.18 | 0.59 | 0.61 | 0.63 | 2.73 | 0.48 | 0.55 | 0.50 | 0.92 | 0.02 | 1.55 | 1.15 | 0.02 | 0.09 |
| 5.85 | 0.86 | 1.25 | 0.64 | 0.63 | 0.60 | 2.60 | 0.56 | 0.64 | 0.53 | 0.62 | 0.04 | 1.32 | 0.97 | 0.03 | 0.06 |
| 5.95 | 0.77 | 1.27 | 0.68 | 0.63 | 0.65 | 2.15 | 0.65 | 0.67 | 0.71 | 0.54 | 0.04 | 1.02 | 0.71 | 0.09 | 0.06 |

At 1350 K:

| r (Å) | O–O | O–Se | O–Sr | O–Ba | O–Pb | Se–Se | Se–Sr | Se–Ba | Se–Pb | Sr–Sr | Sr–Ba | Sr–Pb | Ba–Ba | Ba–Pb | Pb–Pb |
| --- | --- | --- | --- | --- | --- | --- | --- | --- | --- | --- | --- | --- | --- | --- | --- |
| 1.55 | 0 | 1.31 | 0 | 0 | 0 | 0 | 0 | 0 | 0 | 0 | 0 | 0 | 0 | 0 | 0 |
| 1.65 | 0 | 10.93 | 0 | 0 | 0 | 0 | 0 | 0 | 0 | 0 | 0 | 0 | 0 | 0 | 0 |
| 1.75 | 0 | 10.02 | 0 | 0 | 0 | 0 | 0 | 0 | 0 | 0 | 0 | 0 | 0 | 0 | 0 |
| 1.85 | 0 | 2.19 | 0 | 0 | 0 | 0 | 0 | 0 | 0 | 0 | 0 | 0 | 0 | 0 | 0 |
| 1.95 | 0 | 0.22 | 0 | 0 | 0.01 | 0 | 0 | 0 | 0 | 0 | 0 | 0 | 0 | 0 | 0 |
| 2.05 | 0 | 0.01 | 0.01 | 0 | 0.17 | 0 | 0 | 0 | 0 | 0 | 0 | 0 | 0 | 0 | 0 |
| 2.15 | 0 | 0 | 0.14 | 0.01 | 0.57 | 0 | 0 | 0 | 0 | 0 | 0 | 0 | 0 | 0 | 0 |
| 2.25 | 0.03 | 0 | 0.78 | 0.06 | 1.49 | 0 | 0 | 0 | 0 | 0 | 0 | 0 | 0 | 0 | 0 |
| 2.35 | 0.22 | 0.01 | 1.94 | 0.36 | 2.52 | 0 | 0 | 0 | 0 | 0 | 0 | 0 | 0 | 0 | 0 |
| 2.45 | 0.86 | 0.03 | 3.32 | 1.16 | 2.84 | 0 | 0 | 0 | 0 | 0 | 0 | 0 | 0 | 0 | 0 |
| 2.55 | 1.72 | 0.07 | 3.93 | 2.30 | 2.84 | 0 | 0 | 0 | 0 | 0 | 0 | 0 | 0 | 0 | 0 |
| 2.65 | 2.13 | 0.13 | 3.60 | 3.09 | 2.77 | 0 | 0 | 0 | 0 | 0 | 0 | 0 | 0 | 0 | 0 |
| 2.75 | 1.74 | 0.22 | 3.05 | 3.41 | 2.36 | 0 | 0.01 | 0 | 0 | 0 | 0 | 0 | 0 | 0 | 0 |
| 2.85 | 1.19 | 0.33 | 2.39 | 3.35 | 1.97 | 0.01 | 0.01 | 0 | 0.01 | 0 | 0 | 0 | 0 | 0 | 0 |
| 2.95 | 0.89 | 0.40 | 1.88 | 2.83 | 1.55 | 0.03 | 0.03 | 0 | 0.06 | 0 | 0 | 0 | 0 | 0 | 0 |
| 3.05 | 0.90 | 0.50 | 1.30 | 2.23 | 1.46 | 0.11 | 0.15 | 0.04 | 0.28 | 0 | 0 | 0 | 0 | 0 | 0 |
| 3.15 | 0.96 | 0.52 | 1.11 | 1.72 | 1.20 | 0.30 | 0.64 | 0.18 | 0.96 | 0 | 0 | 0 | 0 | 0 | 0 |
| 3.25 | 1.01 | 0.59 | 0.79 | 1.28 | 0.96 | 0.66 | 1.35 | 0.61 | 1.79 | 0 | 0 | 0 | 0 | 0 | 0 |
| 3.35 | 1.04 | 0.64 | 0.63 | 0.96 | 0.75 | 0.92 | 2.29 | 1.27 | 2.80 | 0 | 0 | 0 | 0 | 0 | 0 |
| 3.45 | 1.06 | 0.70 | 0.49 | 0.67 | 0.68 | 1.21 | 3.62 | 2.42 | 3.47 | 0 | 0 | 0 | 0 | 0 | 0 |
| 3.55 | 1.00 | 0.73 | 0.42 | 0.53 | 0.50 | 1.35 | 4.16 | 3.52 | 4.08 | 0 | 0 | 0.06 | 0 | 0.01 | 0 |
| 3.65 | 1.02 | 0.77 | 0.36 | 0.44 | 0.48 | 1.42 | 4.71 | 4.43 | 4.12 | 0.06 | 0 | 0.08 | 0 | 0.01 | 0 |
| 3.75 | 0.93 | 0.83 | 0.34 | 0.35 | 0.45 | 1.30 | 4.63 | 4.65 | 4.07 | 0.08 | 0.06 | 0.13 | 0.02 | 0.09 | 0 |
| 3.85 | 0.97 | 0.92 | 0.35 | 0.28 | 0.47 | 1.14 | 4.01 | 4.37 | 3.31 | 0.15 | 0.05 | 0.44 | 0.06 | 0.16 | 0 |
| 3.95 | 0.96 | 0.99 | 0.37 | 0.26 | 0.44 | 0.94 | 3.40 | 3.62 | 2.92 | 0.26 | 0.25 | 0.91 | 0.15 | 0.32 | 0 |
| 4.05 | 1.01 | 1.11 | 0.40 | 0.30 | 0.50 | 0.72 | 2.30 | 3.02 | 2.34 | 0.66 | 0.67 | 1.33 | 0.29 | 0.76 | 0.13 |
| 4.15 | 1.02 | 1.26 | 0.52 | 0.34 | 0.58 | 0.60 | 1.56 | 2.10 | 1.74 | 1.27 | 1.05 | 1.67 | 0.57 | 1.09 | 0.31 |
| 4.25 | 1.04 | 1.37 | 0.69 | 0.44 | 0.74 | 0.60 | 1.05 | 1.55 | 1.34 | 1.28 | 1.69 | 2.24 | 0.92 | 1.96 | 0.30 |
| 4.35 | 1.09 | 1.42 | 0.77 | 0.57 | 0.90 | 0.71 | 0.66 | 1.02 | 0.89 | 1.48 | 2.40 | 2.59 | 1.42 | 2.28 | 0.34 |
| 4.45 | 1.08 | 1.45 | 0.98 | 0.80 | 0.98 | 0.70 | 0.47 | 0.58 | 0.56 | 2.23 | 3.32 | 3.04 | 2.27 | 3.11 | 0.82 |
| 4.55 | 1.08 | 1.41 | 1.22 | 0.94 | 1.17 | 0.75 | 0.25 | 0.37 | 0.39 | 1.69 | 3.33 | 2.67 | 2.79 | 3.01 | 0.68 |
| 4.65 | 1.07 | 1.27 | 1.36 | 1.16 | 1.30 | 0.76 | 0.21 | 0.19 | 0.23 | 1.86 | 3.48 | 2.61 | 2.94 | 3.12 | 1.20 |
| 4.75 | 1.08 | 1.17 | 1.51 | 1.36 | 1.39 | 0.79 | 0.09 | 0.13 | 0.16 | 2.28 | 2.98 | 2.59 | 3.18 | 2.92 | 1.53 |
| 4.85 | 1.05 | 1.04 | 1.55 | 1.48 | 1.46 | 0.67 | 0.07 | 0.06 | 0.08 | 2.32 | 2.35 | 2.17 | 3.04 | 2.29 | 1.51 |
| 4.95 | 1.03 | 0.99 | 1.56 | 1.57 | 1.51 | 0.65 | 0.08 | 0.05 | 0.08 | 1.88 | 1.83 | 2.19 | 2.45 | 1.89 | 1.67 |
| 5.05 | 1.07 | 0.93 | 1.51 | 1.57 | 1.40 | 0.63 | 0.07 | 0.03 | 0.09 | 1.45 | 1.35 | 1.95 | 2.21 | 1.29 | 1.22 |
| 5.15 | 1.05 | 0.95 | 1.24 | 1.44 | 1.30 | 0.69 | 0.06 | 0.04 | 0.09 | 1.38 | 0.84 | 1.98 | 1.66 | 0.84 | 1.51 |
| 5.25 | 1.09 | 0.94 | 1.12 | 1.28 | 1.17 | 0.94 | 0.14 | 0.07 | 0.10 | 1.53 | 0.46 | 1.80 | 1.53 | 0.58 | 1.80 |
| 5.35 | 1.10 | 0.94 | 0.98 | 1.09 | 0.99 | 1.24 | 0.16 | 0.12 | 0.17 | 1.48 | 0.26 | 1.87 | 1.37 | 0.43 | 1.28 |
| 5.45 | 1.11 | 0.99 | 0.85 | 0.96 | 0.93 | 1.59 | 0.20 | 0.18 | 0.31 | 1.36 | 0.14 | 1.66 | 1.12 | 0.24 | 0.95 |
| 5.55 | 1.09 | 1.01 | 0.73 | 0.84 | 0.76 | 2.00 | 0.31 | 0.27 | 0.37 | 1.38 | 0.09 | 1.42 | 1.27 | 0.13 | 0.70 |
| 5.65 | 1.05 | 1.05 | 0.69 | 0.73 | 0.79 | 2.27 | 0.38 | 0.33 | 0.38 | 0.84 | 0.08 | 1.76 | 1.24 | 0.08 | 0.24 |
| 5.75 | 0.99 | 1.11 | 0.63 | 0.70 | 0.66 | 2.42 | 0.42 | 0.45 | 0.45 | 0.93 | 0.05 | 1.48 | 1.00 | 0.07 | 0.26 |
| 5.85 | 0.91 | 1.13 | 0.66 | 0.68 | 0.62 | 2.34 | 0.51 | 0.55 | 0.54 | 0.76 | 0.04 | 1.46 | 0.80 | 0.08 | 0.22 |
| 5.95 | 0.84 | 1.19 | 0.67 | 0.67 | 0.65 | 2.08 | 0.62 | 0.56 | 0.61 | 0.58 | 0.10 | 1.08 | 0.66 | 0.09 | 0.18 |

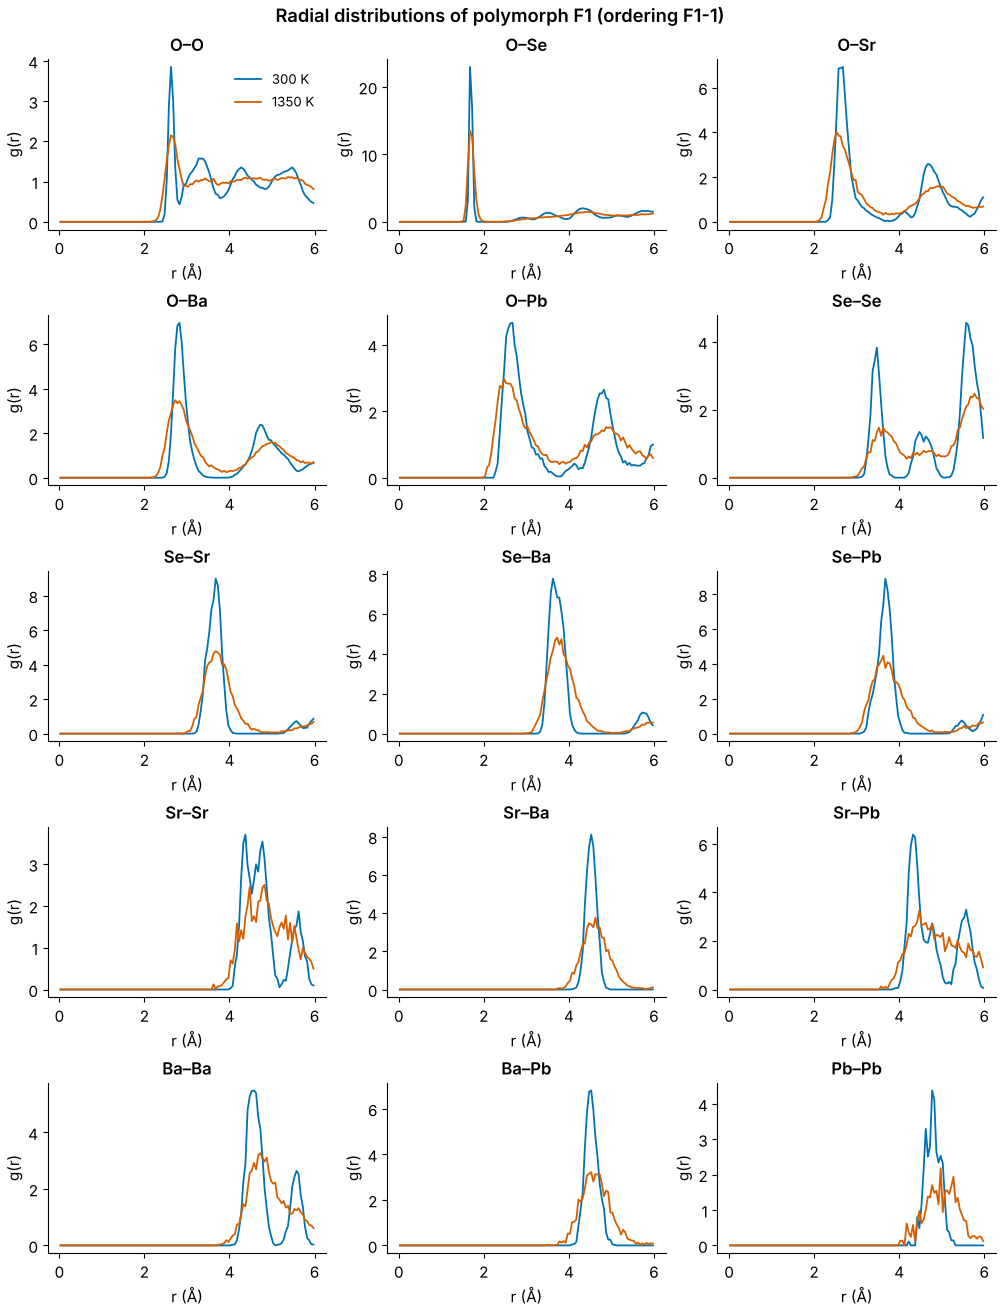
The radial distribution of each pair of elements in polymorph F1 (ordering F1-1), at 300 and 1350 K.

The number of neighbours is the integral of 4πr²ρ g(r) out to the minimum after the first peak, on the finer steps. A peak under 0.8 doesn't count, and a pair is left out unless g(r), smoothed, then falls to under 1 and under 0.6 of the peak within the range gathered.

| T (K) | Pair | Peak (Å) | Height | Minimum (Å) | Of the second round the first | Of the first round the second |
| --- | --- | --- | --- | --- | --- | --- |
| 300 | O–O | 2.62 | 3.9 | 2.85 | 2.13 | 2.13 |
| 550 | O–O | 2.62 | 2.9 | 2.90 | 2.30 | 2.30 |
| 825 | O–O | 2.62 | 2.6 | 2.95 | 2.45 | 2.45 |
| 1100 | O–O | 2.62 | 2.4 | 3.00 | 2.67 | 2.67 |
| 1350 | O–O | 2.62 | 2.2 | 3.05 | 2.80 | 2.80 |
| 300 | O–Se | 1.68 | 23.0 | 2.00 | 1.00 | 3.00 |
| 550 | O–Se | 1.68 | 18.5 | 2.05 | 1.00 | 3.00 |
| 825 | O–Se | 1.68 | 15.8 | 2.15 | 1.00 | 3.00 |
| 1100 | O–Se | 1.68 | 14.5 | 2.20 | 1.00 | 3.00 |
| 1350 | O–Se | 1.68 | 13.5 | 2.20 | 1.00 | 3.00 |
| 300 | O–Sr | 2.68 | 6.9 | 3.80 | 1.00 | 9.00 |
| 550 | O–Sr | 2.68 | 5.5 | 3.75 | 0.99 | 8.94 |
| 825 | O–Sr | 2.58 | 4.9 | 3.80 | 0.99 | 8.88 |
| 1100 | O–Sr | 2.58 | 4.3 | 3.80 | 0.97 | 8.71 |
| 1350 | O–Sr | 2.53 | 4.0 | 3.85 | 0.96 | 8.61 |
| 300 | O–Ba | 2.83 | 7.0 | 3.75 | 1.50 | 9.00 |
| 550 | O–Ba | 2.78 | 5.4 | 3.80 | 1.50 | 9.00 |
| 825 | O–Ba | 2.78 | 4.6 | 3.90 | 1.51 | 9.04 |
| 1100 | O–Ba | 2.73 | 4.0 | 3.90 | 1.52 | 9.09 |
| 1350 | O–Ba | 2.73 | 3.5 | 3.95 | 1.51 | 9.05 |
| 300 | O–Pb | 2.68 | 4.7 | 3.80 | 0.50 | 9.00 |
| 550 | O–Pb | 2.58 | 4.2 | 3.80 | 0.50 | 8.96 |
| 825 | O–Pb | 2.58 | 3.7 | 3.80 | 0.49 | 8.81 |
| 1100 | O–Pb | 2.53 | 3.3 | 3.85 | 0.48 | 8.59 |
| 1350 | O–Pb | 2.48 | 3.0 | 3.85 | 0.47 | 8.41 |
| 300 | Se–Se | 3.48 | 3.8 | 4.05 | 2.00 | 2.00 |
| 550 | Se–Se | 3.48 | 2.9 | 4.05 | 2.00 | 2.00 |
| 825 | Se–Se | 3.53 | 2.2 | 4.10 | 2.01 | 2.01 |
| 1100 | Se–Se | 3.48 | 1.7 | 4.15 | 2.04 | 2.04 |
| 1350 | Se–Se | 3.53 | 1.5 | 4.20 | 2.00 | 2.00 |
| 300 | Se–Sr | 3.68 | 9.0 | 4.35 | 2.33 | 7.00 |
| 550 | Se–Sr | 3.68 | 7.7 | 4.50 | 2.33 | 7.00 |
| 825 | Se–Sr | 3.68 | 6.4 | 4.75 | 2.34 | 7.01 |
| 1100 | Se–Sr | 3.73 | 5.6 | 4.85 | 2.34 | 7.02 |
| 1350 | Se–Sr | 3.68 | 4.8 | 5.10 | 2.35 | 7.04 |
| 300 | Se–Ba | 3.62 | 7.8 | 4.45 | 3.50 | 7.00 |
| 550 | Se–Ba | 3.73 | 7.1 | 4.75 | 3.50 | 7.00 |
| 825 | Se–Ba | 3.68 | 6.0 | 4.90 | 3.50 | 7.00 |
| 1100 | Se–Ba | 3.78 | 5.3 | 5.00 | 3.50 | 7.00 |
| 1350 | Se–Ba | 3.73 | 4.8 | 5.10 | 3.50 | 7.01 |
| 300 | Se–Pb | 3.68 | 8.9 | 4.40 | 1.17 | 7.00 |
| 550 | Se–Pb | 3.68 | 7.0 | 4.55 | 1.17 | 7.00 |
| 825 | Se–Pb | 3.62 | 5.7 | 4.75 | 1.17 | 7.00 |
| 1100 | Se–Pb | 3.53 | 4.8 | 4.90 | 1.17 | 7.00 |
| 1350 | Se–Pb | 3.62 | 4.5 | 4.95 | 1.16 | 6.98 |
| 550 | Sr–Sr | 4.62 | 3.5 | 5.30 | 2.54 | 2.54 |
| 300 | Sr–Ba | 4.53 | 8.1 | 5.10 | 4.00 | 2.67 |
| 550 | Sr–Ba | 4.48 | 6.4 | 5.45 | 4.00 | 2.67 |
| 825 | Sr–Ba | 4.62 | 4.9 | 5.70 | 4.00 | 2.67 |
| 1100 | Sr–Ba | 4.58 | 4.3 | 5.65 | 4.00 | 2.67 |
| 1350 | Sr–Ba | 4.62 | 3.8 | 5.85 | 4.00 | 2.67 |
| 300 | Sr–Pb | 4.33 | 6.4 | 5.15 | 1.50 | 3.01 |
| 550 | Sr–Pb | 4.38 | 5.4 | 5.15 | 1.49 | 2.98 |
| 300 | Ba–Ba | 4.58 | 5.5 | 5.15 | 4.00 | 4.00 |
| 550 | Ba–Ba | 4.53 | 5.0 | 5.20 | 4.01 | 4.01 |
| 825 | Ba–Ba | 4.62 | 4.3 | 5.25 | 4.05 | 4.05 |
| 300 | Ba–Pb | 4.53 | 6.8 | 5.25 | 1.33 | 4.00 |
| 550 | Ba–Pb | 4.48 | 6.1 | 5.40 | 1.33 | 4.00 |
| 825 | Ba–Pb | 4.58 | 4.7 | 5.65 | 1.33 | 4.00 |
| 1100 | Ba–Pb | 4.58 | 3.9 | 5.75 | 1.33 | 4.00 |
| 1350 | Ba–Pb | 4.53 | 3.2 | 5.80 | 1.33 | 4.00 |
| 300 | Pb–Pb | 4.78 | 4.4 | 5.45 | 1.00 | 1.00 |
| 550 | Pb–Pb | 4.88 | 3.4 | 5.60 | 1.00 | 1.00 |

#### Vibrational spectra

Each element's spectrum is the power of the Fourier transform of its velocities, in overlapping windows of 4 ps, with the frequencies corrected for the time step. For comparison the 1440 harmonic modes of the same box were found at 0 K by finite displacements, up to 25.3 THz, and none is imaginary beyond 0.3i THz. The difference between the two is from expansion and anharmonic motion.

The spectrum of O in 1/THz, smoothed by a Gaussian of σ = 0.30 THz, up to 28.8 THz and without the empty rows:

| THz | Harmonic | 300 K | 550 K | 825 K | 1100 K | 1350 K |
| --- | --- | --- | --- | --- | --- | --- |
| 0.25 | 0.001 | 0.001 | 0.001 | 0.001 | 0.002 | 0.005 |
| 0.75 | 0.007 | 0.006 | 0.005 | 0.007 | 0.010 | 0.016 |
| 1.25 | 0.015 | 0.017 | 0.015 | 0.019 | 0.025 | 0.034 |
| 1.75 | 0.021 | 0.026 | 0.027 | 0.032 | 0.041 | 0.051 |
| 2.25 | 0.032 | 0.037 | 0.039 | 0.045 | 0.056 | 0.068 |
| 2.75 | 0.043 | 0.049 | 0.052 | 0.059 | 0.070 | 0.080 |
| 3.25 | 0.050 | 0.057 | 0.061 | 0.072 | 0.082 | 0.088 |
| 3.75 | 0.053 | 0.065 | 0.072 | 0.085 | 0.089 | 0.088 |
| 4.25 | 0.067 | 0.078 | 0.087 | 0.094 | 0.091 | 0.083 |
| 4.75 | 0.077 | 0.092 | 0.104 | 0.100 | 0.089 | 0.076 |
| 5.25 | 0.104 | 0.112 | 0.111 | 0.095 | 0.080 | 0.065 |
| 5.75 | 0.127 | 0.116 | 0.103 | 0.081 | 0.065 | 0.053 |
| 6.25 | 0.129 | 0.099 | 0.077 | 0.057 | 0.048 | 0.041 |
| 6.75 | 0.101 | 0.060 | 0.045 | 0.035 | 0.035 | 0.031 |
| 7.25 | 0.032 | 0.024 | 0.023 | 0.022 | 0.025 | 0.023 |
| 7.75 | 0.002 | 0.010 | 0.013 | 0.016 | 0.020 | 0.019 |
| 8.25 | 0.000 | 0.006 | 0.010 | 0.014 | 0.016 | 0.017 |
| 8.75 | 0.000 | 0.005 | 0.009 | 0.012 | 0.015 | 0.017 |
| 9.25 | 0.000 | 0.005 | 0.009 | 0.013 | 0.017 | 0.019 |
| 9.75 | 0.000 | 0.007 | 0.012 | 0.016 | 0.021 | 0.026 |
| 10.25 | 0.004 | 0.017 | 0.024 | 0.030 | 0.036 | 0.042 |
| 10.75 | 0.044 | 0.053 | 0.056 | 0.059 | 0.062 | 0.067 |
| 11.25 | 0.097 | 0.097 | 0.095 | 0.094 | 0.089 | 0.083 |
| 11.75 | 0.136 | 0.120 | 0.111 | 0.098 | 0.086 | 0.076 |
| 12.25 | 0.090 | 0.079 | 0.075 | 0.064 | 0.060 | 0.060 |
| 12.75 | 0.031 | 0.034 | 0.041 | 0.047 | 0.054 | 0.058 |
| 13.25 | 0.028 | 0.045 | 0.062 | 0.060 | 0.058 | 0.053 |
| 13.75 | 0.081 | 0.066 | 0.067 | 0.048 | 0.040 | 0.036 |
| 14.25 | 0.052 | 0.036 | 0.031 | 0.022 | 0.020 | 0.020 |
| 14.75 | 0.015 | 0.011 | 0.009 | 0.009 | 0.011 | 0.012 |
| 15.25 | 0.001 | 0.003 | 0.004 | 0.006 | 0.008 | 0.009 |
| 15.75 | 0.000 | 0.002 | 0.003 | 0.005 | 0.006 | 0.008 |
| 16.25 | 0.000 | 0.002 | 0.003 | 0.005 | 0.006 | 0.007 |
| 16.75 | 0.000 | 0.002 | 0.003 | 0.004 | 0.006 | 0.007 |
| 17.25 | 0.000 | 0.002 | 0.003 | 0.004 | 0.006 | 0.007 |
| 17.75 | 0.000 | 0.002 | 0.003 | 0.004 | 0.006 | 0.007 |
| 18.25 | 0.000 | 0.002 | 0.003 | 0.005 | 0.006 | 0.008 |
| 18.75 | 0.000 | 0.002 | 0.003 | 0.005 | 0.008 | 0.010 |
| 19.25 | 0.000 | 0.002 | 0.004 | 0.006 | 0.009 | 0.013 |
| 19.75 | 0.000 | 0.002 | 0.004 | 0.008 | 0.013 | 0.017 |
| 20.25 | 0.000 | 0.003 | 0.006 | 0.012 | 0.018 | 0.024 |
| 20.75 | 0.000 | 0.006 | 0.010 | 0.022 | 0.029 | 0.036 |
| 21.25 | 0.007 | 0.018 | 0.026 | 0.043 | 0.045 | 0.047 |
| 21.75 | 0.031 | 0.046 | 0.056 | 0.066 | 0.059 | 0.055 |
| 22.25 | 0.077 | 0.085 | 0.078 | 0.070 | 0.062 | 0.055 |
| 22.75 | 0.099 | 0.089 | 0.071 | 0.063 | 0.057 | 0.053 |
| 23.25 | 0.074 | 0.066 | 0.057 | 0.060 | 0.058 | 0.054 |
| 23.75 | 0.058 | 0.061 | 0.064 | 0.071 | 0.064 | 0.056 |
| 24.25 | 0.076 | 0.089 | 0.082 | 0.067 | 0.051 | 0.044 |
| 24.75 | 0.103 | 0.065 | 0.045 | 0.031 | 0.026 | 0.024 |
| 25.25 | 0.030 | 0.016 | 0.011 | 0.011 | 0.013 | 0.013 |
| 25.75 | 0.001 | 0.003 | 0.004 | 0.006 | 0.007 | 0.008 |
| 26.25 | 0.000 | 0.001 | 0.002 | 0.003 | 0.005 | 0.005 |
| 26.75 | 0.000 | 0.001 | 0.002 | 0.002 | 0.003 | 0.004 |
| 27.25 | 0.000 | 0.001 | 0.001 | 0.002 | 0.002 | 0.003 |
| 27.75 | 0.000 | 0.001 | 0.001 | 0.001 | 0.002 | 0.002 |
| 28.25 | 0.000 | 0.000 | 0.001 | 0.001 | 0.001 | 0.001 |
| 28.75 | 0.000 | 0.000 | 0.001 | 0.001 | 0.001 | 0.001 |

The spectrum of Se in 1/THz, smoothed by a Gaussian of σ = 0.30 THz, up to 28.8 THz and without the empty rows:

| THz | Harmonic | 300 K | 550 K | 825 K | 1100 K | 1350 K |
| --- | --- | --- | --- | --- | --- | --- |
| 0.25 | 0.005 | 0.002 | 0.002 | 0.003 | 0.005 | 0.009 |
| 0.75 | 0.016 | 0.019 | 0.016 | 0.023 | 0.029 | 0.040 |
| 1.25 | 0.042 | 0.051 | 0.049 | 0.063 | 0.076 | 0.093 |
| 1.75 | 0.072 | 0.085 | 0.092 | 0.111 | 0.130 | 0.149 |
| 2.25 | 0.131 | 0.144 | 0.148 | 0.167 | 0.182 | 0.189 |
| 2.75 | 0.196 | 0.206 | 0.210 | 0.211 | 0.215 | 0.212 |
| 3.25 | 0.222 | 0.228 | 0.230 | 0.227 | 0.220 | 0.210 |
| 3.75 | 0.220 | 0.235 | 0.232 | 0.221 | 0.194 | 0.170 |
| 4.25 | 0.236 | 0.214 | 0.192 | 0.156 | 0.133 | 0.114 |
| 4.75 | 0.143 | 0.119 | 0.107 | 0.086 | 0.080 | 0.072 |
| 5.25 | 0.066 | 0.058 | 0.056 | 0.048 | 0.048 | 0.047 |
| 5.75 | 0.035 | 0.031 | 0.031 | 0.029 | 0.031 | 0.031 |
| 6.25 | 0.020 | 0.019 | 0.019 | 0.019 | 0.021 | 0.022 |
| 6.75 | 0.014 | 0.011 | 0.012 | 0.013 | 0.015 | 0.016 |
| 7.25 | 0.004 | 0.006 | 0.007 | 0.009 | 0.011 | 0.012 |
| 7.75 | 0.000 | 0.004 | 0.005 | 0.007 | 0.009 | 0.010 |
| 8.25 | 0.000 | 0.003 | 0.004 | 0.006 | 0.008 | 0.009 |
| 8.75 | 0.000 | 0.002 | 0.004 | 0.006 | 0.007 | 0.009 |
| 9.25 | 0.000 | 0.002 | 0.004 | 0.006 | 0.008 | 0.009 |
| 9.75 | 0.000 | 0.003 | 0.005 | 0.007 | 0.009 | 0.011 |
| 10.25 | 0.001 | 0.006 | 0.009 | 0.011 | 0.013 | 0.016 |
| 10.75 | 0.014 | 0.017 | 0.018 | 0.020 | 0.021 | 0.023 |
| 11.25 | 0.029 | 0.029 | 0.029 | 0.029 | 0.028 | 0.027 |
| 11.75 | 0.040 | 0.034 | 0.032 | 0.029 | 0.027 | 0.026 |
| 12.25 | 0.024 | 0.021 | 0.021 | 0.021 | 0.024 | 0.028 |
| 12.75 | 0.008 | 0.012 | 0.019 | 0.027 | 0.034 | 0.037 |
| 13.25 | 0.022 | 0.034 | 0.048 | 0.045 | 0.041 | 0.036 |
| 13.75 | 0.065 | 0.050 | 0.050 | 0.034 | 0.026 | 0.022 |
| 14.25 | 0.037 | 0.024 | 0.021 | 0.014 | 0.012 | 0.011 |
| 14.75 | 0.009 | 0.007 | 0.006 | 0.005 | 0.006 | 0.007 |
| 15.25 | 0.001 | 0.002 | 0.002 | 0.003 | 0.004 | 0.005 |
| 15.75 | 0.000 | 0.001 | 0.002 | 0.003 | 0.004 | 0.004 |
| 16.25 | 0.000 | 0.001 | 0.002 | 0.003 | 0.003 | 0.004 |
| 16.75 | 0.000 | 0.001 | 0.002 | 0.003 | 0.003 | 0.004 |
| 17.25 | 0.000 | 0.001 | 0.002 | 0.003 | 0.003 | 0.004 |
| 17.75 | 0.000 | 0.001 | 0.002 | 0.003 | 0.004 | 0.005 |
| 18.25 | 0.000 | 0.001 | 0.002 | 0.003 | 0.004 | 0.005 |
| 18.75 | 0.000 | 0.001 | 0.002 | 0.003 | 0.005 | 0.007 |
| 19.25 | 0.000 | 0.001 | 0.003 | 0.004 | 0.006 | 0.008 |
| 19.75 | 0.000 | 0.002 | 0.003 | 0.005 | 0.009 | 0.011 |
| 20.25 | 0.000 | 0.002 | 0.004 | 0.008 | 0.013 | 0.016 |
| 20.75 | 0.000 | 0.004 | 0.007 | 0.015 | 0.020 | 0.024 |
| 21.25 | 0.005 | 0.012 | 0.019 | 0.030 | 0.031 | 0.031 |
| 21.75 | 0.022 | 0.032 | 0.040 | 0.046 | 0.040 | 0.036 |
| 22.25 | 0.054 | 0.058 | 0.054 | 0.047 | 0.040 | 0.034 |
| 22.75 | 0.068 | 0.058 | 0.047 | 0.040 | 0.035 | 0.030 |
| 23.25 | 0.048 | 0.041 | 0.034 | 0.033 | 0.030 | 0.028 |
| 23.75 | 0.034 | 0.031 | 0.031 | 0.033 | 0.029 | 0.026 |
| 24.25 | 0.034 | 0.037 | 0.035 | 0.029 | 0.022 | 0.019 |
| 24.75 | 0.043 | 0.027 | 0.019 | 0.014 | 0.012 | 0.011 |
| 25.25 | 0.013 | 0.007 | 0.005 | 0.005 | 0.006 | 0.006 |
| 25.75 | 0.001 | 0.002 | 0.002 | 0.003 | 0.003 | 0.003 |
| 26.25 | 0.000 | 0.001 | 0.001 | 0.002 | 0.002 | 0.002 |
| 26.75 | 0.000 | 0.000 | 0.001 | 0.001 | 0.001 | 0.001 |
| 27.25 | 0.000 | 0.000 | 0.000 | 0.001 | 0.001 | 0.001 |
| 27.75 | 0.000 | 0.000 | 0.000 | 0.000 | 0.001 | 0.001 |
| 28.25 | 0.000 | 0.000 | 0.000 | 0.000 | 0.000 | 0.001 |

The spectrum of Sr in 1/THz, smoothed by a Gaussian of σ = 0.30 THz, up to 28.8 THz and without the empty rows:

| THz | Harmonic | 300 K | 550 K | 825 K | 1100 K | 1350 K |
| --- | --- | --- | --- | --- | --- | --- |
| 0.25 | 0.006 | 0.003 | 0.003 | 0.004 | 0.007 | 0.011 |
| 0.75 | 0.024 | 0.028 | 0.022 | 0.030 | 0.038 | 0.051 |
| 1.25 | 0.073 | 0.081 | 0.068 | 0.087 | 0.100 | 0.123 |
| 1.75 | 0.122 | 0.138 | 0.146 | 0.171 | 0.181 | 0.206 |
| 2.25 | 0.211 | 0.227 | 0.239 | 0.259 | 0.250 | 0.252 |
| 2.75 | 0.270 | 0.277 | 0.280 | 0.283 | 0.273 | 0.256 |
| 3.25 | 0.261 | 0.263 | 0.253 | 0.264 | 0.268 | 0.248 |
| 3.75 | 0.218 | 0.241 | 0.241 | 0.257 | 0.248 | 0.234 |
| 4.25 | 0.245 | 0.264 | 0.277 | 0.237 | 0.208 | 0.187 |
| 4.75 | 0.268 | 0.224 | 0.209 | 0.158 | 0.143 | 0.132 |
| 5.25 | 0.155 | 0.114 | 0.104 | 0.084 | 0.089 | 0.088 |
| 5.75 | 0.066 | 0.052 | 0.051 | 0.048 | 0.056 | 0.057 |
| 6.25 | 0.035 | 0.030 | 0.031 | 0.031 | 0.036 | 0.038 |
| 6.75 | 0.020 | 0.019 | 0.020 | 0.021 | 0.023 | 0.026 |
| 7.25 | 0.009 | 0.010 | 0.012 | 0.014 | 0.016 | 0.019 |
| 7.75 | 0.001 | 0.005 | 0.008 | 0.010 | 0.011 | 0.013 |
| 8.25 | 0.000 | 0.004 | 0.006 | 0.007 | 0.009 | 0.010 |
| 8.75 | 0.000 | 0.003 | 0.004 | 0.005 | 0.006 | 0.008 |
| 9.25 | 0.000 | 0.002 | 0.003 | 0.004 | 0.005 | 0.006 |
| 9.75 | 0.000 | 0.001 | 0.003 | 0.003 | 0.004 | 0.005 |
| 10.25 | 0.000 | 0.001 | 0.002 | 0.002 | 0.003 | 0.004 |
| 10.75 | 0.000 | 0.001 | 0.002 | 0.002 | 0.003 | 0.003 |
| 11.25 | 0.001 | 0.002 | 0.002 | 0.002 | 0.003 | 0.003 |
| 11.75 | 0.002 | 0.002 | 0.002 | 0.002 | 0.003 | 0.003 |
| 12.25 | 0.001 | 0.002 | 0.002 | 0.002 | 0.002 | 0.002 |
| 12.75 | 0.001 | 0.001 | 0.001 | 0.001 | 0.002 | 0.002 |
| 13.25 | 0.000 | 0.001 | 0.001 | 0.002 | 0.002 | 0.002 |
| 13.75 | 0.002 | 0.001 | 0.002 | 0.001 | 0.001 | 0.002 |
| 14.25 | 0.001 | 0.001 | 0.001 | 0.001 | 0.001 | 0.001 |
| 14.75 | 0.001 | 0.000 | 0.000 | 0.001 | 0.001 | 0.001 |
| 15.25 | 0.000 | 0.000 | 0.000 | 0.000 | 0.001 | 0.001 |
| 15.75 | 0.000 | 0.000 | 0.000 | 0.000 | 0.001 | 0.001 |
| 16.25 | 0.000 | 0.000 | 0.000 | 0.000 | 0.000 | 0.001 |
| 16.75 | 0.000 | 0.000 | 0.000 | 0.000 | 0.000 | 0.001 |

The spectrum of Ba in 1/THz, smoothed by a Gaussian of σ = 0.30 THz, up to 28.8 THz and without the empty rows:

| THz | Harmonic | 300 K | 550 K | 825 K | 1100 K | 1350 K |
| --- | --- | --- | --- | --- | --- | --- |
| 0.25 | 0.007 | 0.003 | 0.003 | 0.006 | 0.009 | 0.016 |
| 0.75 | 0.022 | 0.033 | 0.031 | 0.047 | 0.058 | 0.081 |
| 1.25 | 0.077 | 0.102 | 0.112 | 0.153 | 0.178 | 0.214 |
| 1.75 | 0.191 | 0.234 | 0.261 | 0.313 | 0.342 | 0.363 |
| 2.25 | 0.377 | 0.395 | 0.395 | 0.407 | 0.407 | 0.386 |
| 2.75 | 0.382 | 0.380 | 0.369 | 0.345 | 0.325 | 0.297 |
| 3.25 | 0.319 | 0.295 | 0.285 | 0.256 | 0.232 | 0.215 |
| 3.75 | 0.246 | 0.223 | 0.210 | 0.182 | 0.165 | 0.150 |
| 4.25 | 0.176 | 0.151 | 0.139 | 0.115 | 0.102 | 0.095 |
| 4.75 | 0.095 | 0.079 | 0.076 | 0.063 | 0.060 | 0.058 |
| 5.25 | 0.040 | 0.038 | 0.041 | 0.035 | 0.035 | 0.035 |
| 5.75 | 0.024 | 0.023 | 0.024 | 0.022 | 0.023 | 0.023 |
| 6.25 | 0.016 | 0.015 | 0.016 | 0.015 | 0.016 | 0.016 |
| 6.75 | 0.012 | 0.010 | 0.010 | 0.010 | 0.010 | 0.011 |
| 7.25 | 0.005 | 0.005 | 0.006 | 0.006 | 0.007 | 0.008 |
| 7.75 | 0.000 | 0.002 | 0.004 | 0.004 | 0.005 | 0.006 |
| 8.25 | 0.000 | 0.002 | 0.003 | 0.003 | 0.004 | 0.004 |
| 8.75 | 0.000 | 0.001 | 0.002 | 0.002 | 0.003 | 0.003 |
| 9.25 | 0.000 | 0.001 | 0.001 | 0.002 | 0.002 | 0.003 |
| 9.75 | 0.000 | 0.001 | 0.001 | 0.001 | 0.002 | 0.002 |
| 10.25 | 0.000 | 0.001 | 0.001 | 0.001 | 0.001 | 0.002 |
| 10.75 | 0.001 | 0.001 | 0.001 | 0.001 | 0.001 | 0.001 |
| 11.25 | 0.001 | 0.001 | 0.001 | 0.001 | 0.001 | 0.001 |
| 11.75 | 0.001 | 0.001 | 0.001 | 0.001 | 0.001 | 0.001 |
| 12.25 | 0.001 | 0.001 | 0.001 | 0.001 | 0.001 | 0.001 |
| 12.75 | 0.000 | 0.000 | 0.001 | 0.001 | 0.001 | 0.001 |
| 13.25 | 0.000 | 0.000 | 0.001 | 0.001 | 0.001 | 0.001 |
| 13.75 | 0.001 | 0.001 | 0.001 | 0.001 | 0.001 | 0.001 |
| 14.25 | 0.001 | 0.001 | 0.001 | 0.000 | 0.000 | 0.001 |

The spectrum of Pb in 1/THz, smoothed by a Gaussian of σ = 0.30 THz, up to 28.8 THz and without the empty rows:

| THz | Harmonic | 300 K | 550 K | 825 K | 1100 K | 1350 K |
| --- | --- | --- | --- | --- | --- | --- |
| 0.25 | 0.015 | 0.014 | 0.016 | 0.024 | 0.034 | 0.051 |
| 0.75 | 0.127 | 0.184 | 0.171 | 0.216 | 0.242 | 0.281 |
| 1.25 | 0.541 | 0.583 | 0.553 | 0.608 | 0.579 | 0.558 |
| 1.75 | 0.644 | 0.587 | 0.591 | 0.543 | 0.509 | 0.448 |
| 2.25 | 0.311 | 0.282 | 0.291 | 0.240 | 0.241 | 0.245 |
| 2.75 | 0.134 | 0.130 | 0.129 | 0.120 | 0.126 | 0.127 |
| 3.25 | 0.076 | 0.069 | 0.072 | 0.070 | 0.076 | 0.076 |
| 3.75 | 0.041 | 0.042 | 0.048 | 0.049 | 0.051 | 0.054 |
| 4.25 | 0.034 | 0.035 | 0.041 | 0.038 | 0.037 | 0.040 |
| 4.75 | 0.027 | 0.026 | 0.030 | 0.026 | 0.028 | 0.030 |
| 5.25 | 0.016 | 0.015 | 0.017 | 0.017 | 0.020 | 0.021 |
| 5.75 | 0.006 | 0.008 | 0.011 | 0.011 | 0.013 | 0.014 |
| 6.25 | 0.005 | 0.006 | 0.008 | 0.008 | 0.009 | 0.011 |
| 6.75 | 0.005 | 0.005 | 0.005 | 0.005 | 0.006 | 0.008 |
| 7.25 | 0.003 | 0.002 | 0.003 | 0.004 | 0.004 | 0.006 |
| 7.75 | 0.000 | 0.001 | 0.002 | 0.003 | 0.003 | 0.004 |
| 8.25 | 0.000 | 0.001 | 0.001 | 0.002 | 0.003 | 0.003 |
| 8.75 | 0.000 | 0.001 | 0.001 | 0.001 | 0.002 | 0.002 |
| 9.25 | 0.000 | 0.000 | 0.001 | 0.001 | 0.001 | 0.002 |
| 9.75 | 0.000 | 0.000 | 0.001 | 0.001 | 0.001 | 0.002 |
| 10.25 | 0.000 | 0.000 | 0.001 | 0.001 | 0.001 | 0.001 |
| 10.75 | 0.001 | 0.001 | 0.001 | 0.001 | 0.001 | 0.001 |
| 11.25 | 0.001 | 0.001 | 0.001 | 0.001 | 0.001 | 0.001 |
| 11.75 | 0.001 | 0.001 | 0.001 | 0.001 | 0.001 | 0.001 |
| 12.25 | 0.001 | 0.001 | 0.001 | 0.001 | 0.001 | 0.001 |
| 12.75 | 0.000 | 0.000 | 0.001 | 0.001 | 0.001 | 0.001 |
| 13.25 | 0.000 | 0.000 | 0.001 | 0.001 | 0.001 | 0.001 |
| 13.75 | 0.001 | 0.001 | 0.001 | 0.001 | 0.001 | 0.001 |
| 14.25 | 0.001 | 0.001 | 0.001 | 0.001 | 0.001 | 0.001 |

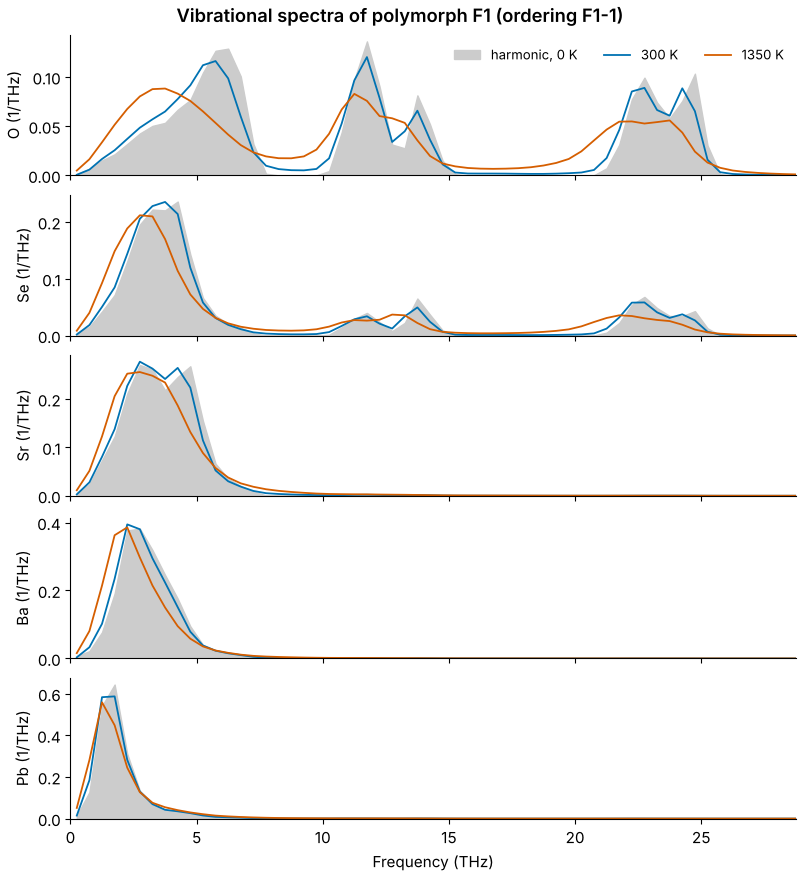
Each element's vibrational spectrum in polymorph F1 (ordering F1-1), from its velocities at 300 and 1350 K, over the harmonic spectrum of the same box at 0 K (grey). Each curve has an area of 1.

Each element's mean frequency is the first moment of its spectrum before smoothing, from 0.2 THz to a quarter above the highest harmonic mode. Broad tails count in it, so it can rise while the peaks fall. The table has it in THz, with the error from the scatter between parts of the run, and its change from the harmonic one.

| Element | Harmonic | 300 K | 550 K | 825 K | 1100 K | 1350 K |
| --- | --- | --- | --- | --- | --- | --- |
| O | 12.28 | 12.12 ± 0.09 (−1.3%) | 11.92 ± 0.11 (−3.0%) | 11.91 ± 0.04 (−3.0%) | 11.68 ± 0.08 (−4.9%) | 11.51 ± 0.05 (−6.3%) |
| Se | 7.91 | 7.72 ± 0.07 (−2.4%) | 7.73 ± 0.06 (−2.3%) | 7.71 ± 0.05 (−2.5%) | 7.53 ± 0.07 (−4.8%) | 7.41 ± 0.07 (−6.4%) |
| Sr | 3.65 | 3.60 ± 0.02 (−1.4%) | 3.64 ± 0.02 (−0.3%) | 3.53 ± 0.01 (−3.3%) | 3.55 ± 0.02 (−2.8%) | 3.52 ± 0.02 (−3.8%) |
| Ba | 3.08 | 3.00 ± 0.02 (−2.6%) | 2.99 ± 0.02 (−2.8%) | 2.86 ± 0.01 (−7.1%) | 2.81 ± 0.01 (−8.8%) | 2.74 ± 0.01 (−11.0%) |
| Pb | 1.98 | 1.95 ± 0.01 (−1.6%) | 2.02 ± 0.02 (+2.0%) | 1.97 ± 0.01 (−0.6%) | 1.99 ± 0.03 (+0.9%) | 2.01 ± 0.02 (+1.7%) |

### Ordering F1-24

#### The box

Relaxed again in the learned potential, the cell has 60 atoms, with a = 8.676, b = 10.657 and c = 11.068 Å, α = 107.0°, β = 92.5° and γ = 98.1°. Its volume is 16.085 Å³ per atom, 0.6% less than in r²SCAN+rVV10. This is the smallest cell with its shortest edges, and all directions below refer to it.

| Atom | Element | x | y | z |
| --- | --- | --- | --- | --- |
| 1 | O | 0.3182 | 0.4533 | 0.3513 |
| 2 | O | 0.3415 | 0.8866 | 0.9762 |
| 3 | O | 0.6373 | 0.5999 | 0.2609 |
| 4 | O | 0.8667 | 0.3992 | 0.2323 |
| 5 | O | 0.1889 | 0.0547 | 0.1270 |
| 6 | O | 0.4842 | 0.7703 | 0.1969 |
| 7 | O | 0.0233 | 0.7069 | 0.3039 |
| 8 | O | 0.4739 | 0.2961 | 0.1941 |
| 9 | O | 0.6434 | 0.6200 | 0.0308 |
| 10 | O | 0.7788 | 0.9401 | 0.0886 |
| 11 | O | 0.1797 | 0.5509 | 0.1489 |
| 12 | O | 0.0452 | 0.7253 | 0.0729 |
| 13 | O | 0.6583 | 0.1226 | 0.0205 |
| 14 | O | 0.6892 | 0.5591 | 0.6372 |
| 15 | O | 0.9507 | 0.2899 | 0.9496 |
| 16 | O | 0.2060 | 0.0532 | 0.8906 |
| 17 | O | 0.5318 | 0.7071 | 0.7984 |
| 18 | O | 0.8139 | 0.4528 | 0.8617 |
| 19 | O | 0.3540 | 0.3717 | 0.9706 |
| 20 | O | 0.8112 | 0.9603 | 0.8599 |
| 21 | O | 0.9719 | 0.2881 | 0.7100 |
| 22 | O | 0.1112 | 0.6040 | 0.7558 |
| 23 | O | 0.5187 | 0.2238 | 0.8151 |
| 24 | O | 0.3804 | 0.3958 | 0.7421 |
| 25 | O | 0.9763 | 0.7803 | 0.6828 |
| 26 | O | 0.0152 | 0.2281 | 0.2996 |
| 27 | O | 0.2848 | 0.9277 | 0.5877 |
| 28 | O | 0.5350 | 0.7250 | 0.5641 |
| 29 | O | 0.8579 | 0.3820 | 0.4625 |
| 30 | O | 0.1487 | 0.1074 | 0.5207 |
| 31 | O | 0.6950 | 0.0391 | 0.6324 |
| 32 | O | 0.1378 | 0.6267 | 0.5278 |
| 33 | O | 0.3070 | 0.9497 | 0.3617 |
| 34 | O | 0.4482 | 0.2748 | 0.4235 |
| 35 | O | 0.8426 | 0.8749 | 0.4758 |
| 36 | O | 0.7194 | 0.0558 | 0.4022 |
| 37 | Se | 0.0086 | 0.6104 | 0.1511 |
| 38 | Se | 0.6584 | 0.7163 | 0.1854 |
| 39 | Se | 0.1711 | 0.9478 | 0.9783 |
| 40 | Se | 0.4875 | 0.3911 | 0.3472 |
| 41 | Se | 0.3445 | 0.2781 | 0.8170 |
| 42 | Se | 0.9863 | 0.3914 | 0.8593 |
| 43 | Se | 0.5141 | 0.6123 | 0.6443 |
| 44 | Se | 0.8249 | 0.0563 | 0.0138 |
| 45 | Se | 0.6766 | 0.9416 | 0.4799 |
| 46 | Se | 0.3179 | 0.0459 | 0.5145 |
| 47 | Se | 0.8421 | 0.2847 | 0.3098 |
| 48 | Se | 0.1483 | 0.7208 | 0.6810 |
| 49 | Sr | 0.3190 | 0.7041 | 0.3757 |
| 50 | Ba | 0.4987 | 0.9598 | 0.7898 |
| 51 | Sr | 0.6609 | 0.3707 | 0.0412 |
| 52 | Sr | 0.8409 | 0.6269 | 0.4545 |
| 53 | Ba | 0.3306 | 0.6258 | 0.9577 |
| 54 | Ba | 0.4980 | 0.0398 | 0.2061 |
| 55 | Ba | 0.6693 | 0.2938 | 0.6231 |
| 56 | Pb | 0.8169 | 0.6919 | 0.8773 |
| 57 | Ba | 0.9986 | 0.9606 | 0.2866 |
| 58 | Ba | 0.1628 | 0.3710 | 0.5420 |
| 59 | Sr | 0.1739 | 0.3019 | 0.1264 |
| 60 | Pb | 0.9837 | 0.0192 | 0.7054 |

It was repeated 2×2×2 times, which gives 480 atoms and a box 17.1 Å wide at its narrowest. The time step was 2 fs, set by the lightest atom.

#### Heating until it flows

Three independent runs began at 100 K and were heated at 20 K/ps at zero pressure, with the cell free to change size and shape. The first run's table has every element. Each row is a mean over 2 ps. An element's order is the projection of its 20 strongest Bragg amplitudes on those of the crystal at rest, Re Σ F(hkl) F₀(hkl)* / Σ |F₀(hkl)|². Vibration lowers it gently, and melting takes it to 0. Its move is the mean squared shift, in Å², of its atoms' mean positions since two rows before. The order counts as lost from where its mean over the atoms stays under 0.25, which sliding layers or turning groups can bring about too. The box flows from where every element's move stays over 1.5 Å².

| T (K) | Enthalpy (meV/atom) | V (Å³/atom) | O order | Se order | Sr order | Ba order | Pb order | Mean order | O move | Se move | Sr move | Ba move | Pb move |
| --- | --- | --- | --- | --- | --- | --- | --- | --- | --- | --- | --- | --- | --- |
| 120 | 0.0 | 16.172 | 0.97 | 0.99 | 0.99 | 0.99 | 0.99 | 0.98 | 0.00 | 0.00 | 0.00 | 0.00 | 0.00 |
| 160 | 9.6 | 16.226 | 0.97 | 0.99 | 0.99 | 0.99 | 0.99 | 0.98 | 0.00 | 0.00 | 0.00 | 0.00 | 0.00 |
| 200 | 19.8 | 16.239 | 0.96 | 0.99 | 0.99 | 0.99 | 0.99 | 0.97 | 0.00 | 0.00 | 0.00 | 0.00 | 0.00 |
| 240 | 29.7 | 16.267 | 0.95 | 0.98 | 0.99 | 0.99 | 0.99 | 0.96 | 0.00 | 0.00 | 0.00 | 0.00 | 0.00 |
| 280 | 41.8 | 16.356 | 0.93 | 0.98 | 0.98 | 0.98 | 0.98 | 0.95 | 0.00 | 0.00 | 0.00 | 0.00 | 0.00 |
| 320 | 54.1 | 16.422 | 0.93 | 0.98 | 0.98 | 0.98 | 0.98 | 0.95 | 0.00 | 0.00 | 0.00 | 0.00 | 0.00 |
| 360 | 61.4 | 16.486 | 0.91 | 0.98 | 0.98 | 0.98 | 0.98 | 0.94 | 0.00 | 0.00 | 0.00 | 0.00 | 0.00 |
| 400 | 71.0 | 16.515 | 0.90 | 0.97 | 0.97 | 0.97 | 0.98 | 0.93 | 0.00 | 0.00 | 0.00 | 0.00 | 0.00 |
| 440 | 83.6 | 16.551 | 0.89 | 0.97 | 0.97 | 0.97 | 0.98 | 0.93 | 0.00 | 0.00 | 0.00 | 0.00 | 0.00 |
| 480 | 92.5 | 16.590 | 0.89 | 0.97 | 0.97 | 0.97 | 0.97 | 0.92 | 0.00 | 0.00 | 0.00 | 0.00 | 0.00 |
| 520 | 108.0 | 16.682 | 0.87 | 0.96 | 0.97 | 0.96 | 0.97 | 0.91 | 0.00 | 0.00 | 0.00 | 0.00 | 0.00 |
| 560 | 117.9 | 16.639 | 0.87 | 0.96 | 0.97 | 0.97 | 0.97 | 0.91 | 0.00 | 0.00 | 0.00 | 0.00 | 0.00 |
| 600 | 127.4 | 16.676 | 0.86 | 0.96 | 0.96 | 0.96 | 0.97 | 0.90 | 0.00 | 0.00 | 0.00 | 0.00 | 0.00 |
| 640 | 139.0 | 16.788 | 0.84 | 0.96 | 0.96 | 0.96 | 0.96 | 0.89 | 0.00 | 0.00 | 0.00 | 0.00 | 0.00 |
| 680 | 149.4 | 16.791 | 0.84 | 0.95 | 0.96 | 0.95 | 0.96 | 0.88 | 0.00 | 0.00 | 0.00 | 0.00 | 0.01 |
| 720 | 160.5 | 16.787 | 0.83 | 0.95 | 0.95 | 0.95 | 0.96 | 0.88 | 0.00 | 0.00 | 0.00 | 0.00 | 0.01 |
| 760 | 176.0 | 16.919 | 0.80 | 0.94 | 0.95 | 0.94 | 0.96 | 0.86 | 0.01 | 0.00 | 0.00 | 0.00 | 0.01 |
| 800 | 189.9 | 16.997 | 0.79 | 0.94 | 0.94 | 0.94 | 0.95 | 0.85 | 0.01 | 0.00 | 0.00 | 0.00 | 0.01 |
| 840 | 201.8 | 17.163 | 0.77 | 0.93 | 0.94 | 0.93 | 0.95 | 0.84 | 0.01 | 0.00 | 0.00 | 0.00 | 0.01 |
| 880 | 213.1 | 17.184 | 0.76 | 0.92 | 0.92 | 0.92 | 0.94 | 0.82 | 0.01 | 0.00 | 0.00 | 0.00 | 0.01 |
| 920 | 219.5 | 17.234 | 0.75 | 0.92 | 0.93 | 0.93 | 0.93 | 0.82 | 0.01 | 0.00 | 0.01 | 0.00 | 0.01 |
| 960 | 233.8 | 17.345 | 0.72 | 0.92 | 0.93 | 0.92 | 0.93 | 0.80 | 0.01 | 0.00 | 0.00 | 0.00 | 0.02 |
| 1000 | 240.1 | 17.328 | 0.73 | 0.92 | 0.93 | 0.92 | 0.94 | 0.81 | 0.01 | 0.00 | 0.01 | 0.00 | 0.01 |
| 1040 | 246.3 | 17.287 | 0.71 | 0.91 | 0.92 | 0.92 | 0.93 | 0.80 | 0.01 | 0.00 | 0.01 | 0.01 | 0.02 |
| 1080 | 260.4 | 17.318 | 0.71 | 0.91 | 0.93 | 0.92 | 0.94 | 0.80 | 0.02 | 0.01 | 0.01 | 0.00 | 0.01 |
| 1120 | 271.2 | 17.403 | 0.71 | 0.91 | 0.92 | 0.92 | 0.93 | 0.79 | 0.01 | 0.00 | 0.01 | 0.01 | 0.01 |
| 1160 | 290.3 | 17.615 | 0.69 | 0.90 | 0.92 | 0.91 | 0.93 | 0.78 | 0.01 | 0.01 | 0.01 | 0.01 | 0.02 |
| 1200 | 294.2 | 17.501 | 0.67 | 0.89 | 0.91 | 0.90 | 0.93 | 0.76 | 0.03 | 0.01 | 0.01 | 0.01 | 0.02 |
| 1240 | 309.9 | 17.587 | 0.66 | 0.89 | 0.90 | 0.89 | 0.92 | 0.76 | 0.09 | 0.01 | 0.01 | 0.01 | 0.02 |
| 1280 | 319.5 | 17.666 | 0.65 | 0.89 | 0.91 | 0.89 | 0.92 | 0.75 | 0.05 | 0.01 | 0.01 | 0.01 | 0.02 |
| 1320 | 335.9 | 17.859 | 0.61 | 0.87 | 0.88 | 0.88 | 0.91 | 0.72 | 0.10 | 0.01 | 0.01 | 0.01 | 0.03 |
| 1360 | 364.5 | 18.073 | 0.55 | 0.84 | 0.87 | 0.86 | 0.89 | 0.67 | 0.19 | 0.02 | 0.02 | 0.01 | 0.04 |
| 1400 | 373.0 | 18.182 | 0.52 | 0.83 | 0.86 | 0.85 | 0.88 | 0.65 | 0.46 | 0.04 | 0.03 | 0.03 | 0.06 |
| 1440 | 378.7 | 18.333 | 0.47 | 0.78 | 0.84 | 0.81 | 0.88 | 0.61 | 0.74 | 0.06 | 0.06 | 0.05 | 0.08 |
| 1480 | 411.0 | 18.590 | 0.41 | 0.75 | 0.80 | 0.79 | 0.85 | 0.56 | 0.77 | 0.10 | 0.09 | 0.08 | 0.13 |
| 1520 | 423.8 | 18.654 | 0.42 | 0.77 | 0.81 | 0.81 | 0.86 | 0.57 | 1.25 | 0.09 | 0.09 | 0.07 | 0.12 |
| 1560 | 450.8 | 18.816 | 0.41 | 0.76 | 0.81 | 0.79 | 0.86 | 0.56 | 1.58 | 0.09 | 0.08 | 0.10 | 0.23 |
| 1600 | 457.5 | 18.965 | 0.37 | 0.74 | 0.80 | 0.77 | 0.84 | 0.53 | 1.37 | 0.08 | 0.11 | 0.08 | 0.18 |
| 1640 | 468.0 | 18.963 | 0.37 | 0.73 | 0.78 | 0.76 | 0.86 | 0.52 | 1.57 | 0.09 | 0.11 | 0.10 | 0.15 |
| 1680 | 516.2 | 19.421 | 0.28 | 0.66 | 0.71 | 0.70 | 0.79 | 0.44 | 1.53 | 0.15 | 0.21 | 0.15 | 0.25 |
| 1720 | 518.1 | 19.558 | 0.23 | 0.59 | 0.65 | 0.65 | 0.76 | 0.39 | 2.25 | 0.20 | 0.22 | 0.19 | 0.32 |
| 1760 | 526.9 | 19.696 | 0.26 | 0.63 | 0.67 | 0.68 | 0.79 | 0.42 | 2.08 | 0.19 | 0.26 | 0.23 | 0.29 |
| 1800 | 544.0 | 19.470 | 0.25 | 0.62 | 0.70 | 0.69 | 0.80 | 0.41 | 2.12 | 0.28 | 0.41 | 0.31 | 0.37 |
| 1840 | 558.8 | 19.663 | 0.17 | 0.54 | 0.62 | 0.58 | 0.72 | 0.34 | 2.41 | 0.37 | 0.44 | 0.38 | 0.59 |
| 1880 | 573.3 | 20.093 | 0.15 | 0.51 | 0.59 | 0.55 | 0.71 | 0.31 | 2.53 | 0.42 | 0.55 | 0.40 | 0.53 |
| 1920 | 582.4 | 20.196 | 0.16 | 0.50 | 0.57 | 0.57 | 0.66 | 0.31 | 2.89 | 0.52 | 0.58 | 0.43 | 0.90 |
| 1960 | 602.8 | 20.589 | 0.10 | 0.41 | 0.46 | 0.46 | 0.64 | 0.24 | 3.28 | 0.69 | 0.93 | 0.63 | 1.08 |
| 2000 | 626.1 | 20.742 | 0.08 | 0.33 | 0.40 | 0.37 | 0.55 | 0.19 | 3.21 | 0.91 | 1.17 | 1.16 | 1.96 |
| 2040 | 660.8 | 21.236 | 0.03 | 0.16 | 0.24 | 0.18 | 0.44 | 0.10 | 4.43 | 1.94 | 3.61 | 2.48 | 3.05 |
| 2080 | 702.3 | 21.856 | 0.00 | 0.07 | 0.10 | 0.10 | 0.33 | 0.04 | 6.66 | 3.84 | 7.52 | 5.41 | 5.15 |
| 2120 | 708.5 | 22.133 | 0.01 | 0.04 | 0.10 | 0.06 | 0.16 | 0.03 | 7.01 | 4.13 | 4.90 | 5.71 | 4.86 |
| 2160 | 731.3 | 22.442 | 0.00 | 0.01 | 0.01 | -0.02 | 0.07 | 0.00 | 8.18 | 5.54 | 6.39 | 8.69 | 7.19 |
| 2200 | 745.3 | 22.069 | 0.00 | 0.01 | -0.01 | -0.03 | -0.01 | 0.00 | 8.92 | 6.32 | 9.86 | 9.36 | 11.35 |
| 2240 | 750.5 | 22.472 | 0.00 | -0.01 | -0.02 | -0.01 | -0.05 | 0.00 | 10.86 | 8.66 | 16.08 | 11.10 | 12.47 |
| 2280 | 781.6 | 22.913 | 0.00 | 0.01 | 0.00 | -0.02 | -0.05 | 0.00 | 11.02 | 8.82 | 12.10 | 12.82 | 13.28 |

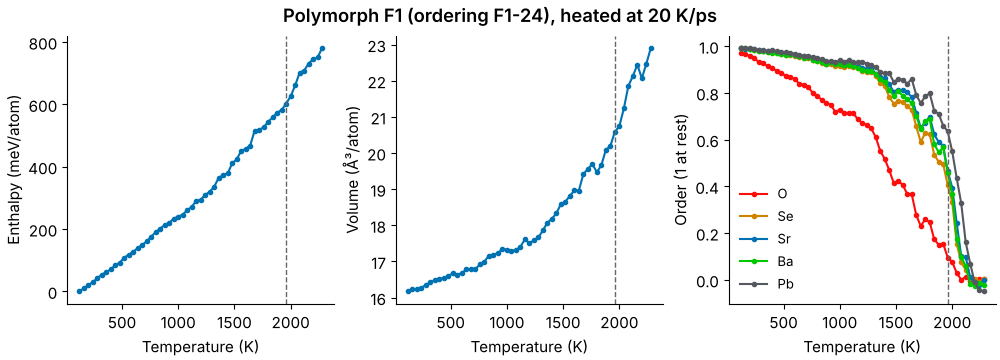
The enthalpy (from the first point), volume and each element's order as polymorph F1 (ordering F1-24) is heated at 20 K/ps in the learned potential. The dashed line, at 1960 K, is where the order's mean over the atoms falls under 0.25 for good.

Heated at 20 K/ps, the crystal lost its order at about 1960 K, and all its atoms flowed from about 2040 K. A perfect crystal with no surface superheats at this rate, so it would melt below where it flowed.

Another run, with the order's mean over the atoms, and the least move among the elements:

| T (K) | Enthalpy (meV/atom) | V (Å³/atom) | Mean order | Move |
| --- | --- | --- | --- | --- |
| 120 | 0.0 | 16.216 | 0.98 | 0.00 |
| 160 | 10.5 | 16.220 | 0.97 | 0.00 |
| 200 | 20.3 | 16.236 | 0.97 | 0.00 |
| 240 | 30.2 | 16.303 | 0.96 | 0.00 |
| 280 | 42.8 | 16.335 | 0.95 | 0.00 |
| 320 | 52.3 | 16.479 | 0.94 | 0.00 |
| 360 | 62.5 | 16.494 | 0.94 | 0.00 |
| 400 | 73.1 | 16.465 | 0.94 | 0.00 |
| 440 | 82.7 | 16.521 | 0.93 | 0.00 |
| 480 | 95.2 | 16.574 | 0.92 | 0.00 |
| 520 | 105.3 | 16.662 | 0.90 | 0.00 |
| 560 | 116.0 | 16.736 | 0.90 | 0.00 |
| 600 | 128.9 | 16.723 | 0.90 | 0.00 |
| 640 | 127.6 | 16.677 | 0.90 | 0.00 |
| 680 | 148.6 | 16.848 | 0.88 | 0.00 |
| 720 | 165.8 | 16.913 | 0.86 | 0.00 |
| 760 | 180.1 | 17.044 | 0.85 | 0.00 |
| 800 | 187.2 | 17.016 | 0.84 | 0.00 |
| 840 | 194.9 | 17.033 | 0.85 | 0.00 |
| 880 | 207.0 | 17.072 | 0.83 | 0.00 |
| 920 | 223.0 | 17.199 | 0.83 | 0.00 |
| 960 | 225.5 | 17.199 | 0.82 | 0.00 |
| 1000 | 242.9 | 17.356 | 0.81 | 0.00 |
| 1040 | 253.4 | 17.521 | 0.79 | 0.00 |
| 1080 | 269.0 | 17.532 | 0.78 | 0.00 |
| 1120 | 266.1 | 17.465 | 0.79 | 0.01 |
| 1160 | 282.5 | 17.450 | 0.78 | 0.01 |
| 1200 | 303.0 | 17.728 | 0.76 | 0.01 |
| 1240 | 319.8 | 17.813 | 0.74 | 0.01 |
| 1280 | 327.2 | 17.823 | 0.75 | 0.01 |
| 1320 | 318.1 | 17.572 | 0.73 | 0.01 |
| 1360 | 351.0 | 17.752 | 0.70 | 0.01 |
| 1400 | 384.9 | 18.237 | 0.65 | 0.03 |
| 1440 | 391.0 | 18.204 | 0.64 | 0.02 |
| 1480 | 405.0 | 18.579 | 0.62 | 0.03 |
| 1520 | 421.2 | 18.589 | 0.58 | 0.04 |
| 1560 | 434.8 | 18.841 | 0.57 | 0.06 |
| 1600 | 431.6 | 18.713 | 0.56 | 0.06 |
| 1640 | 464.9 | 18.909 | 0.55 | 0.06 |
| 1680 | 479.8 | 19.063 | 0.47 | 0.08 |
| 1720 | 523.9 | 19.745 | 0.38 | 0.24 |
| 1760 | 544.1 | 19.762 | 0.31 | 0.34 |
| 1800 | 540.0 | 19.786 | 0.28 | 0.49 |
| 1840 | 550.6 | 19.596 | 0.29 | 0.37 |
| 1880 | 580.6 | 19.975 | 0.28 | 0.73 |
| 1920 | 605.3 | 20.326 | 0.17 | 1.76 |
| 1960 | 638.3 | 20.684 | 0.09 | 1.79 |
| 2000 | 664.8 | 21.552 | 0.05 | 4.35 |
| 2040 | 678.4 | 21.912 | 0.02 | 5.39 |
| 2080 | 696.7 | 21.967 | 0.01 | 5.73 |
| 2120 | 679.3 | 21.671 | 0.01 | 7.03 |
| 2160 | 700.9 | 22.234 | 0.01 | 6.05 |
| 2200 | 735.8 | 22.266 | -0.01 | 6.97 |

Another run, with the order's mean over the atoms, and the least move among the elements:

| T (K) | Enthalpy (meV/atom) | V (Å³/atom) | Mean order | Move |
| --- | --- | --- | --- | --- |
| 120 | 0.0 | 16.173 | 0.98 | 0.00 |
| 160 | 9.4 | 16.276 | 0.98 | 0.00 |
| 200 | 20.8 | 16.265 | 0.97 | 0.00 |
| 240 | 31.8 | 16.319 | 0.96 | 0.00 |
| 280 | 39.8 | 16.323 | 0.95 | 0.00 |
| 320 | 54.4 | 16.470 | 0.95 | 0.00 |
| 360 | 59.7 | 16.438 | 0.94 | 0.00 |
| 400 | 73.9 | 16.529 | 0.93 | 0.00 |
| 440 | 80.4 | 16.578 | 0.93 | 0.00 |
| 480 | 91.0 | 16.636 | 0.92 | 0.00 |
| 520 | 106.8 | 16.580 | 0.91 | 0.00 |
| 560 | 119.0 | 16.674 | 0.90 | 0.00 |
| 600 | 125.5 | 16.767 | 0.90 | 0.00 |
| 640 | 140.7 | 16.804 | 0.89 | 0.00 |
| 680 | 152.2 | 16.774 | 0.88 | 0.00 |
| 720 | 158.4 | 16.827 | 0.88 | 0.00 |
| 760 | 173.1 | 16.974 | 0.86 | 0.00 |
| 800 | 191.6 | 17.133 | 0.84 | 0.00 |
| 840 | 201.5 | 17.129 | 0.84 | 0.00 |
| 880 | 204.6 | 17.116 | 0.85 | 0.00 |
| 920 | 213.5 | 17.144 | 0.82 | 0.00 |
| 960 | 229.1 | 17.206 | 0.82 | 0.00 |
| 1000 | 234.4 | 17.315 | 0.81 | 0.00 |
| 1040 | 248.9 | 17.331 | 0.80 | 0.00 |
| 1080 | 261.8 | 17.454 | 0.79 | 0.01 |
| 1120 | 280.7 | 17.493 | 0.78 | 0.00 |
| 1160 | 280.0 | 17.377 | 0.78 | 0.01 |
| 1200 | 302.8 | 17.531 | 0.75 | 0.01 |
| 1240 | 312.7 | 17.674 | 0.74 | 0.01 |
| 1280 | 322.5 | 17.797 | 0.73 | 0.01 |
| 1320 | 330.2 | 17.708 | 0.73 | 0.01 |
| 1360 | 350.9 | 17.912 | 0.71 | 0.01 |
| 1400 | 366.1 | 18.063 | 0.70 | 0.01 |
| 1440 | 388.2 | 18.206 | 0.66 | 0.02 |
| 1480 | 398.4 | 18.150 | 0.66 | 0.03 |
| 1520 | 425.2 | 18.535 | 0.60 | 0.03 |
| 1560 | 421.4 | 18.520 | 0.58 | 0.04 |
| 1600 | 435.9 | 18.503 | 0.58 | 0.06 |
| 1640 | 449.2 | 18.772 | 0.57 | 0.05 |
| 1680 | 471.2 | 18.866 | 0.55 | 0.06 |
| 1720 | 490.6 | 18.973 | 0.52 | 0.08 |
| 1760 | 515.0 | 18.990 | 0.49 | 0.08 |
| 1800 | 508.2 | 18.850 | 0.49 | 0.10 |
| 1840 | 531.5 | 19.244 | 0.48 | 0.10 |
| 1880 | 573.4 | 19.733 | 0.37 | 0.16 |
| 1920 | 595.0 | 19.931 | 0.34 | 0.25 |
| 1960 | 605.0 | 19.946 | 0.29 | 0.41 |
| 2000 | 618.2 | 20.220 | 0.23 | 0.65 |
| 2040 | 641.3 | 20.834 | 0.21 | 0.81 |
| 2080 | 658.4 | 21.174 | 0.12 | 1.35 |
| 2120 | 680.3 | 21.478 | 0.08 | 2.29 |
| 2160 | 718.0 | 22.048 | 0.04 | 4.72 |
| 2200 | 740.1 | 22.348 | 0.01 | 6.57 |
| 2240 | 760.7 | 22.542 | 0.01 | 7.53 |
| 2280 | 752.2 | 22.555 | 0.01 | 8.70 |

Read in the same way, the runs give:

| Run | Order lost (K) | Flows (K) |
| --- | --- | --- |
| 1 | 1960 | 2040 |
| 2 | 1920 | 1920 |
| 3 | 2000 | 2120 |

Over 3 independent heating runs the order was lost at 1960 ± 23 K. That error is the runs' scatter, and leaves out the potential's own. It is the standard error of the mean, or half the step between rows if that is larger.

#### The crystal beside its own melt

A second copy of the box was melted, and cooled to 1480 K. That melt and the crystal were each followed there for 8 ps at zero pressure. The enthalpy is from the crystal at rest. Errors are from five blocks, and are doubled, since blocks so short are correlated.

|  | Enthalpy (meV/atom) | V (Å³/atom) |
| --- | --- | --- |
| Crystal | 439.3 ± 10.7 | 18.517 ± 0.138 |
| Melt | 531.4 ± 9.2 | 21.067 ± 0.255 |

So the heat of melting at that temperature is 531.4 − 439.3 = 92 ± 14 meV per atom, and the volume changes by 21.067/18.517 − 1 = 14%. A melt that is thick at that temperature may not have had time to settle, which those errors leave out.

A surface takes away the barrier to melting, so such a melt was stacked on a slab of the crystal 43.7 Å thick, cut across the c axis where that leaves the least dipole. That gave 1440 atoms, 69.8 Å long, with two interfaces of 409 Å². Copies settled for 4 ps at each temperature and then ran for 40 ps at zero pressure. Melting takes up heat and freezing gives it out, so the enthalpy shows which side grows. The table has it in meV per atom, from the mean of each run's first three values.

| Time (ps) | 1190 K | 1340 K | 1480 K | 1630 K | 1780 K | 1930 K |
| --- | --- | --- | --- | --- | --- | --- |
| 1 | 2.6 | 0.4 | -2.6 | -5.3 | -4.3 | -6.1 |
| 3 | -0.1 | -0.8 | 1.6 | -1.1 | 2.5 | -2.4 |
| 5 | -2.5 | 0.4 | 1.0 | 6.4 | 1.8 | 8.5 |
| 7 | 3.2 | 1.1 | 2.3 | 5.0 | -6.3 | 12.0 |
| 9 | -4.3 | 2.5 | 9.3 | 0.9 | 0.1 | 17.2 |
| 11 | -7.8 | 3.8 | 5.0 | 2.9 | -6.7 | 22.7 |
| 13 | -3.6 | -1.3 | 6.9 | 8.7 | 4.8 | 33.8 |
| 15 | -8.7 | -9.5 | 8.7 | 7.5 | 17.0 | 21.4 |
| 17 | -2.7 | -4.7 | -0.2 | 14.1 | 30.4 | 29.6 |
| 19 | -5.1 | -3.3 | 3.6 | 12.8 | 18.1 | 28.8 |
| 21 | -2.3 | -4.9 | 2.9 | 5.5 | 19.4 | 41.6 |
| 23 | -6.2 | -12.8 | -0.5 | 1.2 | 19.4 | 35.8 |
| 25 | -9.2 | -7.1 | -8.6 | 11.7 | 26.8 | 28.6 |
| 27 | -7.6 | -3.9 | -2.7 | 11.8 | 24.2 | 33.0 |
| 29 | -4.4 | -0.2 | 1.3 | 10.8 | 21.7 | 21.6 |
| 31 | -7.2 | 0.7 | 3.2 | 16.9 | 32.6 | 25.6 |
| 33 | -5.3 | -5.1 | 4.5 | 14.7 | 32.3 | 30.7 |
| 35 | -5.6 | -7.8 | -2.2 | 15.9 | 23.6 | 35.9 |
| 37 | -8.2 | -9.6 | 4.0 | 15.9 | 20.3 | 39.0 |
| 39 | -11.2 | -4.3 | 3.3 | 12.0 | 21.5 | 21.7 |

The mean of the last three values, over the heat of melting of 92 meV per atom, is the run's rise, which is about the share of the box that melted between those times. It misses what melted sooner, so it can be small in a hot run whose slab has gone. Its error is from the scatter between successive values, taken 1.6 times since they are correlated. The table also gives the share of each element's atoms in the slab that ended within 1.5 Å of where they began, and the share of the melt's atoms within 0.7 Å of the crystal's lattice, carried on beyond its faces, at the start and at the end. A run melts if its rise is over 6% and over twice its error. If instead no element kept 30% of its places, its slab counts as gone, by melting while it settled, provided that a colder run melted. Otherwise it has only left its places, as sliding would do too. It grows if half the melt ends on the lattice, or if the enthalpy fell by 6% and the share on the lattice rose by 10 points, since a cold melt also gives out heat by relaxing.

| T (K) | Rise (%) | O kept (%) | Se kept (%) | Sr kept (%) | Ba kept (%) | Pb kept (%) | Melt on the lattice (%) | Verdict |
| --- | --- | --- | --- | --- | --- | --- | --- | --- |
| 1190 | -9 ± 4 | 78 | 96 | 98 | 99 | 97 | 5 to 4 | steady |
| 1340 | -8 ± 4 | 55 | 93 | 97 | 94 | 84 | 5 to 4 | steady |
| 1480 | 2 ± 5 | 35 | 85 | 89 | 88 | 75 | 4 to 4 | steady |
| 1630 | 16 ± 5 | 18 | 47 | 47 | 53 | 44 | 4 to 3 | melts |
| 1780 | 24 ± 7 | 2 | 1 | 0 | 1 | 0 | 2 to 4 | melts |
| 1930 | 35 ± 8 | 1 | 1 | 0 | 1 | 3 | 3 to 2 | melts |

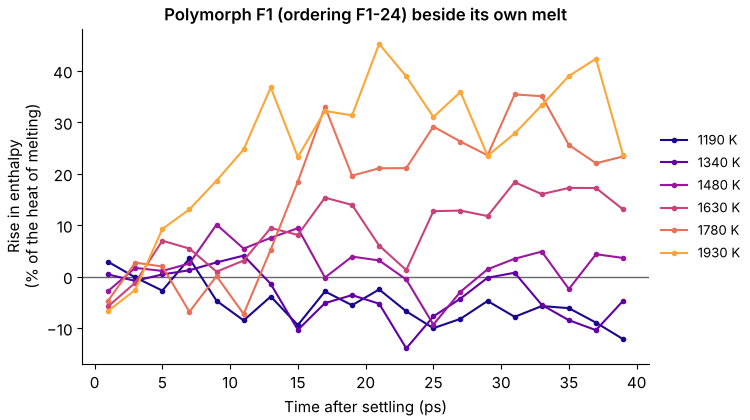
The enthalpy of a box of polymorph F1 (ordering F1-24) and its melt against time, at 6 temperatures, from each run's start and as a share of the heat of melting. A rising line is melting, and a falling one is growth or a relaxing melt. A level line is a slab that neither melts nor grows, or one that has already gone.

Beside its own melt it melted from 1630 K, and at 1480 K did not clearly melt in 40 ps. It was never seen to grow, so the melting point may be well below 1630 K, and below runs in which the slab stood. A complex crystal grows far more slowly than it melts, and a slab this thin can melt a little below the bulk. This is melting to a liquid of the same composition, and a real sample may first split into other compounds, which takes longer than any of these runs.

#### Runs at fixed temperatures

Independent runs began from the crystal at rest. Each settled for 10 ps and was measured for 20 ps at zero pressure, and then ran for 20 ps in its mean cell with a weak thermostat, so that the vibrations are undisturbed. The temperatures were chosen from the runs above. The enthalpy is measured from the crystal at rest, and errors are from five blocks.

| T set (K) | T found (K) | Enthalpy (meV/atom) | V (Å³/atom) | a (Å) | b (Å) | c (Å) | α (°) | β (°) | γ (°) |
| --- | --- | --- | --- | --- | --- | --- | --- | --- | --- |
| 300 | 303 | 79.7 ± 0.6 | 16.407 ± 0.017 | 8.739 ± 0.008 | 10.718 ± 0.003 | 11.120 ± 0.005 | 106.78 ± 0.12 | 92.37 ± 0.06 | 97.76 ± 0.08 |
| 600 | 600 | 159.9 ± 1.0 | 16.760 ± 0.013 | 8.818 ± 0.008 | 10.784 ± 0.014 | 11.157 ± 0.005 | 106.50 ± 0.08 | 92.12 ± 0.08 | 97.43 ± 0.12 |
| 900 | 900 | 243.9 ± 1.8 | 17.175 ± 0.017 | 8.916 ± 0.007 | 10.853 ± 0.008 | 11.203 ± 0.013 | 106.13 ± 0.10 | 92.15 ± 0.05 | 97.05 ± 0.11 |
| 1200 | 1211 | 337.2 ± 4.7 | 17.692 ± 0.054 | 9.048 ± 0.026 | 10.879 ± 0.016 | 11.309 ± 0.010 | 106.01 ± 0.14 | 92.10 ± 0.12 | 96.00 ± 0.14 |
| 1500 | 1494 | 444.3 ± 3.9 | 18.561 ± 0.034 | 9.336 ± 0.014 | 11.004 ± 0.020 | 11.314 ± 0.037 | 105.67 ± 0.20 | 91.31 ± 0.18 | 94.73 ± 0.38 |

A run that is still changing shows a drift. These are successive tenths of each measured stretch, as the enthalpy in meV per atom and V in Å³ per atom.

| Tenth | 300 K | 600 K | 900 K | 1200 K | 1500 K |
| --- | --- | --- | --- | --- | --- |
| 1 | 81.0, 16.507 | 162.2, 16.750 | 244.8, 17.143 | 343.0, 17.675 | 430.9, 18.654 |
| 2 | 82.4, 16.411 | 164.0, 16.715 | 240.8, 17.186 | 342.5, 17.671 | 438.9, 18.561 |
| 3 | 81.1, 16.429 | 161.2, 16.698 | 240.8, 17.113 | 336.5, 17.780 | 458.1, 18.631 |
| 4 | 79.7, 16.395 | 160.9, 16.813 | 237.6, 17.200 | 336.4, 17.798 | 458.6, 18.581 |
| 5 | 79.1, 16.351 | 160.6, 16.793 | 244.9, 17.155 | 345.6, 17.826 | 443.1, 18.535 |
| 6 | 78.2, 16.358 | 159.6, 16.822 | 254.7, 17.249 | 345.3, 17.801 | 437.2, 18.716 |
| 7 | 80.3, 16.429 | 156.4, 16.768 | 242.6, 17.128 | 341.8, 17.687 | 443.6, 18.540 |
| 8 | 78.1, 16.415 | 158.7, 16.708 | 240.8, 17.129 | 342.3, 17.665 | 442.1, 18.345 |
| 9 | 78.8, 16.392 | 158.8, 16.746 | 245.3, 17.204 | 319.4, 17.399 | 447.1, 18.477 |
| 10 | 78.5, 16.384 | 156.9, 16.789 | 246.2, 17.239 | 319.5, 17.621 | 444.0, 18.574 |

Straight lines were put through the runs at 300, 600, 900 and 1200 K. They take the two coldest runs, and further ones for as long as the framework stands, no element diffuses and the relaxed frame stays within 3 meV per atom of the coldest's (below). A line's slope is Σ (T − T̄) y / Σ (T − T̄)², where T is the temperature found and Σ (T − T̄)² = 457281 K². With y = ln V, the volume's expansion is 37.930/457281 = 83 ± 4 × 10⁻⁶/K. The same for a, b and c gives 38 ± 3, 17 ± 2 and 18 ± 3 × 10⁻⁶/K. With y the enthalpy in meV, the heat capacity is 129542/457281 = 0.2833 meV/K per atom, or 3.29 ± 0.06 k. The errors are from the blocks' errors, or from the points' scatter about the line where that is larger. These are means over that range with classical nuclei, and a classical harmonic crystal has exactly 3 k.

#### Whether it survives

The last frame of each run was relaxed at 0 K, cell and all. A crystal that only vibrated returns to its starting energy, one that gathered defects ends above it, and an end below it is a lower structure or distortion that this box can hold. The framework counts as standing if the order's mean over the atoms is over 0.2 and some element's is over 0.3.

| T (K) | O order | Se order | Sr order | Ba order | Pb order | Mean order | Relaxed energy (meV/atom) | Relaxed V (Å³/atom) | Atoms off their sites |
| --- | --- | --- | --- | --- | --- | --- | --- | --- | --- |
| 300 | 0.93 | 0.98 | 0.98 | 0.98 | 0.98 | 0.95 | 0.0 | 16.086 | 0 |
| 600 | 0.85 | 0.96 | 0.96 | 0.96 | 0.97 | 0.89 | 0.0 | 16.085 | 0 |
| 900 | 0.75 | 0.92 | 0.93 | 0.93 | 0.94 | 0.82 | 0.0 | 16.087 | 0 |
| 1200 | 0.66 | 0.89 | 0.91 | 0.90 | 0.92 | 0.76 | 2.3 | 16.111 | 1 O, 1 Se |
| 1500 | 0.42 | 0.76 | 0.82 | 0.78 | 0.85 | 0.57 | 21.7 | 16.312 | 17 O, 9 Se, 1 Sr, 1 Ba, 1 Pb |

The framework stood for 50 ps at 300, 600, 900, 1200 and 1500 K. Relaxed at 0 K, the last frame from 300, 600 and 900 K returned to the starting structure. That from 1500 K ended 21.7 meV per atom above the starting structure, with 29 atoms more than 0.7 Å from any starting site of their element, and 1200 K gave a higher state too. O changed place at 1200 and 1500 K without travelling far, whether by hops, by groups that turn or by a part that slid.

#### Thermal motion

The atoms' paths were followed over the last 40 ps of each run.

The mean squared displacement of O, in Å²:

| Time (ps) | 300 K | 600 K | 900 K | 1200 K | 1500 K |
| --- | --- | --- | --- | --- | --- |
| 0.05 | 0.049 | 0.100 | 0.152 | 0.206 | 0.265 |
| 0.10 | 0.093 | 0.198 | 0.313 | 0.440 | 0.599 |
| 0.15 | 0.094 | 0.214 | 0.366 | 0.556 | 0.846 |
| 0.25 | 0.100 | 0.219 | 0.364 | 0.578 | 1.052 |
| 0.45 | 0.088 | 0.201 | 0.345 | 0.575 | 1.243 |
| 0.75 | 0.080 | 0.183 | 0.323 | 0.553 | 1.361 |
| 1.35 | 0.083 | 0.190 | 0.331 | 0.563 | 1.525 |
| 2.30 | 0.083 | 0.189 | 0.326 | 0.579 | 1.805 |
| 4.00 | 0.083 | 0.193 | 0.333 | 0.620 | 2.149 |
| 6.00 | 0.084 | 0.192 | 0.332 | 0.644 | 2.508 |
| 8.00 | 0.084 | 0.191 | 0.333 | 0.687 | 2.754 |
| 10.00 | 0.085 | 0.192 | 0.324 | 0.732 | 2.996 |
| 12.00 | 0.085 | 0.187 | 0.340 | 0.737 | 3.266 |
| 14.00 | 0.084 | 0.190 | 0.331 | 0.771 | 3.505 |
| 16.00 | 0.084 | 0.196 | 0.331 | 0.822 | 3.758 |

The mean squared displacement of Se, in Å²:

| Time (ps) | 300 K | 600 K | 900 K | 1200 K | 1500 K |
| --- | --- | --- | --- | --- | --- |
| 0.05 | 0.016 | 0.032 | 0.048 | 0.064 | 0.082 |
| 0.10 | 0.043 | 0.091 | 0.138 | 0.186 | 0.239 |
| 0.15 | 0.059 | 0.129 | 0.201 | 0.280 | 0.378 |
| 0.25 | 0.052 | 0.121 | 0.202 | 0.310 | 0.489 |
| 0.45 | 0.047 | 0.109 | 0.181 | 0.285 | 0.540 |
| 0.75 | 0.041 | 0.095 | 0.163 | 0.264 | 0.524 |
| 1.35 | 0.044 | 0.100 | 0.168 | 0.258 | 0.491 |
| 2.30 | 0.043 | 0.099 | 0.164 | 0.257 | 0.522 |
| 4.00 | 0.044 | 0.103 | 0.166 | 0.263 | 0.524 |
| 6.00 | 0.044 | 0.103 | 0.168 | 0.255 | 0.515 |
| 8.00 | 0.043 | 0.101 | 0.168 | 0.257 | 0.520 |
| 10.00 | 0.046 | 0.104 | 0.164 | 0.264 | 0.541 |
| 12.00 | 0.045 | 0.102 | 0.170 | 0.247 | 0.521 |
| 14.00 | 0.045 | 0.103 | 0.163 | 0.255 | 0.516 |
| 16.00 | 0.044 | 0.099 | 0.166 | 0.262 | 0.531 |

The mean squared displacement of Sr, in Å²:

| Time (ps) | 300 K | 600 K | 900 K | 1200 K | 1500 K |
| --- | --- | --- | --- | --- | --- |
| 0.05 | 0.019 | 0.038 | 0.056 | 0.078 | 0.095 |
| 0.10 | 0.054 | 0.111 | 0.166 | 0.231 | 0.285 |
| 0.15 | 0.075 | 0.158 | 0.243 | 0.347 | 0.441 |
| 0.25 | 0.069 | 0.157 | 0.255 | 0.396 | 0.573 |
| 0.45 | 0.059 | 0.132 | 0.215 | 0.349 | 0.621 |
| 0.75 | 0.054 | 0.123 | 0.200 | 0.335 | 0.611 |
| 1.35 | 0.056 | 0.127 | 0.205 | 0.329 | 0.574 |
| 2.30 | 0.057 | 0.126 | 0.200 | 0.327 | 0.605 |
| 4.00 | 0.056 | 0.132 | 0.206 | 0.339 | 0.617 |
| 6.00 | 0.057 | 0.130 | 0.217 | 0.321 | 0.640 |
| 8.00 | 0.058 | 0.133 | 0.205 | 0.332 | 0.594 |
| 10.00 | 0.061 | 0.124 | 0.203 | 0.361 | 0.613 |
| 12.00 | 0.058 | 0.125 | 0.222 | 0.297 | 0.596 |
| 14.00 | 0.061 | 0.124 | 0.209 | 0.328 | 0.625 |
| 16.00 | 0.063 | 0.126 | 0.217 | 0.358 | 0.598 |

The mean squared displacement of Ba, in Å²:

| Time (ps) | 300 K | 600 K | 900 K | 1200 K | 1500 K |
| --- | --- | --- | --- | --- | --- |
| 0.05 | 0.012 | 0.026 | 0.038 | 0.051 | 0.065 |
| 0.10 | 0.038 | 0.081 | 0.122 | 0.164 | 0.215 |
| 0.15 | 0.060 | 0.130 | 0.201 | 0.275 | 0.372 |
| 0.25 | 0.065 | 0.151 | 0.250 | 0.368 | 0.560 |
| 0.45 | 0.043 | 0.105 | 0.177 | 0.285 | 0.562 |
| 0.75 | 0.045 | 0.107 | 0.183 | 0.284 | 0.535 |
| 1.35 | 0.045 | 0.107 | 0.180 | 0.271 | 0.503 |
| 2.30 | 0.044 | 0.106 | 0.172 | 0.270 | 0.539 |
| 4.00 | 0.045 | 0.109 | 0.179 | 0.270 | 0.525 |
| 6.00 | 0.047 | 0.107 | 0.175 | 0.260 | 0.530 |
| 8.00 | 0.044 | 0.107 | 0.181 | 0.265 | 0.521 |
| 10.00 | 0.048 | 0.107 | 0.179 | 0.269 | 0.547 |
| 12.00 | 0.046 | 0.100 | 0.180 | 0.255 | 0.513 |
| 14.00 | 0.050 | 0.103 | 0.174 | 0.256 | 0.530 |
| 16.00 | 0.045 | 0.111 | 0.173 | 0.273 | 0.536 |

The mean squared displacement of Pb, in Å²:

| Time (ps) | 300 K | 600 K | 900 K | 1200 K | 1500 K |
| --- | --- | --- | --- | --- | --- |
| 0.05 | 0.009 | 0.017 | 0.026 | 0.035 | 0.045 |
| 0.10 | 0.032 | 0.062 | 0.095 | 0.127 | 0.160 |
| 0.15 | 0.062 | 0.122 | 0.186 | 0.249 | 0.312 |
| 0.25 | 0.118 | 0.235 | 0.364 | 0.493 | 0.626 |
| 0.45 | 0.129 | 0.273 | 0.441 | 0.649 | 0.938 |
| 0.75 | 0.060 | 0.133 | 0.230 | 0.385 | 0.799 |
| 1.35 | 0.091 | 0.198 | 0.313 | 0.456 | 0.755 |
| 2.30 | 0.084 | 0.179 | 0.294 | 0.440 | 0.804 |
| 4.00 | 0.090 | 0.179 | 0.302 | 0.417 | 0.815 |
| 6.00 | 0.088 | 0.186 | 0.310 | 0.450 | 0.797 |
| 8.00 | 0.086 | 0.175 | 0.301 | 0.452 | 0.827 |
| 10.00 | 0.087 | 0.187 | 0.297 | 0.452 | 0.802 |
| 12.00 | 0.090 | 0.160 | 0.310 | 0.454 | 0.847 |
| 14.00 | 0.090 | 0.177 | 0.314 | 0.452 | 0.860 |
| 16.00 | 0.082 | 0.180 | 0.283 | 0.486 | 0.787 |

U is the variance of an atom's position along one direction, for the atoms that kept to one site, with their mean position over each picosecond within 1 Å of it, and B = 8π²U is the thermal factor that diffraction would measure. Their errors are from the scatter among copies of one site, and from how far the run was off its temperature, and are doubled, since the copies don't move independently. The counts and the furthest move compare an atom's mean position in the last picosecond with that in the first, so they leave out vibration and fast turning. D is a sixth of the slope of the mean squared displacement, between a tenth and four tenths of the run. It is resolved if it's over three times its error, from resampling the atoms, and ten atoms went beyond 2 Å, or if it's over twice its error and five went beyond 6 Å. The element then diffuses if two went beyond 6 Å, and otherwise D is an upper limit. Short of that, it changes place if any atom went beyond 2 Å, and strays if over a quarter of its atoms didn't keep to one site. Otherwise it vibrates, off its site if half its atoms ended over 0.5 Å from any.

| T (K) | Element | Atoms | Kept one site | Median from a site (Å) | U (Å²) | B (Å²) | Over 2 Å | Over 6 Å | Furthest (Å) | D (cm²/s) | Verdict |
| --- | --- | --- | --- | --- | --- | --- | --- | --- | --- | --- | --- |
| 300 | O | 288 | 288 | 0.03 | 0.0140 ± 0.0003 | 1.11 ± 0.03 | 0 | 0 | 0.2 | not resolved | vibrates |
| 300 | Se | 96 | 96 | 0.02 | 0.0074 ± 0.0002 | 0.59 ± 0.01 | 0 | 0 | 0.1 | not resolved | vibrates |
| 300 | Sr | 32 | 32 | 0.03 | 0.0095 ± 0.0003 | 0.75 ± 0.02 | 0 | 0 | 0.1 | not resolved | vibrates |
| 300 | Ba | 48 | 48 | 0.02 | 0.0077 ± 0.0002 | 0.61 ± 0.02 | 0 | 0 | 0.1 | not resolved | vibrates |
| 300 | Pb | 16 | 16 | 0.05 | 0.0144 ± 0.0006 | 1.14 ± 0.05 | 0 | 0 | 0.1 | not resolved | vibrates |
| 600 | O | 288 | 288 | 0.05 | 0.0318 ± 0.0002 | 2.51 ± 0.02 | 0 | 0 | 0.2 | not resolved | vibrates |
| 600 | Se | 96 | 96 | 0.04 | 0.0168 ± 0.0002 | 1.33 ± 0.01 | 0 | 0 | 0.1 | not resolved | vibrates |
| 600 | Sr | 32 | 32 | 0.05 | 0.0212 ± 0.0004 | 1.67 ± 0.03 | 0 | 0 | 0.1 | not resolved | vibrates |
| 600 | Ba | 48 | 48 | 0.04 | 0.0179 ± 0.0003 | 1.41 ± 0.02 | 0 | 0 | 0.1 | not resolved | vibrates |
| 600 | Pb | 16 | 16 | 0.08 | 0.0304 ± 0.0010 | 2.40 ± 0.08 | 0 | 0 | 0.2 | not resolved | vibrates |
| 900 | O | 288 | 288 | 0.10 | 0.0548 ± 0.0004 | 4.33 ± 0.03 | 0 | 0 | 0.5 | not resolved | vibrates |
| 900 | Se | 96 | 96 | 0.08 | 0.0278 ± 0.0003 | 2.20 ± 0.03 | 0 | 0 | 0.2 | not resolved | vibrates |
| 900 | Sr | 32 | 32 | 0.07 | 0.0343 ± 0.0007 | 2.71 ± 0.05 | 0 | 0 | 0.2 | not resolved | vibrates |
| 900 | Ba | 48 | 48 | 0.06 | 0.0297 ± 0.0004 | 2.34 ± 0.03 | 0 | 0 | 0.2 | not resolved | vibrates |
| 900 | Pb | 16 | 16 | 0.12 | 0.0492 ± 0.0021 | 3.89 ± 0.17 | 0 | 0 | 0.3 | not resolved | vibrates |
| 1200 | O | 288 | 253 | 0.13 | 0.0883 ± 0.0018 | 6.97 ± 0.14 | 28 | 0 | 2.8 | at most 2.71e-7 ± 6.25e-8 | changes place |
| 1200 | Se | 96 | 96 | 0.09 | 0.0437 ± 0.0010 | 3.45 ± 0.08 | 0 | 0 | 1.1 | not resolved | vibrates |
| 1200 | Sr | 32 | 32 | 0.12 | 0.0554 ± 0.0014 | 4.37 ± 0.11 | 0 | 0 | 0.5 | not resolved | vibrates |
| 1200 | Ba | 48 | 48 | 0.09 | 0.0457 ± 0.0011 | 3.61 ± 0.09 | 0 | 0 | 0.5 | not resolved | vibrates |
| 1200 | Pb | 16 | 16 | 0.18 | 0.0741 ± 0.0033 | 5.85 ± 0.26 | 0 | 0 | 0.4 | not resolved | vibrates |
| 1500 | O | 288 | 43 | 0.31 | 0.1486 ± 0.0045 | 11.73 ± 0.35 | 150 | 0 | 3.0 | at most 2.18e-6 ± 1.37e-7 | changes place |
| 1500 | Se | 96 | 88 | 0.22 | 0.0849 ± 0.0026 | 6.71 ± 0.20 | 0 | 0 | 1.2 | not resolved | vibrates |
| 1500 | Sr | 32 | 32 | 0.26 | 0.1020 ± 0.0040 | 8.05 ± 0.32 | 0 | 0 | 0.7 | not resolved | vibrates |
| 1500 | Ba | 48 | 47 | 0.23 | 0.0891 ± 0.0026 | 7.04 ± 0.21 | 0 | 0 | 1.2 | not resolved | vibrates |
| 1500 | Pb | 16 | 16 | 0.34 | 0.1348 ± 0.0078 | 10.64 ± 0.61 | 0 | 0 | 0.8 | not resolved | vibrates |

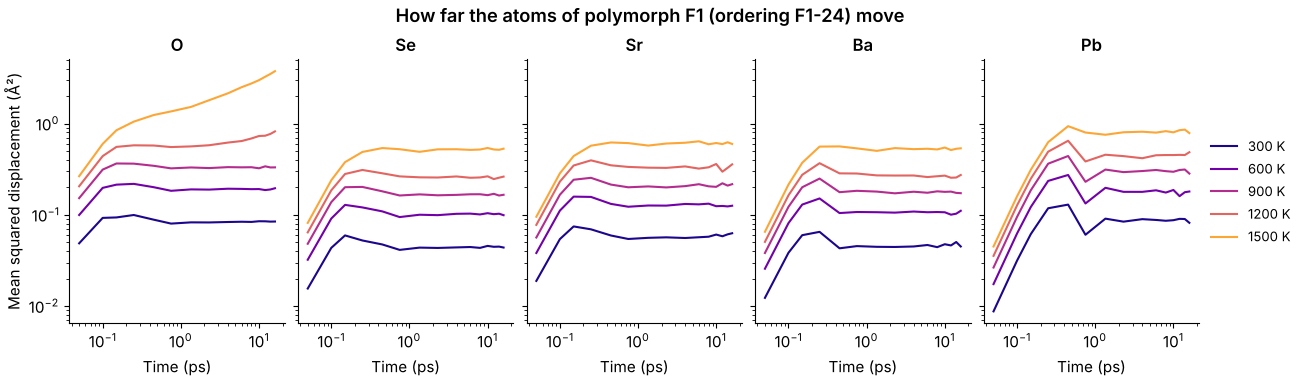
Each element's mean squared displacement against time in polymorph F1 (ordering F1-24), with no defects put in. A level line is bounded motion, such as vibration or a group's turning, and one that keeps rising is hopping, diffusion or the sliding of layers or chains.

#### Radial distributions

g(r) is the density of one element's atoms at a distance r from another's, over their mean density. It was gathered in the mean cell in steps of 0.05 Å, and is printed in steps of 0.1 Å from the first that isn't empty.

At 300 K:

| r (Å) | O–O | O–Se | O–Sr | O–Ba | O–Pb | Se–Se | Se–Sr | Se–Ba | Se–Pb | Sr–Sr | Sr–Ba | Sr–Pb | Ba–Ba | Ba–Pb | Pb–Pb |
| --- | --- | --- | --- | --- | --- | --- | --- | --- | --- | --- | --- | --- | --- | --- | --- |
| 1.55 | 0 | 0.01 | 0 | 0 | 0 | 0 | 0 | 0 | 0 | 0 | 0 | 0 | 0 | 0 | 0 |
| 1.65 | 0 | 13.08 | 0 | 0 | 0 | 0 | 0 | 0 | 0 | 0 | 0 | 0 | 0 | 0 | 0 |
| 1.75 | 0 | 9.58 | 0 | 0 | 0 | 0 | 0 | 0 | 0 | 0 | 0 | 0 | 0 | 0 | 0 |
| 1.85 | 0 | 0.04 | 0 | 0 | 0 | 0 | 0 | 0 | 0 | 0 | 0 | 0 | 0 | 0 | 0 |
| 1.95 | 0 | 0 | 0 | 0 | 0 | 0 | 0 | 0 | 0 | 0 | 0 | 0 | 0 | 0 | 0 |
| 2.05 | 0 | 0 | 0 | 0 | 0 | 0 | 0 | 0 | 0 | 0 | 0 | 0 | 0 | 0 | 0 |
| 2.15 | 0 | 0 | 0 | 0 | 0 | 0 | 0 | 0 | 0 | 0 | 0 | 0 | 0 | 0 | 0 |
| 2.25 | 0 | 0 | 0 | 0 | 0.14 | 0 | 0 | 0 | 0 | 0 | 0 | 0 | 0 | 0 | 0 |
| 2.35 | 0 | 0 | 0.12 | 0 | 1.01 | 0 | 0 | 0 | 0 | 0 | 0 | 0 | 0 | 0 | 0 |
| 2.45 | 0.11 | 0 | 1.61 | 0.02 | 2.80 | 0 | 0 | 0 | 0 | 0 | 0 | 0 | 0 | 0 | 0 |
| 2.55 | 1.95 | 0 | 5.28 | 0.51 | 3.60 | 0 | 0 | 0 | 0 | 0 | 0 | 0 | 0 | 0 | 0 |
| 2.65 | 3.44 | 0.05 | 7.05 | 3.30 | 4.15 | 0 | 0 | 0 | 0 | 0 | 0 | 0 | 0 | 0 | 0 |
| 2.75 | 0.96 | 0.31 | 5.27 | 6.81 | 3.57 | 0 | 0 | 0 | 0 | 0 | 0 | 0 | 0 | 0 | 0 |
| 2.85 | 0.50 | 0.62 | 2.57 | 6.41 | 3.02 | 0 | 0 | 0 | 0 | 0 | 0 | 0 | 0 | 0 | 0 |
| 2.95 | 0.88 | 0.76 | 1.38 | 3.75 | 2.46 | 0 | 0 | 0 | 0 | 0 | 0 | 0 | 0 | 0 | 0 |
| 3.05 | 1.10 | 0.53 | 0.83 | 1.80 | 1.68 | 0.01 | 0 | 0 | 0 | 0 | 0 | 0 | 0 | 0 | 0 |
| 3.15 | 1.31 | 0.35 | 0.66 | 0.86 | 1.10 | 0.12 | 0 | 0 | 0.04 | 0 | 0 | 0 | 0 | 0 | 0 |
| 3.25 | 1.58 | 0.46 | 0.50 | 0.45 | 0.68 | 0.83 | 0.30 | 0.01 | 0.34 | 0 | 0 | 0 | 0 | 0 | 0 |
| 3.35 | 1.62 | 0.90 | 0.36 | 0.18 | 0.50 | 2.45 | 2.01 | 0.32 | 1.73 | 0 | 0 | 0 | 0 | 0 | 0 |
| 3.45 | 1.42 | 1.30 | 0.23 | 0.06 | 0.29 | 3.41 | 4.28 | 2.57 | 3.31 | 0 | 0 | 0 | 0 | 0 | 0 |
| 3.55 | 1.09 | 1.35 | 0.11 | 0.01 | 0.16 | 2.63 | 6.23 | 6.64 | 5.23 | 0 | 0 | 0 | 0 | 0 | 0 |
| 3.65 | 0.77 | 1.05 | 0.06 | 0 | 0.11 | 1.08 | 7.82 | 8.03 | 7.66 | 0 | 0 | 0 | 0 | 0 | 0 |
| 3.75 | 0.64 | 0.78 | 0.04 | 0 | 0.05 | 0.31 | 8.03 | 6.95 | 7.56 | 0 | 0 | 0 | 0 | 0 | 0 |
| 3.85 | 0.59 | 0.53 | 0.05 | 0.01 | 0.03 | 0.04 | 4.21 | 5.59 | 4.69 | 0 | 0 | 0 | 0 | 0 | 0 |
| 3.95 | 0.72 | 0.40 | 0.18 | 0.03 | 0.08 | 0 | 1.24 | 2.57 | 2.23 | 0 | 0 | 0.02 | 0 | 0 | 0 |
| 4.05 | 0.94 | 0.66 | 0.33 | 0.11 | 0.17 | 0 | 0.16 | 0.59 | 0.68 | 0.22 | 0 | 0.21 | 0 | 0.06 | 0 |
| 4.15 | 1.20 | 1.28 | 0.40 | 0.23 | 0.30 | 0.01 | 0.02 | 0.09 | 0.20 | 1.23 | 0.09 | 0.91 | 0.06 | 0.63 | 0.11 |
| 4.25 | 1.32 | 1.92 | 0.27 | 0.35 | 0.39 | 0.10 | 0 | 0.01 | 0.04 | 3.46 | 0.86 | 2.26 | 0.45 | 2.09 | 0.38 |
| 4.35 | 1.30 | 2.16 | 0.30 | 0.48 | 0.50 | 0.57 | 0 | 0 | 0 | 4.61 | 3.53 | 2.96 | 2.08 | 4.33 | 1.96 |
| 4.45 | 1.20 | 1.86 | 0.83 | 0.76 | 0.90 | 1.27 | 0 | 0 | 0 | 4.20 | 6.67 | 3.69 | 4.71 | 5.83 | 4.44 |
| 4.55 | 1.10 | 1.36 | 1.79 | 1.44 | 1.29 | 1.67 | 0 | 0 | 0 | 2.74 | 7.20 | 2.96 | 5.89 | 5.91 | 5.49 |
| 4.65 | 0.94 | 0.89 | 2.48 | 2.24 | 1.95 | 1.43 | 0 | 0 | 0 | 3.23 | 4.65 | 1.93 | 5.12 | 5.24 | 4.17 |
| 4.75 | 0.81 | 0.64 | 2.37 | 2.42 | 2.46 | 0.89 | 0 | 0 | 0 | 3.46 | 1.75 | 1.75 | 2.91 | 3.98 | 1.96 |
| 4.85 | 0.76 | 0.57 | 2.13 | 2.02 | 2.62 | 0.25 | 0 | 0 | 0 | 2.96 | 0.55 | 1.06 | 1.29 | 2.38 | 0.42 |
| 4.95 | 0.87 | 0.66 | 1.83 | 1.68 | 2.08 | 0.05 | 0 | 0 | 0 | 1.51 | 0.15 | 0.84 | 0.29 | 0.76 | 0 |
| 5.05 | 1.05 | 0.86 | 1.34 | 1.41 | 1.54 | 0 | 0 | 0 | 0 | 0.55 | 0.03 | 0.40 | 0.05 | 0.20 | 0 |
| 5.15 | 1.19 | 0.95 | 0.90 | 1.16 | 0.98 | 0.02 | 0 | 0 | 0.01 | 0.22 | 0.01 | 0.24 | 0 | 0.03 | 0 |
| 5.25 | 1.27 | 0.84 | 0.81 | 0.99 | 0.67 | 0.16 | 0.03 | 0 | 0.14 | 0.23 | 0.04 | 0.27 | 0.06 | 0.11 | 0 |
| 5.35 | 1.30 | 0.69 | 0.72 | 0.84 | 0.54 | 0.78 | 0.17 | 0.02 | 0.41 | 0.61 | 0.12 | 0.85 | 0.37 | 0.48 | 0 |
| 5.45 | 1.33 | 0.82 | 0.56 | 0.62 | 0.41 | 2.19 | 0.47 | 0.13 | 0.64 | 1.33 | 0.38 | 1.26 | 1.12 | 0.75 | 0 |
| 5.55 | 1.26 | 1.13 | 0.31 | 0.42 | 0.38 | 3.75 | 0.70 | 0.40 | 0.58 | 1.62 | 0.55 | 1.53 | 1.83 | 1.03 | 0 |
| 5.65 | 1.02 | 1.45 | 0.22 | 0.28 | 0.35 | 4.52 | 0.52 | 0.76 | 0.31 | 1.30 | 0.51 | 1.26 | 1.43 | 1.03 | 0 |
| 5.75 | 0.74 | 1.61 | 0.31 | 0.38 | 0.38 | 4.19 | 0.41 | 0.98 | 0.25 | 0.76 | 0.32 | 0.65 | 0.62 | 0.50 | 0 |
| 5.85 | 0.58 | 1.65 | 0.68 | 0.57 | 0.53 | 2.89 | 0.61 | 0.88 | 0.34 | 0.37 | 0.12 | 0.39 | 0.16 | 0.22 | 0 |
| 5.95 | 0.46 | 1.56 | 1.03 | 0.76 | 0.72 | 1.30 | 0.87 | 0.59 | 0.68 | 0.06 | 0.03 | 0.06 | 0.01 | 0.06 | 0 |

At 600 K:

| r (Å) | O–O | O–Se | O–Sr | O–Ba | O–Pb | Se–Se | Se–Sr | Se–Ba | Se–Pb | Sr–Sr | Sr–Ba | Sr–Pb | Ba–Ba | Ba–Pb | Pb–Pb |
| --- | --- | --- | --- | --- | --- | --- | --- | --- | --- | --- | --- | --- | --- | --- | --- |
| 1.55 | 0 | 0.18 | 0 | 0 | 0 | 0 | 0 | 0 | 0 | 0 | 0 | 0 | 0 | 0 | 0 |
| 1.65 | 0 | 12.25 | 0 | 0 | 0 | 0 | 0 | 0 | 0 | 0 | 0 | 0 | 0 | 0 | 0 |
| 1.75 | 0 | 10.28 | 0 | 0 | 0 | 0 | 0 | 0 | 0 | 0 | 0 | 0 | 0 | 0 | 0 |
| 1.85 | 0 | 0.40 | 0 | 0 | 0 | 0 | 0 | 0 | 0 | 0 | 0 | 0 | 0 | 0 | 0 |
| 1.95 | 0 | 0 | 0 | 0 | 0 | 0 | 0 | 0 | 0 | 0 | 0 | 0 | 0 | 0 | 0 |
| 2.05 | 0 | 0 | 0 | 0 | 0 | 0 | 0 | 0 | 0 | 0 | 0 | 0 | 0 | 0 | 0 |
| 2.15 | 0 | 0 | 0 | 0 | 0.05 | 0 | 0 | 0 | 0 | 0 | 0 | 0 | 0 | 0 | 0 |
| 2.25 | 0 | 0 | 0.11 | 0 | 0.55 | 0 | 0 | 0 | 0 | 0 | 0 | 0 | 0 | 0 | 0 |
| 2.35 | 0.02 | 0 | 0.64 | 0.01 | 1.49 | 0 | 0 | 0 | 0 | 0 | 0 | 0 | 0 | 0 | 0 |
| 2.45 | 0.38 | 0 | 2.57 | 0.23 | 2.84 | 0 | 0 | 0 | 0 | 0 | 0 | 0 | 0 | 0 | 0 |
| 2.55 | 1.91 | 0.02 | 4.78 | 1.46 | 3.54 | 0 | 0 | 0 | 0 | 0 | 0 | 0 | 0 | 0 | 0 |
| 2.65 | 2.82 | 0.12 | 5.31 | 3.77 | 3.45 | 0 | 0 | 0 | 0 | 0 | 0 | 0 | 0 | 0 | 0 |
| 2.75 | 1.44 | 0.28 | 4.38 | 5.23 | 2.98 | 0 | 0 | 0 | 0 | 0 | 0 | 0 | 0 | 0 | 0 |
| 2.85 | 0.68 | 0.45 | 3.03 | 4.93 | 2.65 | 0 | 0 | 0 | 0 | 0 | 0 | 0 | 0 | 0 | 0 |
| 2.95 | 0.82 | 0.59 | 1.86 | 3.64 | 2.24 | 0.01 | 0 | 0 | 0 | 0 | 0 | 0 | 0 | 0 | 0 |
| 3.05 | 1.07 | 0.60 | 1.09 | 2.34 | 1.67 | 0.05 | 0.01 | 0 | 0.02 | 0 | 0 | 0 | 0 | 0 | 0 |
| 3.15 | 1.25 | 0.57 | 0.74 | 1.30 | 1.23 | 0.37 | 0.08 | 0 | 0.18 | 0 | 0 | 0 | 0 | 0 | 0 |
| 3.25 | 1.33 | 0.67 | 0.54 | 0.73 | 0.97 | 0.91 | 0.75 | 0.11 | 0.86 | 0 | 0 | 0 | 0 | 0 | 0 |
| 3.35 | 1.38 | 0.79 | 0.43 | 0.38 | 0.62 | 1.72 | 2.11 | 0.84 | 2.13 | 0 | 0 | 0 | 0 | 0 | 0 |
| 3.45 | 1.27 | 0.96 | 0.26 | 0.20 | 0.50 | 2.54 | 4.00 | 2.74 | 3.46 | 0 | 0 | 0 | 0 | 0 | 0 |
| 3.55 | 1.11 | 1.09 | 0.20 | 0.11 | 0.35 | 2.41 | 5.56 | 5.30 | 5.00 | 0 | 0 | 0 | 0 | 0 | 0 |
| 3.65 | 0.95 | 0.98 | 0.14 | 0.05 | 0.18 | 1.59 | 6.70 | 6.79 | 5.77 | 0 | 0 | 0.04 | 0 | 0 | 0 |
| 3.75 | 0.80 | 0.84 | 0.12 | 0.03 | 0.15 | 0.83 | 6.41 | 6.79 | 5.67 | 0.02 | 0 | 0 | 0 | 0 | 0 |
| 3.85 | 0.77 | 0.69 | 0.14 | 0.04 | 0.10 | 0.32 | 4.77 | 5.42 | 4.41 | 0.05 | 0 | 0.07 | 0 | 0.02 | 0 |
| 3.95 | 0.83 | 0.68 | 0.19 | 0.05 | 0.17 | 0.11 | 2.50 | 3.32 | 3.25 | 0.11 | 0.03 | 0.24 | 0 | 0.04 | 0.06 |
| 4.05 | 0.94 | 0.86 | 0.28 | 0.12 | 0.20 | 0.03 | 1.22 | 1.56 | 1.74 | 0.55 | 0.09 | 0.43 | 0.07 | 0.27 | 0.06 |
| 4.15 | 1.06 | 1.22 | 0.34 | 0.20 | 0.30 | 0.06 | 0.32 | 0.56 | 0.90 | 1.67 | 0.42 | 1.24 | 0.31 | 0.82 | 0.52 |
| 4.25 | 1.16 | 1.61 | 0.38 | 0.38 | 0.41 | 0.26 | 0.10 | 0.16 | 0.37 | 2.52 | 1.52 | 1.63 | 0.86 | 2.18 | 1.16 |
| 4.35 | 1.24 | 1.81 | 0.59 | 0.56 | 0.56 | 0.59 | 0.02 | 0.03 | 0.16 | 3.20 | 3.19 | 2.43 | 2.23 | 3.89 | 1.90 |
| 4.45 | 1.19 | 1.74 | 0.94 | 0.87 | 0.93 | 1.02 | 0.01 | 0.01 | 0.05 | 4.02 | 5.01 | 3.08 | 3.31 | 4.90 | 3.44 |
| 4.55 | 1.14 | 1.45 | 1.49 | 1.29 | 1.33 | 1.33 | 0 | 0 | 0.01 | 3.85 | 5.43 | 2.68 | 4.64 | 5.24 | 4.01 |
| 4.65 | 1.03 | 1.13 | 1.89 | 1.76 | 1.69 | 1.29 | 0 | 0 | 0 | 3.19 | 4.60 | 2.07 | 4.54 | 4.79 | 2.82 |
| 4.75 | 0.94 | 0.84 | 2.06 | 2.03 | 2.02 | 0.91 | 0 | 0 | 0 | 2.86 | 3.07 | 1.75 | 3.44 | 3.84 | 2.26 |
| 4.85 | 0.88 | 0.73 | 2.07 | 2.03 | 2.21 | 0.53 | 0 | 0 | 0 | 2.36 | 1.39 | 1.37 | 2.04 | 2.80 | 1.79 |
| 4.95 | 0.92 | 0.70 | 1.90 | 1.83 | 1.88 | 0.23 | 0 | 0 | 0.01 | 1.86 | 0.62 | 1.15 | 1.04 | 1.59 | 0.86 |
| 5.05 | 1.01 | 0.79 | 1.57 | 1.60 | 1.58 | 0.09 | 0.01 | 0 | 0.02 | 1.26 | 0.23 | 0.61 | 0.38 | 0.85 | 0.08 |
| 5.15 | 1.07 | 0.89 | 1.16 | 1.31 | 1.21 | 0.12 | 0.03 | 0 | 0.04 | 0.76 | 0.12 | 0.43 | 0.23 | 0.54 | 0.15 |
| 5.25 | 1.15 | 0.87 | 0.90 | 1.04 | 0.93 | 0.35 | 0.08 | 0.01 | 0.15 | 0.64 | 0.12 | 0.49 | 0.27 | 0.36 | 0 |
| 5.35 | 1.21 | 0.83 | 0.68 | 0.82 | 0.74 | 0.99 | 0.17 | 0.06 | 0.27 | 0.74 | 0.17 | 0.86 | 0.53 | 0.47 | 0 |
| 5.45 | 1.26 | 0.90 | 0.56 | 0.65 | 0.57 | 1.96 | 0.36 | 0.17 | 0.36 | 1.08 | 0.32 | 1.03 | 0.91 | 0.61 | 0 |
| 5.55 | 1.20 | 1.05 | 0.46 | 0.53 | 0.48 | 3.05 | 0.46 | 0.36 | 0.49 | 1.20 | 0.40 | 1.09 | 1.09 | 0.65 | 0 |
| 5.65 | 1.04 | 1.26 | 0.41 | 0.45 | 0.49 | 3.60 | 0.54 | 0.59 | 0.50 | 1.02 | 0.40 | 1.18 | 1.17 | 0.73 | 0 |
| 5.75 | 0.87 | 1.37 | 0.49 | 0.47 | 0.50 | 3.70 | 0.58 | 0.76 | 0.52 | 0.90 | 0.34 | 0.85 | 0.89 | 0.59 | 0 |
| 5.85 | 0.69 | 1.46 | 0.59 | 0.55 | 0.54 | 2.98 | 0.63 | 0.82 | 0.52 | 0.61 | 0.19 | 0.47 | 0.47 | 0.42 | 0 |
| 5.95 | 0.57 | 1.50 | 0.78 | 0.71 | 0.69 | 1.99 | 0.71 | 0.73 | 0.58 | 0.30 | 0.14 | 0.30 | 0.20 | 0.24 | 0 |

At 900 K:

| r (Å) | O–O | O–Se | O–Sr | O–Ba | O–Pb | Se–Se | Se–Sr | Se–Ba | Se–Pb | Sr–Sr | Sr–Ba | Sr–Pb | Ba–Ba | Ba–Pb | Pb–Pb |
| --- | --- | --- | --- | --- | --- | --- | --- | --- | --- | --- | --- | --- | --- | --- | --- |
| 1.55 | 0 | 0.49 | 0 | 0 | 0 | 0 | 0 | 0 | 0 | 0 | 0 | 0 | 0 | 0 | 0 |
| 1.65 | 0 | 11.52 | 0 | 0 | 0 | 0 | 0 | 0 | 0 | 0 | 0 | 0 | 0 | 0 | 0 |
| 1.75 | 0 | 10.54 | 0 | 0 | 0 | 0 | 0 | 0 | 0 | 0 | 0 | 0 | 0 | 0 | 0 |
| 1.85 | 0 | 0.99 | 0 | 0 | 0 | 0 | 0 | 0 | 0 | 0 | 0 | 0 | 0 | 0 | 0 |
| 1.95 | 0 | 0.02 | 0 | 0 | 0 | 0 | 0 | 0 | 0 | 0 | 0 | 0 | 0 | 0 | 0 |
| 2.05 | 0 | 0 | 0 | 0 | 0.01 | 0 | 0 | 0 | 0 | 0 | 0 | 0 | 0 | 0 | 0 |
| 2.15 | 0 | 0 | 0.01 | 0 | 0.21 | 0 | 0 | 0 | 0 | 0 | 0 | 0 | 0 | 0 | 0 |
| 2.25 | 0 | 0 | 0.23 | 0 | 0.99 | 0 | 0 | 0 | 0 | 0 | 0 | 0 | 0 | 0 | 0 |
| 2.35 | 0.07 | 0 | 1.25 | 0.10 | 1.84 | 0 | 0 | 0 | 0 | 0 | 0 | 0 | 0 | 0 | 0 |
| 2.45 | 0.59 | 0.01 | 2.94 | 0.59 | 2.80 | 0 | 0 | 0 | 0 | 0 | 0 | 0 | 0 | 0 | 0 |
| 2.55 | 1.82 | 0.05 | 4.35 | 1.93 | 3.14 | 0 | 0 | 0 | 0 | 0 | 0 | 0 | 0 | 0 | 0 |
| 2.65 | 2.43 | 0.12 | 4.56 | 3.61 | 3.01 | 0 | 0 | 0 | 0 | 0 | 0 | 0 | 0 | 0 | 0 |
| 2.75 | 1.61 | 0.25 | 3.66 | 4.55 | 2.69 | 0 | 0 | 0 | 0 | 0 | 0 | 0 | 0 | 0 | 0 |
| 2.85 | 0.91 | 0.40 | 2.96 | 4.18 | 2.43 | 0 | 0 | 0 | 0 | 0 | 0 | 0 | 0 | 0 | 0 |
| 2.95 | 0.78 | 0.50 | 1.97 | 3.28 | 2.09 | 0.02 | 0 | 0 | 0 | 0 | 0 | 0 | 0 | 0 | 0 |
| 3.05 | 0.99 | 0.58 | 1.31 | 2.30 | 1.77 | 0.08 | 0.05 | 0 | 0.09 | 0 | 0 | 0 | 0 | 0 | 0 |
| 3.15 | 1.16 | 0.63 | 0.86 | 1.51 | 1.17 | 0.31 | 0.24 | 0.03 | 0.39 | 0 | 0 | 0 | 0 | 0 | 0 |
| 3.25 | 1.26 | 0.70 | 0.71 | 0.98 | 1.00 | 0.91 | 0.93 | 0.33 | 1.20 | 0 | 0 | 0 | 0 | 0 | 0 |
| 3.35 | 1.24 | 0.77 | 0.51 | 0.65 | 0.76 | 1.39 | 2.13 | 1.12 | 2.33 | 0 | 0 | 0 | 0 | 0 | 0 |
| 3.45 | 1.15 | 0.81 | 0.37 | 0.38 | 0.57 | 1.97 | 3.76 | 2.74 | 3.28 | 0 | 0 | 0 | 0 | 0 | 0 |
| 3.55 | 1.09 | 0.90 | 0.26 | 0.25 | 0.47 | 2.06 | 5.01 | 4.79 | 4.57 | 0 | 0 | 0 | 0 | 0 | 0 |
| 3.65 | 1.00 | 0.88 | 0.25 | 0.15 | 0.30 | 1.64 | 5.63 | 5.71 | 5.13 | 0 | 0 | 0 | 0 | 0 | 0 |
| 3.75 | 0.90 | 0.83 | 0.18 | 0.10 | 0.25 | 1.18 | 5.70 | 5.84 | 4.82 | 0.02 | 0 | 0.02 | 0 | 0.01 | 0 |
| 3.85 | 0.90 | 0.81 | 0.18 | 0.10 | 0.22 | 0.70 | 4.65 | 5.12 | 3.99 | 0.07 | 0.02 | 0.10 | 0 | 0.07 | 0.07 |
| 3.95 | 0.89 | 0.86 | 0.21 | 0.10 | 0.22 | 0.35 | 3.24 | 3.87 | 3.17 | 0.21 | 0.08 | 0.29 | 0.08 | 0.24 | 0.13 |
| 4.05 | 0.95 | 0.99 | 0.29 | 0.16 | 0.28 | 0.18 | 1.82 | 2.33 | 2.25 | 0.67 | 0.31 | 0.42 | 0.13 | 0.47 | 0.31 |
| 4.15 | 1.04 | 1.20 | 0.37 | 0.26 | 0.37 | 0.18 | 0.97 | 1.20 | 1.55 | 1.47 | 0.78 | 1.14 | 0.39 | 1.33 | 0.84 |
| 4.25 | 1.11 | 1.44 | 0.48 | 0.36 | 0.51 | 0.35 | 0.44 | 0.55 | 0.79 | 2.39 | 1.78 | 1.64 | 0.97 | 2.11 | 1.25 |
| 4.35 | 1.14 | 1.60 | 0.69 | 0.60 | 0.66 | 0.59 | 0.16 | 0.20 | 0.40 | 2.74 | 2.93 | 2.25 | 1.81 | 2.99 | 2.00 |
| 4.45 | 1.16 | 1.60 | 0.94 | 0.83 | 0.97 | 0.89 | 0.06 | 0.06 | 0.25 | 3.19 | 4.02 | 2.20 | 2.98 | 4.00 | 3.37 |
| 4.55 | 1.13 | 1.46 | 1.29 | 1.19 | 1.27 | 1.07 | 0.02 | 0.03 | 0.10 | 3.54 | 4.62 | 2.61 | 3.55 | 4.47 | 3.07 |
| 4.65 | 1.06 | 1.26 | 1.58 | 1.51 | 1.43 | 1.07 | 0.01 | 0.01 | 0.04 | 3.28 | 4.08 | 2.31 | 3.89 | 4.26 | 2.13 |
| 4.75 | 1.02 | 1.00 | 1.83 | 1.74 | 1.74 | 0.96 | 0.01 | 0 | 0.01 | 3.10 | 3.26 | 1.91 | 3.56 | 3.66 | 2.09 |
| 4.85 | 0.96 | 0.86 | 1.96 | 1.86 | 1.78 | 0.66 | 0 | 0 | 0.01 | 2.51 | 1.93 | 1.36 | 2.47 | 3.17 | 1.70 |
| 4.95 | 0.97 | 0.82 | 1.87 | 1.88 | 1.72 | 0.39 | 0 | 0 | 0.02 | 1.89 | 1.19 | 1.31 | 1.52 | 2.37 | 1.00 |
| 5.05 | 1.00 | 0.83 | 1.60 | 1.71 | 1.54 | 0.25 | 0.01 | 0.01 | 0.03 | 1.57 | 0.62 | 0.96 | 1.01 | 1.41 | 0.57 |
| 5.15 | 1.05 | 0.85 | 1.31 | 1.40 | 1.38 | 0.27 | 0.05 | 0.01 | 0.05 | 1.10 | 0.36 | 0.68 | 0.60 | 0.99 | 0.50 |
| 5.25 | 1.10 | 0.87 | 1.03 | 1.13 | 1.12 | 0.53 | 0.11 | 0.04 | 0.12 | 0.84 | 0.21 | 0.79 | 0.50 | 0.60 | 0.30 |
| 5.35 | 1.15 | 0.89 | 0.83 | 0.91 | 0.92 | 0.99 | 0.16 | 0.07 | 0.23 | 0.92 | 0.21 | 0.74 | 0.57 | 0.57 | 0.07 |
| 5.45 | 1.16 | 0.93 | 0.61 | 0.72 | 0.72 | 1.74 | 0.25 | 0.19 | 0.34 | 0.91 | 0.26 | 0.96 | 0.81 | 0.59 | 0.03 |
| 5.55 | 1.12 | 1.01 | 0.55 | 0.61 | 0.62 | 2.47 | 0.44 | 0.31 | 0.42 | 0.94 | 0.35 | 0.79 | 1.01 | 0.58 | 0 |
| 5.65 | 1.05 | 1.16 | 0.54 | 0.56 | 0.54 | 3.05 | 0.51 | 0.52 | 0.44 | 1.12 | 0.34 | 0.96 | 0.87 | 0.65 | 0 |
| 5.75 | 0.95 | 1.24 | 0.55 | 0.54 | 0.59 | 3.27 | 0.58 | 0.65 | 0.53 | 0.81 | 0.28 | 0.87 | 0.82 | 0.50 | 0 |
| 5.85 | 0.81 | 1.30 | 0.61 | 0.58 | 0.56 | 2.93 | 0.62 | 0.70 | 0.60 | 0.64 | 0.25 | 0.62 | 0.58 | 0.48 | 0 |
| 5.95 | 0.69 | 1.38 | 0.69 | 0.64 | 0.62 | 2.23 | 0.65 | 0.71 | 0.60 | 0.54 | 0.22 | 0.49 | 0.42 | 0.35 | 0 |

At 1200 K:

| r (Å) | O–O | O–Se | O–Sr | O–Ba | O–Pb | Se–Se | Se–Sr | Se–Ba | Se–Pb | Sr–Sr | Sr–Ba | Sr–Pb | Ba–Ba | Ba–Pb | Pb–Pb |
| --- | --- | --- | --- | --- | --- | --- | --- | --- | --- | --- | --- | --- | --- | --- | --- |
| 1.55 | 0 | 0.98 | 0 | 0 | 0 | 0 | 0 | 0 | 0 | 0 | 0 | 0 | 0 | 0 | 0 |
| 1.65 | 0 | 11.05 | 0 | 0 | 0 | 0 | 0 | 0 | 0 | 0 | 0 | 0 | 0 | 0 | 0 |
| 1.75 | 0 | 10.18 | 0 | 0 | 0 | 0 | 0 | 0 | 0 | 0 | 0 | 0 | 0 | 0 | 0 |
| 1.85 | 0 | 1.85 | 0 | 0 | 0 | 0 | 0 | 0 | 0 | 0 | 0 | 0 | 0 | 0 | 0 |
| 1.95 | 0 | 0.12 | 0 | 0 | 0 | 0 | 0 | 0 | 0 | 0 | 0 | 0 | 0 | 0 | 0 |
| 2.05 | 0 | 0.01 | 0 | 0 | 0.08 | 0 | 0 | 0 | 0 | 0 | 0 | 0 | 0 | 0 | 0 |
| 2.15 | 0 | 0 | 0.07 | 0 | 0.43 | 0 | 0 | 0 | 0 | 0 | 0 | 0 | 0 | 0 | 0 |
| 2.25 | 0.01 | 0 | 0.53 | 0.03 | 1.25 | 0 | 0 | 0 | 0 | 0 | 0 | 0 | 0 | 0 | 0 |
| 2.35 | 0.14 | 0.01 | 1.67 | 0.25 | 2.16 | 0 | 0 | 0 | 0 | 0 | 0 | 0 | 0 | 0 | 0 |
| 2.45 | 0.72 | 0.02 | 3.33 | 0.91 | 2.63 | 0 | 0 | 0 | 0 | 0 | 0 | 0 | 0 | 0 | 0 |
| 2.55 | 1.78 | 0.06 | 3.97 | 2.27 | 2.93 | 0 | 0 | 0 | 0 | 0 | 0 | 0 | 0 | 0 | 0 |
| 2.65 | 2.22 | 0.13 | 3.83 | 3.35 | 2.79 | 0 | 0 | 0 | 0 | 0 | 0 | 0 | 0 | 0 | 0 |
| 2.75 | 1.71 | 0.21 | 3.27 | 3.73 | 2.36 | 0 | 0 | 0 | 0 | 0 | 0 | 0 | 0 | 0 | 0 |
| 2.85 | 1.05 | 0.35 | 2.49 | 3.83 | 2.18 | 0.01 | 0 | 0 | 0.01 | 0 | 0 | 0 | 0 | 0 | 0 |
| 2.95 | 0.89 | 0.45 | 1.95 | 3.07 | 1.86 | 0.02 | 0.01 | 0 | 0.04 | 0 | 0 | 0 | 0 | 0 | 0 |
| 3.05 | 0.93 | 0.52 | 1.46 | 2.31 | 1.57 | 0.11 | 0.12 | 0.02 | 0.26 | 0 | 0 | 0 | 0 | 0 | 0 |
| 3.15 | 1.04 | 0.61 | 1.04 | 1.63 | 1.30 | 0.32 | 0.46 | 0.09 | 0.55 | 0 | 0 | 0 | 0 | 0 | 0 |
| 3.25 | 1.08 | 0.68 | 0.74 | 1.15 | 1.00 | 0.73 | 1.19 | 0.46 | 1.47 | 0 | 0 | 0 | 0 | 0 | 0 |
| 3.35 | 1.08 | 0.73 | 0.59 | 0.79 | 0.85 | 1.22 | 2.16 | 1.24 | 2.25 | 0 | 0 | 0 | 0 | 0 | 0 |
| 3.45 | 1.09 | 0.73 | 0.50 | 0.58 | 0.73 | 1.52 | 3.33 | 2.67 | 3.21 | 0 | 0 | 0 | 0 | 0 | 0 |
| 3.55 | 1.08 | 0.81 | 0.40 | 0.38 | 0.52 | 1.61 | 4.35 | 3.88 | 4.04 | 0 | 0 | 0 | 0 | 0.01 | 0 |
| 3.65 | 1.00 | 0.83 | 0.31 | 0.27 | 0.45 | 1.66 | 5.17 | 5.13 | 4.24 | 0.04 | 0.01 | 0 | 0 | 0.01 | 0 |
| 3.75 | 0.96 | 0.82 | 0.27 | 0.22 | 0.36 | 1.33 | 4.96 | 5.22 | 4.45 | 0.04 | 0.01 | 0.06 | 0.01 | 0.05 | 0 |
| 3.85 | 0.95 | 0.84 | 0.28 | 0.18 | 0.35 | 0.97 | 4.33 | 4.85 | 3.74 | 0.21 | 0.11 | 0.12 | 0.02 | 0.09 | 0 |
| 3.95 | 0.95 | 0.96 | 0.30 | 0.16 | 0.34 | 0.66 | 3.42 | 3.87 | 3.09 | 0.44 | 0.24 | 0.25 | 0.07 | 0.24 | 0.14 |
| 4.05 | 0.99 | 1.06 | 0.36 | 0.22 | 0.40 | 0.41 | 2.26 | 2.89 | 2.52 | 0.98 | 0.50 | 0.67 | 0.21 | 0.82 | 0.26 |
| 4.15 | 1.02 | 1.22 | 0.43 | 0.30 | 0.42 | 0.39 | 1.55 | 1.82 | 1.92 | 1.28 | 0.93 | 0.87 | 0.40 | 1.21 | 0.74 |
| 4.25 | 1.05 | 1.41 | 0.53 | 0.42 | 0.57 | 0.43 | 0.85 | 1.00 | 1.15 | 2.17 | 1.68 | 1.48 | 1.18 | 2.19 | 1.64 |
| 4.35 | 1.10 | 1.46 | 0.76 | 0.56 | 0.75 | 0.58 | 0.46 | 0.58 | 0.81 | 2.50 | 2.56 | 1.73 | 1.54 | 2.98 | 1.50 |
| 4.45 | 1.12 | 1.51 | 0.89 | 0.78 | 0.93 | 0.80 | 0.30 | 0.28 | 0.43 | 2.38 | 3.36 | 2.47 | 2.38 | 3.70 | 2.19 |
| 4.55 | 1.12 | 1.42 | 1.21 | 1.07 | 1.11 | 0.89 | 0.16 | 0.13 | 0.29 | 2.82 | 4.07 | 2.13 | 3.21 | 3.80 | 2.35 |
| 4.65 | 1.10 | 1.32 | 1.41 | 1.33 | 1.29 | 0.92 | 0.09 | 0.08 | 0.15 | 3.29 | 3.41 | 1.99 | 3.18 | 3.66 | 3.22 |
| 4.75 | 1.06 | 1.11 | 1.67 | 1.54 | 1.47 | 0.84 | 0.03 | 0.02 | 0.10 | 2.29 | 3.09 | 1.89 | 3.12 | 3.55 | 2.01 |
| 4.85 | 1.03 | 0.98 | 1.74 | 1.71 | 1.54 | 0.68 | 0.01 | 0 | 0.05 | 2.38 | 2.59 | 1.65 | 2.69 | 2.83 | 1.62 |
| 4.95 | 1.04 | 0.90 | 1.66 | 1.72 | 1.66 | 0.57 | 0.02 | 0.01 | 0.01 | 2.11 | 1.59 | 1.39 | 2.07 | 2.37 | 1.77 |
| 5.05 | 1.02 | 0.88 | 1.57 | 1.64 | 1.52 | 0.45 | 0.03 | 0.01 | 0.03 | 1.86 | 1.13 | 1.24 | 1.44 | 1.88 | 0.83 |
| 5.15 | 1.05 | 0.87 | 1.39 | 1.46 | 1.31 | 0.47 | 0.06 | 0.03 | 0.05 | 1.75 | 0.72 | 1.02 | 1.15 | 1.30 | 0.60 |
| 5.25 | 1.05 | 0.89 | 1.16 | 1.28 | 1.26 | 0.69 | 0.10 | 0.07 | 0.13 | 1.25 | 0.48 | 1.04 | 0.89 | 1.21 | 0.19 |
| 5.35 | 1.10 | 0.93 | 0.92 | 1.04 | 1.00 | 1.08 | 0.15 | 0.09 | 0.15 | 1.16 | 0.31 | 0.97 | 0.75 | 0.94 | 0.37 |
| 5.45 | 1.11 | 0.98 | 0.75 | 0.83 | 0.88 | 1.57 | 0.27 | 0.18 | 0.27 | 1.19 | 0.35 | 0.79 | 0.77 | 0.76 | 0.11 |
| 5.55 | 1.10 | 1.01 | 0.69 | 0.72 | 0.79 | 2.17 | 0.36 | 0.28 | 0.36 | 1.00 | 0.30 | 0.92 | 0.78 | 0.66 | 0.03 |
| 5.65 | 1.06 | 1.05 | 0.63 | 0.62 | 0.68 | 2.68 | 0.42 | 0.42 | 0.45 | 1.02 | 0.29 | 0.79 | 0.78 | 0.57 | 0 |
| 5.75 | 0.97 | 1.14 | 0.59 | 0.61 | 0.64 | 2.73 | 0.54 | 0.51 | 0.44 | 0.93 | 0.28 | 0.72 | 0.81 | 0.52 | 0 |
| 5.85 | 0.88 | 1.20 | 0.63 | 0.63 | 0.63 | 2.59 | 0.61 | 0.59 | 0.58 | 0.78 | 0.23 | 0.73 | 0.61 | 0.46 | 0 |
| 5.95 | 0.77 | 1.26 | 0.63 | 0.63 | 0.65 | 2.22 | 0.62 | 0.66 | 0.62 | 0.57 | 0.21 | 0.50 | 0.46 | 0.38 | 0 |

At 1500 K:

| r (Å) | O–O | O–Se | O–Sr | O–Ba | O–Pb | Se–Se | Se–Sr | Se–Ba | Se–Pb | Sr–Sr | Sr–Ba | Sr–Pb | Ba–Ba | Ba–Pb | Pb–Pb |
| --- | --- | --- | --- | --- | --- | --- | --- | --- | --- | --- | --- | --- | --- | --- | --- |
| 1.55 | 0 | 1.42 | 0 | 0 | 0 | 0 | 0 | 0 | 0 | 0 | 0 | 0 | 0 | 0 | 0 |
| 1.65 | 0 | 11.04 | 0 | 0 | 0 | 0 | 0 | 0 | 0 | 0 | 0 | 0 | 0 | 0 | 0 |
| 1.75 | 0 | 10.01 | 0 | 0 | 0 | 0 | 0 | 0 | 0 | 0 | 0 | 0 | 0 | 0 | 0 |
| 1.85 | 0 | 2.50 | 0 | 0 | 0.01 | 0 | 0 | 0 | 0 | 0 | 0 | 0 | 0 | 0 | 0 |
| 1.95 | 0 | 0.28 | 0 | 0 | 0.03 | 0 | 0 | 0 | 0 | 0 | 0 | 0 | 0 | 0 | 0 |
| 2.05 | 0 | 0.03 | 0.04 | 0 | 0.24 | 0 | 0 | 0 | 0 | 0 | 0 | 0 | 0 | 0 | 0 |
| 2.15 | 0 | 0 | 0.23 | 0.01 | 0.85 | 0 | 0 | 0 | 0 | 0 | 0 | 0 | 0 | 0 | 0 |
| 2.25 | 0.03 | 0 | 1.11 | 0.11 | 1.81 | 0 | 0 | 0 | 0 | 0 | 0 | 0 | 0 | 0 | 0 |
| 2.35 | 0.24 | 0.01 | 2.16 | 0.50 | 2.60 | 0 | 0 | 0 | 0 | 0 | 0 | 0 | 0 | 0 | 0 |
| 2.45 | 0.90 | 0.03 | 3.34 | 1.31 | 2.64 | 0 | 0 | 0 | 0 | 0 | 0 | 0 | 0 | 0 | 0 |
| 2.55 | 1.75 | 0.07 | 3.63 | 2.41 | 2.71 | 0 | 0 | 0 | 0 | 0 | 0 | 0 | 0 | 0 | 0 |
| 2.65 | 2.10 | 0.13 | 3.39 | 3.04 | 2.38 | 0 | 0 | 0 | 0 | 0 | 0 | 0 | 0 | 0 | 0 |
| 2.75 | 1.76 | 0.24 | 2.78 | 3.27 | 1.86 | 0 | 0.01 | 0 | 0 | 0 | 0 | 0 | 0 | 0 | 0 |
| 2.85 | 1.25 | 0.29 | 2.16 | 2.99 | 1.78 | 0 | 0.01 | 0 | 0.03 | 0 | 0 | 0 | 0 | 0 | 0 |
| 2.95 | 0.93 | 0.38 | 1.76 | 2.73 | 1.34 | 0.08 | 0.08 | 0.02 | 0.19 | 0 | 0 | 0 | 0 | 0 | 0 |
| 3.05 | 0.89 | 0.46 | 1.35 | 2.12 | 1.21 | 0.10 | 0.32 | 0.09 | 0.40 | 0 | 0 | 0 | 0 | 0 | 0 |
| 3.15 | 0.95 | 0.53 | 1.06 | 1.67 | 1.12 | 0.25 | 0.76 | 0.29 | 1.15 | 0 | 0 | 0 | 0 | 0 | 0 |
| 3.25 | 0.97 | 0.54 | 0.80 | 1.24 | 0.96 | 0.46 | 1.57 | 0.70 | 1.86 | 0 | 0 | 0 | 0 | 0 | 0 |
| 3.35 | 1.01 | 0.62 | 0.67 | 1.05 | 0.81 | 0.68 | 2.43 | 1.62 | 2.91 | 0 | 0 | 0 | 0 | 0 | 0 |
| 3.45 | 1.02 | 0.65 | 0.55 | 0.77 | 0.72 | 0.88 | 3.08 | 2.63 | 3.23 | 0 | 0 | 0 | 0 | 0 | 0 |
| 3.55 | 0.99 | 0.68 | 0.52 | 0.61 | 0.62 | 1.08 | 3.93 | 3.49 | 3.48 | 0.02 | 0 | 0.04 | 0 | 0.01 | 0 |
| 3.65 | 0.99 | 0.73 | 0.45 | 0.56 | 0.60 | 1.20 | 4.09 | 3.99 | 3.65 | 0.02 | 0.03 | 0 | 0.02 | 0.07 | 0.17 |
| 3.75 | 0.96 | 0.83 | 0.45 | 0.45 | 0.57 | 1.30 | 4.09 | 4.08 | 3.41 | 0.22 | 0.09 | 0.16 | 0.03 | 0.24 | 0.24 |
| 3.85 | 0.93 | 0.88 | 0.38 | 0.41 | 0.61 | 1.09 | 3.82 | 3.98 | 2.91 | 0.37 | 0.23 | 0.32 | 0.13 | 0.22 | 0.52 |
| 3.95 | 0.97 | 0.97 | 0.45 | 0.39 | 0.58 | 1.07 | 3.08 | 3.58 | 2.82 | 0.64 | 0.45 | 0.50 | 0.15 | 0.46 | 0.50 |
| 4.05 | 0.94 | 1.10 | 0.53 | 0.41 | 0.60 | 0.82 | 2.51 | 2.94 | 2.26 | 0.98 | 0.68 | 0.66 | 0.48 | 0.87 | 0.47 |
| 4.15 | 1.00 | 1.20 | 0.59 | 0.44 | 0.68 | 0.84 | 1.82 | 2.20 | 1.85 | 1.46 | 1.25 | 0.79 | 0.69 | 1.54 | 0.96 |
| 4.25 | 1.01 | 1.31 | 0.66 | 0.54 | 0.76 | 0.83 | 1.25 | 1.75 | 1.48 | 1.73 | 1.69 | 1.30 | 0.95 | 1.86 | 1.17 |
| 4.35 | 1.01 | 1.33 | 0.83 | 0.64 | 0.89 | 0.78 | 0.93 | 1.09 | 1.14 | 2.22 | 2.13 | 1.44 | 1.38 | 2.47 | 1.76 |
| 4.45 | 1.04 | 1.42 | 0.99 | 0.79 | 1.00 | 0.81 | 0.64 | 0.76 | 0.86 | 2.29 | 2.66 | 1.76 | 1.88 | 2.71 | 1.29 |
| 4.55 | 1.07 | 1.39 | 1.16 | 0.96 | 1.08 | 0.77 | 0.50 | 0.56 | 0.57 | 2.50 | 2.81 | 2.05 | 2.41 | 3.03 | 1.77 |
| 4.65 | 1.06 | 1.33 | 1.27 | 1.15 | 1.22 | 0.84 | 0.36 | 0.37 | 0.46 | 2.60 | 2.96 | 1.60 | 2.59 | 3.06 | 1.39 |
| 4.75 | 1.06 | 1.22 | 1.40 | 1.27 | 1.36 | 0.80 | 0.23 | 0.24 | 0.42 | 2.63 | 2.72 | 1.64 | 2.64 | 2.79 | 2.01 |
| 4.85 | 1.09 | 1.14 | 1.47 | 1.37 | 1.31 | 0.78 | 0.19 | 0.16 | 0.27 | 2.16 | 2.38 | 1.41 | 2.59 | 2.80 | 1.61 |
| 4.95 | 1.08 | 1.06 | 1.49 | 1.45 | 1.31 | 0.78 | 0.16 | 0.10 | 0.21 | 2.07 | 1.98 | 1.50 | 2.06 | 2.20 | 1.40 |
| 5.05 | 1.09 | 1.02 | 1.35 | 1.39 | 1.24 | 0.72 | 0.12 | 0.10 | 0.21 | 1.65 | 1.57 | 1.46 | 1.92 | 2.18 | 1.26 |
| 5.15 | 1.07 | 1.01 | 1.30 | 1.34 | 1.23 | 0.84 | 0.14 | 0.11 | 0.12 | 1.65 | 1.19 | 1.15 | 1.60 | 1.71 | 0.92 |
| 5.25 | 1.08 | 0.99 | 1.09 | 1.22 | 1.23 | 1.07 | 0.19 | 0.10 | 0.15 | 1.41 | 0.99 | 1.11 | 1.43 | 1.53 | 0.56 |
| 5.35 | 1.09 | 0.97 | 0.99 | 1.05 | 1.03 | 1.26 | 0.18 | 0.15 | 0.21 | 1.64 | 0.69 | 1.15 | 1.17 | 1.45 | 0.50 |
| 5.45 | 1.10 | 1.00 | 0.93 | 0.98 | 0.97 | 1.49 | 0.23 | 0.20 | 0.30 | 1.27 | 0.62 | 1.00 | 0.87 | 1.31 | 0.30 |
| 5.55 | 1.08 | 1.04 | 0.80 | 0.86 | 0.90 | 1.83 | 0.31 | 0.27 | 0.29 | 1.14 | 0.47 | 1.02 | 1.00 | 1.05 | 0.47 |
| 5.65 | 1.05 | 1.03 | 0.75 | 0.76 | 0.81 | 1.99 | 0.37 | 0.32 | 0.42 | 1.00 | 0.36 | 0.91 | 0.79 | 0.83 | 0.11 |
| 5.75 | 1.01 | 1.05 | 0.74 | 0.75 | 0.77 | 2.12 | 0.45 | 0.38 | 0.40 | 1.14 | 0.27 | 0.75 | 0.70 | 0.68 | 0.23 |
| 5.85 | 0.96 | 1.08 | 0.72 | 0.70 | 0.76 | 2.11 | 0.48 | 0.44 | 0.47 | 0.85 | 0.36 | 0.72 | 0.68 | 0.58 | 0.10 |
| 5.95 | 0.91 | 1.13 | 0.72 | 0.72 | 0.68 | 1.86 | 0.58 | 0.55 | 0.55 | 0.62 | 0.30 | 0.59 | 0.57 | 0.62 | 0.12 |

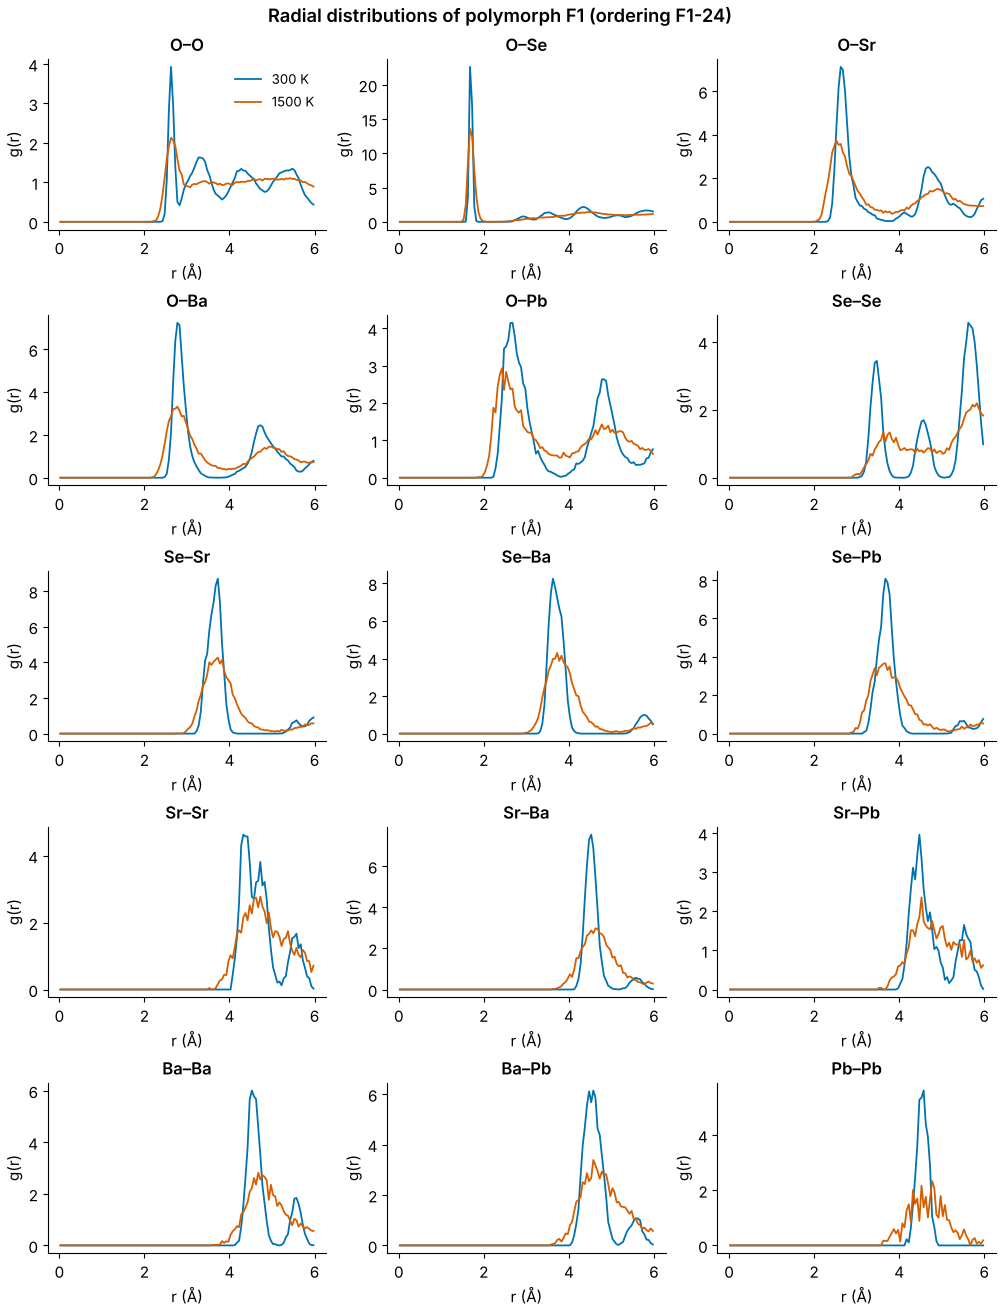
The radial distribution of each pair of elements in polymorph F1 (ordering F1-24), at 300 and 1500 K.

The number of neighbours is the integral of 4πr²ρ g(r) out to the minimum after the first peak, on the finer steps. A peak under 0.8 doesn't count, and a pair is left out unless g(r), smoothed, then falls to under 1 and under 0.6 of the peak within the range gathered.

| T (K) | Pair | Peak (Å) | Height | Minimum (Å) | Of the second round the first | Of the first round the second |
| --- | --- | --- | --- | --- | --- | --- |
| 300 | O–O | 2.62 | 3.9 | 2.85 | 2.13 | 2.13 |
| 600 | O–O | 2.62 | 3.0 | 2.90 | 2.29 | 2.29 |
| 900 | O–O | 2.62 | 2.5 | 2.95 | 2.44 | 2.44 |
| 1200 | O–O | 2.62 | 2.3 | 3.00 | 2.62 | 2.62 |
| 1500 | O–O | 2.62 | 2.1 | 3.05 | 2.79 | 2.79 |
| 300 | O–Se | 1.68 | 22.6 | 2.00 | 1.00 | 3.00 |
| 600 | O–Se | 1.68 | 18.3 | 2.10 | 1.00 | 3.00 |
| 900 | O–Se | 1.68 | 15.8 | 2.25 | 1.00 | 3.00 |
| 1200 | O–Se | 1.68 | 14.2 | 2.20 | 1.00 | 3.00 |
| 1500 | O–Se | 1.68 | 13.6 | 2.20 | 1.00 | 3.00 |
| 300 | O–Sr | 2.62 | 7.1 | 3.80 | 1.00 | 9.00 |
| 600 | O–Sr | 2.62 | 5.4 | 3.80 | 1.00 | 8.96 |
| 900 | O–Sr | 2.68 | 4.6 | 3.85 | 0.99 | 8.94 |
| 1200 | O–Sr | 2.58 | 4.1 | 3.85 | 0.98 | 8.78 |
| 1500 | O–Sr | 2.53 | 3.7 | 3.85 | 0.93 | 8.41 |
| 300 | O–Ba | 2.78 | 7.2 | 3.75 | 1.50 | 9.00 |
| 600 | O–Ba | 2.78 | 5.4 | 3.80 | 1.50 | 9.00 |
| 900 | O–Ba | 2.78 | 4.6 | 3.85 | 1.50 | 8.98 |
| 1200 | O–Ba | 2.83 | 3.9 | 3.95 | 1.51 | 9.05 |
| 1500 | O–Ba | 2.78 | 3.3 | 3.95 | 1.50 | 9.01 |
| 300 | O–Pb | 2.68 | 4.2 | 3.85 | 0.50 | 9.00 |
| 600 | O–Pb | 2.58 | 3.6 | 3.85 | 0.50 | 8.98 |
| 900 | O–Pb | 2.58 | 3.4 | 3.90 | 0.50 | 8.93 |
| 1200 | O–Pb | 2.58 | 3.0 | 3.90 | 0.49 | 8.78 |
| 1500 | O–Pb | 2.43 | 2.9 | 3.80 | 0.44 | 7.83 |
| 300 | Se–Se | 3.48 | 3.4 | 4.05 | 2.00 | 2.00 |
| 600 | Se–Se | 3.48 | 2.7 | 4.10 | 2.00 | 2.00 |
| 900 | Se–Se | 3.53 | 2.2 | 4.15 | 2.01 | 2.01 |
| 1200 | Se–Se | 3.62 | 1.7 | 4.15 | 1.98 | 1.98 |
| 300 | Se–Sr | 3.73 | 8.7 | 4.35 | 2.33 | 7.00 |
| 600 | Se–Sr | 3.68 | 7.0 | 4.65 | 2.33 | 7.00 |
| 900 | Se–Sr | 3.73 | 6.2 | 4.90 | 2.33 | 7.00 |
| 1200 | Se–Sr | 3.68 | 5.5 | 4.90 | 2.33 | 7.00 |
| 1500 | Se–Sr | 3.73 | 4.3 | 5.10 | 2.34 | 7.02 |
| 300 | Se–Ba | 3.62 | 8.3 | 4.40 | 3.50 | 7.00 |
| 600 | Se–Ba | 3.73 | 6.9 | 4.70 | 3.50 | 7.00 |
| 900 | Se–Ba | 3.73 | 5.9 | 4.95 | 3.50 | 7.00 |
| 1200 | Se–Ba | 3.68 | 5.4 | 4.95 | 3.50 | 7.00 |
| 1500 | Se–Ba | 3.73 | 4.3 | 5.05 | 3.49 | 6.98 |
| 300 | Se–Pb | 3.68 | 8.1 | 4.45 | 1.17 | 7.00 |
| 600 | Se–Pb | 3.62 | 5.8 | 4.70 | 1.17 | 7.00 |
| 900 | Se–Pb | 3.62 | 5.2 | 4.85 | 1.17 | 7.00 |
| 1200 | Se–Pb | 3.78 | 4.6 | 5.00 | 1.17 | 7.00 |
| 1500 | Se–Pb | 3.68 | 3.7 | 5.20 | 1.17 | 7.05 |
| 300 | Sr–Sr | 4.33 | 4.6 | 5.25 | 3.01 | 3.01 |
| 600 | Sr–Sr | 4.42 | 4.0 | 5.30 | 3.05 | 3.05 |
| 300 | Sr–Ba | 4.53 | 7.5 | 5.15 | 4.00 | 2.67 |
| 600 | Sr–Ba | 4.53 | 5.5 | 5.25 | 4.02 | 2.68 |
| 900 | Sr–Ba | 4.58 | 4.8 | 5.35 | 4.05 | 2.70 |
| 1500 | Sr–Ba | 4.62 | 3.0 | 5.80 | 4.25 | 2.83 |
| 300 | Sr–Pb | 4.48 | 4.0 | 5.20 | 1.01 | 2.01 |
| 600 | Sr–Pb | 4.42 | 3.1 | 5.20 | 0.99 | 1.99 |
| 300 | Ba–Ba | 4.53 | 6.0 | 5.15 | 3.67 | 3.67 |
| 600 | Ba–Ba | 4.58 | 4.9 | 5.20 | 3.68 | 3.68 |
| 900 | Ba–Ba | 4.62 | 4.0 | 5.30 | 3.73 | 3.73 |
| 300 | Ba–Pb | 4.58 | 6.1 | 5.20 | 1.67 | 5.00 |
| 300 | Pb–Pb | 4.58 | 5.6 | 5.05 | 1.00 | 1.00 |
| 600 | Pb–Pb | 4.58 | 4.5 | 5.35 | 1.00 | 1.00 |
| 900 | Pb–Pb | 4.42 | 3.8 | 5.60 | 1.00 | 1.00 |
| 1200 | Pb–Pb | 4.67 | 4.0 | 5.75 | 1.00 | 1.00 |

#### Vibrational spectra

Each element's spectrum is the power of the Fourier transform of its velocities, in overlapping windows of 4 ps, with the frequencies corrected for the time step. For comparison the 1440 harmonic modes of the same box were found at 0 K by finite displacements, up to 25.2 THz, and none is imaginary beyond 0.3i THz. The difference between the two is from expansion and anharmonic motion.

The spectrum of O in 1/THz, smoothed by a Gaussian of σ = 0.30 THz, up to 28.8 THz and without the empty rows:

| THz | Harmonic | 300 K | 600 K | 900 K | 1200 K | 1500 K |
| --- | --- | --- | --- | --- | --- | --- |
| 0.25 | 0.001 | 0.000 | 0.001 | 0.001 | 0.002 | 0.010 |
| 0.75 | 0.004 | 0.004 | 0.006 | 0.008 | 0.011 | 0.027 |
| 1.25 | 0.014 | 0.013 | 0.018 | 0.021 | 0.027 | 0.045 |
| 1.75 | 0.023 | 0.024 | 0.031 | 0.035 | 0.044 | 0.061 |
| 2.25 | 0.035 | 0.037 | 0.044 | 0.049 | 0.059 | 0.073 |
| 2.75 | 0.045 | 0.047 | 0.056 | 0.062 | 0.072 | 0.081 |
| 3.25 | 0.050 | 0.054 | 0.064 | 0.073 | 0.086 | 0.085 |
| 3.75 | 0.053 | 0.061 | 0.076 | 0.087 | 0.093 | 0.083 |
| 4.25 | 0.068 | 0.076 | 0.090 | 0.096 | 0.093 | 0.076 |
| 4.75 | 0.083 | 0.089 | 0.101 | 0.100 | 0.089 | 0.069 |
| 5.25 | 0.096 | 0.106 | 0.108 | 0.092 | 0.077 | 0.059 |
| 5.75 | 0.119 | 0.110 | 0.097 | 0.076 | 0.061 | 0.050 |
| 6.25 | 0.126 | 0.097 | 0.074 | 0.054 | 0.044 | 0.040 |
| 6.75 | 0.102 | 0.060 | 0.044 | 0.035 | 0.031 | 0.032 |
| 7.25 | 0.040 | 0.024 | 0.023 | 0.023 | 0.024 | 0.025 |
| 7.75 | 0.003 | 0.010 | 0.015 | 0.017 | 0.019 | 0.021 |
| 8.25 | 0.000 | 0.006 | 0.011 | 0.014 | 0.016 | 0.019 |
| 8.75 | 0.000 | 0.005 | 0.010 | 0.013 | 0.016 | 0.019 |
| 9.25 | 0.000 | 0.005 | 0.010 | 0.014 | 0.017 | 0.023 |
| 9.75 | 0.000 | 0.006 | 0.012 | 0.017 | 0.022 | 0.032 |
| 10.25 | 0.003 | 0.016 | 0.022 | 0.030 | 0.037 | 0.049 |
| 10.75 | 0.043 | 0.052 | 0.053 | 0.061 | 0.066 | 0.069 |
| 11.25 | 0.108 | 0.098 | 0.096 | 0.098 | 0.088 | 0.078 |
| 11.75 | 0.130 | 0.112 | 0.105 | 0.097 | 0.082 | 0.070 |
| 12.25 | 0.087 | 0.076 | 0.070 | 0.062 | 0.060 | 0.059 |
| 12.75 | 0.031 | 0.034 | 0.040 | 0.047 | 0.057 | 0.058 |
| 13.25 | 0.025 | 0.046 | 0.054 | 0.063 | 0.061 | 0.050 |
| 13.75 | 0.080 | 0.071 | 0.055 | 0.049 | 0.038 | 0.034 |
| 14.25 | 0.056 | 0.040 | 0.026 | 0.021 | 0.019 | 0.020 |
| 14.75 | 0.016 | 0.011 | 0.009 | 0.009 | 0.011 | 0.013 |
| 15.25 | 0.001 | 0.003 | 0.004 | 0.006 | 0.008 | 0.010 |
| 15.75 | 0.000 | 0.002 | 0.004 | 0.005 | 0.007 | 0.008 |
| 16.25 | 0.000 | 0.002 | 0.003 | 0.005 | 0.006 | 0.007 |
| 16.75 | 0.000 | 0.002 | 0.003 | 0.005 | 0.006 | 0.007 |
| 17.25 | 0.000 | 0.002 | 0.003 | 0.005 | 0.006 | 0.008 |
| 17.75 | 0.000 | 0.002 | 0.003 | 0.005 | 0.006 | 0.008 |
| 18.25 | 0.000 | 0.002 | 0.003 | 0.005 | 0.007 | 0.010 |
| 18.75 | 0.000 | 0.002 | 0.003 | 0.006 | 0.008 | 0.012 |
| 19.25 | 0.000 | 0.002 | 0.004 | 0.007 | 0.010 | 0.015 |
| 19.75 | 0.000 | 0.003 | 0.005 | 0.009 | 0.014 | 0.019 |
| 20.25 | 0.000 | 0.004 | 0.008 | 0.014 | 0.020 | 0.025 |
| 20.75 | 0.002 | 0.009 | 0.015 | 0.023 | 0.031 | 0.034 |
| 21.25 | 0.013 | 0.023 | 0.031 | 0.039 | 0.045 | 0.042 |
| 21.75 | 0.030 | 0.050 | 0.057 | 0.058 | 0.058 | 0.046 |
| 22.25 | 0.073 | 0.085 | 0.075 | 0.066 | 0.058 | 0.048 |
| 22.75 | 0.091 | 0.086 | 0.069 | 0.060 | 0.055 | 0.049 |
| 23.25 | 0.075 | 0.072 | 0.059 | 0.058 | 0.057 | 0.052 |
| 23.75 | 0.058 | 0.068 | 0.070 | 0.070 | 0.062 | 0.051 |
| 24.25 | 0.077 | 0.096 | 0.084 | 0.065 | 0.048 | 0.039 |
| 24.75 | 0.107 | 0.070 | 0.045 | 0.031 | 0.025 | 0.025 |
| 25.25 | 0.031 | 0.016 | 0.012 | 0.011 | 0.012 | 0.015 |
| 25.75 | 0.001 | 0.003 | 0.005 | 0.005 | 0.007 | 0.009 |
| 26.25 | 0.000 | 0.002 | 0.003 | 0.003 | 0.004 | 0.006 |
| 26.75 | 0.000 | 0.001 | 0.002 | 0.002 | 0.003 | 0.004 |
| 27.25 | 0.000 | 0.001 | 0.001 | 0.002 | 0.002 | 0.003 |
| 27.75 | 0.000 | 0.001 | 0.001 | 0.001 | 0.002 | 0.002 |
| 28.25 | 0.000 | 0.000 | 0.001 | 0.001 | 0.001 | 0.002 |
| 28.75 | 0.000 | 0.000 | 0.001 | 0.001 | 0.001 | 0.001 |

The spectrum of Se in 1/THz, smoothed by a Gaussian of σ = 0.30 THz, up to 28.8 THz and without the empty rows:

| THz | Harmonic | 300 K | 600 K | 900 K | 1200 K | 1500 K |
| --- | --- | --- | --- | --- | --- | --- |
| 0.25 | 0.004 | 0.001 | 0.002 | 0.003 | 0.005 | 0.016 |
| 0.75 | 0.013 | 0.013 | 0.018 | 0.023 | 0.029 | 0.063 |
| 1.25 | 0.043 | 0.042 | 0.056 | 0.065 | 0.079 | 0.117 |
| 1.75 | 0.076 | 0.084 | 0.104 | 0.119 | 0.139 | 0.158 |
| 2.25 | 0.139 | 0.146 | 0.164 | 0.176 | 0.185 | 0.186 |
| 2.75 | 0.197 | 0.204 | 0.217 | 0.212 | 0.212 | 0.194 |
| 3.25 | 0.219 | 0.223 | 0.225 | 0.226 | 0.226 | 0.189 |
| 3.75 | 0.217 | 0.226 | 0.230 | 0.217 | 0.193 | 0.157 |
| 4.25 | 0.230 | 0.202 | 0.184 | 0.155 | 0.127 | 0.109 |
| 4.75 | 0.146 | 0.118 | 0.101 | 0.089 | 0.077 | 0.071 |
| 5.25 | 0.065 | 0.058 | 0.054 | 0.049 | 0.047 | 0.047 |
| 5.75 | 0.033 | 0.032 | 0.030 | 0.029 | 0.030 | 0.032 |
| 6.25 | 0.021 | 0.020 | 0.019 | 0.019 | 0.021 | 0.024 |
| 6.75 | 0.014 | 0.011 | 0.012 | 0.013 | 0.015 | 0.017 |
| 7.25 | 0.005 | 0.006 | 0.008 | 0.009 | 0.011 | 0.013 |
| 7.75 | 0.000 | 0.003 | 0.006 | 0.007 | 0.009 | 0.011 |
| 8.25 | 0.000 | 0.002 | 0.005 | 0.006 | 0.008 | 0.009 |
| 8.75 | 0.000 | 0.002 | 0.004 | 0.006 | 0.007 | 0.009 |
| 9.25 | 0.000 | 0.002 | 0.004 | 0.006 | 0.008 | 0.010 |
| 9.75 | 0.000 | 0.002 | 0.005 | 0.007 | 0.009 | 0.013 |
| 10.25 | 0.001 | 0.006 | 0.008 | 0.011 | 0.014 | 0.018 |
| 10.75 | 0.014 | 0.017 | 0.017 | 0.020 | 0.022 | 0.024 |
| 11.25 | 0.033 | 0.030 | 0.029 | 0.029 | 0.027 | 0.027 |
| 11.75 | 0.038 | 0.032 | 0.030 | 0.028 | 0.026 | 0.028 |
| 12.25 | 0.023 | 0.021 | 0.020 | 0.021 | 0.024 | 0.030 |
| 12.75 | 0.008 | 0.013 | 0.019 | 0.028 | 0.036 | 0.036 |
| 13.25 | 0.020 | 0.036 | 0.040 | 0.046 | 0.042 | 0.032 |
| 13.75 | 0.064 | 0.055 | 0.040 | 0.033 | 0.025 | 0.020 |
| 14.25 | 0.040 | 0.027 | 0.017 | 0.013 | 0.011 | 0.011 |
| 14.75 | 0.010 | 0.007 | 0.005 | 0.005 | 0.006 | 0.007 |
| 15.25 | 0.001 | 0.002 | 0.002 | 0.003 | 0.004 | 0.005 |
| 15.75 | 0.000 | 0.001 | 0.002 | 0.003 | 0.004 | 0.004 |
| 16.25 | 0.000 | 0.001 | 0.002 | 0.003 | 0.004 | 0.004 |
| 16.75 | 0.000 | 0.001 | 0.002 | 0.003 | 0.003 | 0.004 |
| 17.25 | 0.000 | 0.001 | 0.002 | 0.003 | 0.004 | 0.005 |
| 17.75 | 0.000 | 0.001 | 0.002 | 0.003 | 0.004 | 0.005 |
| 18.25 | 0.000 | 0.001 | 0.002 | 0.003 | 0.005 | 0.006 |
| 18.75 | 0.000 | 0.001 | 0.002 | 0.004 | 0.005 | 0.008 |
| 19.25 | 0.000 | 0.001 | 0.003 | 0.004 | 0.007 | 0.010 |
| 19.75 | 0.000 | 0.002 | 0.004 | 0.006 | 0.009 | 0.012 |
| 20.25 | 0.000 | 0.003 | 0.005 | 0.009 | 0.013 | 0.017 |
| 20.75 | 0.001 | 0.006 | 0.010 | 0.015 | 0.021 | 0.022 |
| 21.25 | 0.009 | 0.016 | 0.021 | 0.026 | 0.030 | 0.027 |
| 21.75 | 0.021 | 0.036 | 0.039 | 0.040 | 0.038 | 0.030 |
| 22.25 | 0.051 | 0.059 | 0.050 | 0.043 | 0.037 | 0.029 |
| 22.75 | 0.062 | 0.058 | 0.044 | 0.037 | 0.032 | 0.028 |
| 23.25 | 0.050 | 0.046 | 0.035 | 0.031 | 0.029 | 0.026 |
| 23.75 | 0.035 | 0.037 | 0.033 | 0.032 | 0.028 | 0.024 |
| 24.25 | 0.035 | 0.042 | 0.036 | 0.027 | 0.021 | 0.017 |
| 24.75 | 0.045 | 0.030 | 0.019 | 0.013 | 0.011 | 0.011 |
| 25.25 | 0.013 | 0.007 | 0.005 | 0.005 | 0.005 | 0.006 |
| 25.75 | 0.001 | 0.002 | 0.002 | 0.002 | 0.003 | 0.004 |
| 26.25 | 0.000 | 0.001 | 0.001 | 0.002 | 0.002 | 0.002 |
| 26.75 | 0.000 | 0.000 | 0.001 | 0.001 | 0.001 | 0.002 |
| 27.25 | 0.000 | 0.000 | 0.001 | 0.001 | 0.001 | 0.001 |
| 27.75 | 0.000 | 0.000 | 0.000 | 0.000 | 0.001 | 0.001 |
| 28.25 | 0.000 | 0.000 | 0.000 | 0.000 | 0.000 | 0.001 |

The spectrum of Sr in 1/THz, smoothed by a Gaussian of σ = 0.30 THz, up to 28.8 THz and without the empty rows:

| THz | Harmonic | 300 K | 600 K | 900 K | 1200 K | 1500 K |
| --- | --- | --- | --- | --- | --- | --- |
| 0.25 | 0.004 | 0.002 | 0.003 | 0.004 | 0.007 | 0.020 |
| 0.75 | 0.019 | 0.019 | 0.025 | 0.031 | 0.041 | 0.079 |
| 1.25 | 0.071 | 0.065 | 0.082 | 0.090 | 0.115 | 0.151 |
| 1.75 | 0.121 | 0.134 | 0.160 | 0.173 | 0.208 | 0.210 |
| 2.25 | 0.212 | 0.228 | 0.244 | 0.259 | 0.262 | 0.237 |
| 2.75 | 0.260 | 0.276 | 0.290 | 0.289 | 0.276 | 0.239 |
| 3.25 | 0.280 | 0.291 | 0.283 | 0.276 | 0.267 | 0.232 |
| 3.75 | 0.260 | 0.271 | 0.259 | 0.262 | 0.247 | 0.217 |
| 4.25 | 0.264 | 0.273 | 0.243 | 0.221 | 0.198 | 0.179 |
| 4.75 | 0.243 | 0.204 | 0.169 | 0.145 | 0.126 | 0.128 |
| 5.25 | 0.135 | 0.105 | 0.093 | 0.084 | 0.074 | 0.085 |
| 5.75 | 0.059 | 0.048 | 0.047 | 0.049 | 0.049 | 0.058 |
| 6.25 | 0.030 | 0.026 | 0.029 | 0.031 | 0.033 | 0.040 |
| 6.75 | 0.017 | 0.017 | 0.019 | 0.021 | 0.022 | 0.028 |
| 7.25 | 0.009 | 0.010 | 0.012 | 0.014 | 0.015 | 0.020 |
| 7.75 | 0.001 | 0.005 | 0.008 | 0.010 | 0.011 | 0.014 |
| 8.25 | 0.000 | 0.003 | 0.006 | 0.007 | 0.008 | 0.010 |
| 8.75 | 0.000 | 0.002 | 0.004 | 0.005 | 0.006 | 0.008 |
| 9.25 | 0.000 | 0.002 | 0.003 | 0.004 | 0.005 | 0.006 |
| 9.75 | 0.000 | 0.001 | 0.003 | 0.003 | 0.004 | 0.005 |
| 10.25 | 0.000 | 0.001 | 0.002 | 0.002 | 0.003 | 0.004 |
| 10.75 | 0.001 | 0.001 | 0.002 | 0.002 | 0.003 | 0.003 |
| 11.25 | 0.002 | 0.002 | 0.002 | 0.002 | 0.003 | 0.003 |
| 11.75 | 0.002 | 0.002 | 0.002 | 0.002 | 0.002 | 0.003 |
| 12.25 | 0.001 | 0.001 | 0.002 | 0.002 | 0.002 | 0.003 |
| 12.75 | 0.001 | 0.001 | 0.001 | 0.001 | 0.002 | 0.002 |
| 13.25 | 0.000 | 0.001 | 0.001 | 0.002 | 0.002 | 0.002 |
| 13.75 | 0.001 | 0.001 | 0.001 | 0.001 | 0.001 | 0.002 |
| 14.25 | 0.001 | 0.001 | 0.001 | 0.001 | 0.001 | 0.001 |
| 14.75 | 0.001 | 0.000 | 0.000 | 0.001 | 0.001 | 0.001 |
| 15.25 | 0.000 | 0.000 | 0.000 | 0.000 | 0.001 | 0.001 |
| 15.75 | 0.000 | 0.000 | 0.000 | 0.000 | 0.001 | 0.001 |
| 16.25 | 0.000 | 0.000 | 0.000 | 0.000 | 0.000 | 0.001 |
| 16.75 | 0.000 | 0.000 | 0.000 | 0.000 | 0.000 | 0.001 |

The spectrum of Ba in 1/THz, smoothed by a Gaussian of σ = 0.30 THz, up to 28.8 THz and without the empty rows:

| THz | Harmonic | 300 K | 600 K | 900 K | 1200 K | 1500 K |
| --- | --- | --- | --- | --- | --- | --- |
| 0.25 | 0.006 | 0.003 | 0.004 | 0.006 | 0.010 | 0.027 |
| 0.75 | 0.021 | 0.025 | 0.035 | 0.046 | 0.061 | 0.118 |
| 1.25 | 0.082 | 0.090 | 0.124 | 0.144 | 0.184 | 0.257 |
| 1.75 | 0.192 | 0.230 | 0.270 | 0.306 | 0.346 | 0.361 |
| 2.25 | 0.376 | 0.391 | 0.391 | 0.404 | 0.397 | 0.349 |
| 2.75 | 0.378 | 0.374 | 0.353 | 0.332 | 0.308 | 0.269 |
| 3.25 | 0.288 | 0.289 | 0.269 | 0.255 | 0.232 | 0.196 |
| 3.75 | 0.235 | 0.224 | 0.212 | 0.192 | 0.168 | 0.138 |
| 4.25 | 0.180 | 0.158 | 0.144 | 0.122 | 0.106 | 0.091 |
| 4.75 | 0.115 | 0.093 | 0.077 | 0.069 | 0.062 | 0.059 |
| 5.25 | 0.045 | 0.045 | 0.042 | 0.039 | 0.037 | 0.037 |
| 5.75 | 0.027 | 0.027 | 0.025 | 0.024 | 0.024 | 0.024 |
| 6.25 | 0.020 | 0.019 | 0.017 | 0.016 | 0.017 | 0.017 |
| 6.75 | 0.015 | 0.012 | 0.011 | 0.010 | 0.011 | 0.012 |
| 7.25 | 0.007 | 0.005 | 0.006 | 0.007 | 0.008 | 0.008 |
| 7.75 | 0.001 | 0.003 | 0.004 | 0.005 | 0.006 | 0.006 |
| 8.25 | 0.000 | 0.002 | 0.003 | 0.004 | 0.004 | 0.005 |
| 8.75 | 0.000 | 0.001 | 0.002 | 0.003 | 0.003 | 0.004 |
| 9.25 | 0.000 | 0.001 | 0.002 | 0.002 | 0.002 | 0.003 |
| 9.75 | 0.000 | 0.001 | 0.001 | 0.002 | 0.002 | 0.002 |
| 10.25 | 0.000 | 0.001 | 0.001 | 0.001 | 0.002 | 0.002 |
| 10.75 | 0.000 | 0.001 | 0.001 | 0.001 | 0.001 | 0.002 |
| 11.25 | 0.001 | 0.001 | 0.001 | 0.001 | 0.001 | 0.001 |
| 11.75 | 0.001 | 0.001 | 0.001 | 0.001 | 0.001 | 0.001 |
| 12.25 | 0.001 | 0.001 | 0.001 | 0.001 | 0.001 | 0.001 |
| 12.75 | 0.000 | 0.001 | 0.001 | 0.001 | 0.001 | 0.001 |
| 13.25 | 0.000 | 0.000 | 0.001 | 0.001 | 0.001 | 0.001 |
| 13.75 | 0.001 | 0.001 | 0.001 | 0.001 | 0.001 | 0.001 |
| 14.25 | 0.001 | 0.001 | 0.000 | 0.000 | 0.001 | 0.001 |

The spectrum of Pb in 1/THz, smoothed by a Gaussian of σ = 0.30 THz, up to 28.8 THz and without the empty rows:

| THz | Harmonic | 300 K | 600 K | 900 K | 1200 K | 1500 K |
| --- | --- | --- | --- | --- | --- | --- |
| 0.25 | 0.018 | 0.020 | 0.025 | 0.033 | 0.044 | 0.089 |
| 0.75 | 0.194 | 0.221 | 0.237 | 0.263 | 0.288 | 0.361 |
| 1.25 | 0.606 | 0.616 | 0.631 | 0.622 | 0.623 | 0.536 |
| 1.75 | 0.574 | 0.552 | 0.523 | 0.508 | 0.451 | 0.374 |
| 2.25 | 0.270 | 0.259 | 0.235 | 0.229 | 0.209 | 0.202 |
| 2.75 | 0.125 | 0.113 | 0.115 | 0.104 | 0.112 | 0.124 |
| 3.25 | 0.067 | 0.063 | 0.068 | 0.065 | 0.072 | 0.082 |
| 3.75 | 0.037 | 0.040 | 0.047 | 0.049 | 0.054 | 0.057 |
| 4.25 | 0.029 | 0.034 | 0.037 | 0.038 | 0.039 | 0.042 |
| 4.75 | 0.028 | 0.029 | 0.026 | 0.027 | 0.029 | 0.031 |
| 5.25 | 0.016 | 0.016 | 0.016 | 0.017 | 0.020 | 0.022 |
| 5.75 | 0.006 | 0.008 | 0.010 | 0.011 | 0.014 | 0.016 |
| 6.25 | 0.004 | 0.006 | 0.007 | 0.007 | 0.009 | 0.012 |
| 6.75 | 0.005 | 0.005 | 0.005 | 0.005 | 0.006 | 0.008 |
| 7.25 | 0.004 | 0.003 | 0.003 | 0.004 | 0.005 | 0.006 |
| 7.75 | 0.000 | 0.001 | 0.002 | 0.003 | 0.003 | 0.004 |
| 8.25 | 0.000 | 0.001 | 0.001 | 0.002 | 0.003 | 0.003 |
| 8.75 | 0.000 | 0.001 | 0.001 | 0.001 | 0.002 | 0.003 |
| 9.25 | 0.000 | 0.000 | 0.001 | 0.001 | 0.002 | 0.002 |
| 9.75 | 0.000 | 0.000 | 0.001 | 0.001 | 0.001 | 0.002 |
| 10.25 | 0.000 | 0.000 | 0.001 | 0.001 | 0.001 | 0.001 |
| 10.75 | 0.001 | 0.001 | 0.001 | 0.001 | 0.001 | 0.001 |
| 11.25 | 0.001 | 0.001 | 0.001 | 0.001 | 0.001 | 0.001 |
| 11.75 | 0.001 | 0.001 | 0.001 | 0.001 | 0.001 | 0.001 |
| 12.25 | 0.001 | 0.001 | 0.001 | 0.001 | 0.001 | 0.001 |
| 12.75 | 0.000 | 0.000 | 0.000 | 0.001 | 0.001 | 0.001 |
| 13.25 | 0.000 | 0.001 | 0.001 | 0.001 | 0.001 | 0.001 |
| 13.75 | 0.001 | 0.001 | 0.001 | 0.001 | 0.001 | 0.001 |
| 14.25 | 0.001 | 0.001 | 0.000 | 0.000 | 0.001 | 0.001 |
| 14.75 | 0.000 | 0.000 | 0.000 | 0.000 | 0.000 | 0.001 |

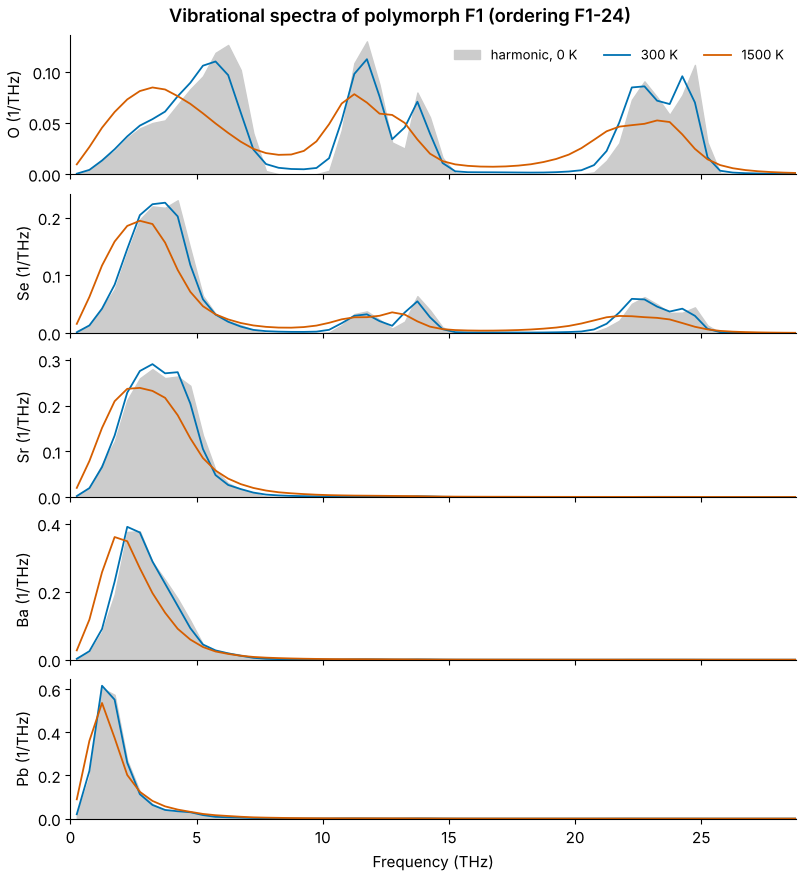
Each element's vibrational spectrum in polymorph F1 (ordering F1-24), from its velocities at 300 and 1500 K, over the harmonic spectrum of the same box at 0 K (grey). Each curve has an area of 1.

Each element's mean frequency is the first moment of its spectrum before smoothing, from 0.2 THz to a quarter above the highest harmonic mode. Broad tails count in it, so it can rise while the peaks fall. The table has it in THz, with the error from the scatter between parts of the run, and its change from the harmonic one.

| Element | Harmonic | 300 K | 600 K | 900 K | 1200 K | 1500 K |
| --- | --- | --- | --- | --- | --- | --- |
| O | 12.29 | 12.46 ± 0.07 (+1.4%) | 11.92 ± 0.06 (−3.0%) | 11.75 ± 0.05 (−4.4%) | 11.57 ± 0.05 (−5.9%) | 11.25 ± 0.04 (−8.4%) |
| Se | 7.90 | 8.09 ± 0.05 (+2.4%) | 7.60 ± 0.09 (−3.9%) | 7.51 ± 0.07 (−5.0%) | 7.43 ± 0.03 (−6.0%) | 7.20 ± 0.03 (−8.9%) |
| Sr | 3.63 | 3.60 ± 0.02 (−0.6%) | 3.54 ± 0.02 (−2.4%) | 3.51 ± 0.02 (−3.1%) | 3.44 ± 0.01 (−5.0%) | 3.46 ± 0.04 (−4.6%) |
| Ba | 3.12 | 3.07 ± 0.02 (−1.5%) | 2.98 ± 0.01 (−4.3%) | 2.91 ± 0.01 (−6.7%) | 2.82 ± 0.01 (−9.5%) | 2.67 ± 0.01 (−14.4%) |
| Pb | 1.90 | 1.91 ± 0.02 (+0.5%) | 1.91 ± 0.02 (+0.7%) | 1.91 ± 0.01 (+0.5%) | 1.95 ± 0.02 (+2.5%) | 1.97 ± 0.01 (+3.6%) |

### Ordering F1-209

#### The box

Relaxed again in the learned potential, the cell has 60 atoms, with a = 8.682, b = 10.664 and c = 11.055 Å, α = 106.9°, β = 92.4° and γ = 98.0°. Its volume is 16.098 Å³ per atom, 0.6% less than in r²SCAN+rVV10. This is the smallest cell with its shortest edges, and all directions below refer to it.

| Atom | Element | x | y | z |
| --- | --- | --- | --- | --- |
| 1 | O | 0.3203 | 0.4498 | 0.3585 |
| 2 | O | 0.3462 | 0.8862 | 0.9729 |
| 3 | O | 0.6347 | 0.5996 | 0.2677 |
| 4 | O | 0.8767 | 0.3837 | 0.2220 |
| 5 | O | 0.1862 | 0.0403 | 0.1288 |
| 6 | O | 0.4840 | 0.7703 | 0.1964 |
| 7 | O | 0.0172 | 0.7010 | 0.3059 |
| 8 | O | 0.4826 | 0.2960 | 0.2010 |
| 9 | O | 0.6426 | 0.6145 | 0.0366 |
| 10 | O | 0.7781 | 0.9420 | 0.0908 |
| 11 | O | 0.1815 | 0.5535 | 0.1509 |
| 12 | O | 0.0442 | 0.7261 | 0.0770 |
| 13 | O | 0.6537 | 0.1217 | 0.0178 |
| 14 | O | 0.6785 | 0.5476 | 0.6373 |
| 15 | O | 0.9641 | 0.2589 | 0.9109 |
| 16 | O | 0.2054 | 0.0559 | 0.8963 |
| 17 | O | 0.5239 | 0.7079 | 0.7958 |
| 18 | O | 0.8122 | 0.4353 | 0.8557 |
| 19 | O | 0.3655 | 0.3744 | 0.9661 |
| 20 | O | 0.8148 | 0.9621 | 0.8628 |
| 21 | O | 0.9679 | 0.2910 | 0.6857 |
| 22 | O | 0.1077 | 0.6107 | 0.7608 |
| 23 | O | 0.5211 | 0.2283 | 0.8012 |
| 24 | O | 0.3701 | 0.3990 | 0.7358 |
| 25 | O | 0.9816 | 0.7854 | 0.6827 |
| 26 | O | 0.0162 | 0.2254 | 0.3180 |
| 27 | O | 0.2703 | 0.9506 | 0.6050 |
| 28 | O | 0.5470 | 0.7237 | 0.5648 |
| 29 | O | 0.8503 | 0.3844 | 0.4609 |
| 30 | O | 0.1476 | 0.1232 | 0.5257 |
| 31 | O | 0.7002 | 0.0554 | 0.6352 |
| 32 | O | 0.1316 | 0.6219 | 0.5260 |
| 33 | O | 0.3013 | 0.9564 | 0.3702 |
| 34 | O | 0.4613 | 0.2749 | 0.4306 |
| 35 | O | 0.8453 | 0.8846 | 0.4824 |
| 36 | O | 0.7190 | 0.0600 | 0.4020 |
| 37 | Se | 0.0077 | 0.6091 | 0.1520 |
| 38 | Se | 0.6564 | 0.7134 | 0.1889 |
| 39 | Se | 0.1739 | 0.9433 | 0.9765 |
| 40 | Se | 0.4938 | 0.3914 | 0.3543 |
| 41 | Se | 0.3469 | 0.2819 | 0.8115 |
| 42 | Se | 0.9858 | 0.3808 | 0.8419 |
| 43 | Se | 0.5083 | 0.6096 | 0.6434 |
| 44 | Se | 0.8218 | 0.0579 | 0.0150 |
| 45 | Se | 0.6787 | 0.9508 | 0.4855 |
| 46 | Se | 0.3162 | 0.0569 | 0.5205 |
| 47 | Se | 0.8426 | 0.2806 | 0.3116 |
| 48 | Se | 0.1491 | 0.7206 | 0.6789 |
| 49 | Pb | 0.3137 | 0.6878 | 0.3754 |
| 50 | Ba | 0.5017 | 0.9627 | 0.7865 |
| 51 | Sr | 0.6563 | 0.3698 | 0.0399 |
| 52 | Sr | 0.8326 | 0.6342 | 0.4637 |
| 53 | Ba | 0.3337 | 0.6261 | 0.9569 |
| 54 | Ba | 0.4973 | 0.0367 | 0.2090 |
| 55 | Sr | 0.6733 | 0.2983 | 0.6209 |
| 56 | Ba | 0.8291 | 0.7038 | 0.8742 |
| 57 | Ba | 0.9965 | 0.9581 | 0.2910 |
| 58 | Pb | 0.1496 | 0.3607 | 0.5394 |
| 59 | Ba | 0.1694 | 0.2916 | 0.1224 |
| 60 | Sr | 0.9946 | 0.0374 | 0.7063 |

It was repeated 2×2×2 times, which gives 480 atoms and a box 17.1 Å wide at its narrowest. The time step was 2 fs, set by the lightest atom.

#### Heating until it flows

Three independent runs began at 100 K and were heated at 20 K/ps at zero pressure, with the cell free to change size and shape. The first run's table has every element. Each row is a mean over 2 ps. An element's order is the projection of its 20 strongest Bragg amplitudes on those of the crystal at rest, Re Σ F(hkl) F₀(hkl)* / Σ |F₀(hkl)|². Vibration lowers it gently, and melting takes it to 0. Its move is the mean squared shift, in Å², of its atoms' mean positions since two rows before. The order counts as lost from where its mean over the atoms stays under 0.25, which sliding layers or turning groups can bring about too. The box flows from where every element's move stays over 1.5 Å².

| T (K) | Enthalpy (meV/atom) | V (Å³/atom) | O order | Se order | Pb order | Ba order | Sr order | Mean order | O move | Se move | Pb move | Ba move | Sr move |
| --- | --- | --- | --- | --- | --- | --- | --- | --- | --- | --- | --- | --- | --- |
| 120 | 0.0 | 16.236 | 0.97 | 0.99 | 0.99 | 0.99 | 0.99 | 0.98 | 0.00 | 0.00 | 0.00 | 0.00 | 0.00 |
| 160 | 10.0 | 16.259 | 0.96 | 0.99 | 0.99 | 0.99 | 0.99 | 0.97 | 0.00 | 0.00 | 0.00 | 0.00 | 0.00 |
| 200 | 20.1 | 16.287 | 0.96 | 0.99 | 0.99 | 0.99 | 0.99 | 0.97 | 0.00 | 0.00 | 0.00 | 0.00 | 0.00 |
| 240 | 29.3 | 16.340 | 0.95 | 0.99 | 0.99 | 0.98 | 0.98 | 0.96 | 0.00 | 0.00 | 0.00 | 0.00 | 0.00 |
| 280 | 40.9 | 16.376 | 0.94 | 0.98 | 0.98 | 0.98 | 0.98 | 0.96 | 0.00 | 0.00 | 0.00 | 0.00 | 0.00 |
| 320 | 51.4 | 16.430 | 0.93 | 0.98 | 0.98 | 0.98 | 0.97 | 0.95 | 0.00 | 0.00 | 0.00 | 0.00 | 0.00 |
| 360 | 62.9 | 16.447 | 0.92 | 0.98 | 0.98 | 0.97 | 0.97 | 0.94 | 0.00 | 0.00 | 0.00 | 0.00 | 0.00 |
| 400 | 77.5 | 16.546 | 0.90 | 0.97 | 0.98 | 0.97 | 0.96 | 0.93 | 0.00 | 0.00 | 0.00 | 0.00 | 0.00 |
| 440 | 81.4 | 16.631 | 0.90 | 0.97 | 0.98 | 0.97 | 0.96 | 0.93 | 0.00 | 0.00 | 0.00 | 0.00 | 0.00 |
| 480 | 94.1 | 16.570 | 0.90 | 0.97 | 0.98 | 0.97 | 0.96 | 0.92 | 0.00 | 0.00 | 0.00 | 0.00 | 0.00 |
| 520 | 106.1 | 16.559 | 0.88 | 0.96 | 0.97 | 0.96 | 0.96 | 0.91 | 0.00 | 0.00 | 0.00 | 0.00 | 0.00 |
| 560 | 118.1 | 16.691 | 0.86 | 0.96 | 0.97 | 0.95 | 0.95 | 0.90 | 0.00 | 0.00 | 0.00 | 0.00 | 0.00 |
| 600 | 130.7 | 16.836 | 0.85 | 0.96 | 0.96 | 0.95 | 0.95 | 0.89 | 0.00 | 0.00 | 0.00 | 0.00 | 0.00 |
| 640 | 142.4 | 16.834 | 0.84 | 0.95 | 0.96 | 0.95 | 0.94 | 0.89 | 0.00 | 0.00 | 0.00 | 0.00 | 0.00 |
| 680 | 152.5 | 16.835 | 0.83 | 0.95 | 0.96 | 0.95 | 0.94 | 0.88 | 0.00 | 0.00 | 0.01 | 0.00 | 0.00 |
| 720 | 161.7 | 16.897 | 0.82 | 0.95 | 0.96 | 0.94 | 0.94 | 0.87 | 0.00 | 0.00 | 0.00 | 0.00 | 0.00 |
| 760 | 174.1 | 16.924 | 0.81 | 0.94 | 0.96 | 0.94 | 0.93 | 0.86 | 0.00 | 0.00 | 0.01 | 0.00 | 0.00 |
| 800 | 179.7 | 17.025 | 0.80 | 0.94 | 0.95 | 0.93 | 0.93 | 0.86 | 0.01 | 0.00 | 0.01 | 0.00 | 0.00 |
| 840 | 192.3 | 17.106 | 0.79 | 0.94 | 0.95 | 0.94 | 0.92 | 0.85 | 0.01 | 0.00 | 0.01 | 0.00 | 0.00 |
| 880 | 209.1 | 17.253 | 0.75 | 0.92 | 0.95 | 0.92 | 0.91 | 0.82 | 0.01 | 0.00 | 0.01 | 0.00 | 0.00 |
| 920 | 219.6 | 17.216 | 0.75 | 0.92 | 0.95 | 0.92 | 0.91 | 0.82 | 0.01 | 0.00 | 0.01 | 0.00 | 0.01 |
| 960 | 228.4 | 17.187 | 0.75 | 0.92 | 0.94 | 0.92 | 0.91 | 0.82 | 0.01 | 0.00 | 0.01 | 0.01 | 0.01 |
| 1000 | 246.9 | 17.271 | 0.74 | 0.92 | 0.94 | 0.91 | 0.91 | 0.81 | 0.01 | 0.00 | 0.01 | 0.00 | 0.01 |
| 1040 | 264.0 | 17.459 | 0.71 | 0.91 | 0.92 | 0.90 | 0.89 | 0.79 | 0.01 | 0.00 | 0.01 | 0.00 | 0.01 |
| 1080 | 271.1 | 17.589 | 0.69 | 0.90 | 0.93 | 0.90 | 0.90 | 0.78 | 0.02 | 0.01 | 0.02 | 0.01 | 0.01 |
| 1120 | 276.7 | 17.522 | 0.70 | 0.90 | 0.93 | 0.89 | 0.90 | 0.78 | 0.01 | 0.01 | 0.01 | 0.01 | 0.01 |
| 1160 | 285.7 | 17.487 | 0.69 | 0.89 | 0.93 | 0.88 | 0.88 | 0.77 | 0.02 | 0.01 | 0.02 | 0.01 | 0.01 |
| 1200 | 305.5 | 17.634 | 0.66 | 0.89 | 0.93 | 0.88 | 0.87 | 0.75 | 0.02 | 0.01 | 0.01 | 0.01 | 0.01 |
| 1240 | 319.5 | 17.792 | 0.65 | 0.89 | 0.91 | 0.87 | 0.87 | 0.75 | 0.04 | 0.01 | 0.02 | 0.01 | 0.01 |
| 1280 | 340.9 | 17.988 | 0.60 | 0.87 | 0.92 | 0.85 | 0.84 | 0.70 | 0.07 | 0.02 | 0.03 | 0.02 | 0.01 |
| 1320 | 339.1 | 17.940 | 0.60 | 0.87 | 0.91 | 0.87 | 0.85 | 0.71 | 0.13 | 0.01 | 0.03 | 0.01 | 0.01 |
| 1360 | 358.1 | 18.214 | 0.54 | 0.84 | 0.89 | 0.83 | 0.84 | 0.66 | 0.32 | 0.02 | 0.03 | 0.02 | 0.03 |
| 1400 | 381.8 | 18.152 | 0.52 | 0.83 | 0.88 | 0.83 | 0.81 | 0.65 | 0.50 | 0.02 | 0.02 | 0.02 | 0.03 |
| 1440 | 386.1 | 18.229 | 0.52 | 0.83 | 0.88 | 0.82 | 0.81 | 0.64 | 0.84 | 0.04 | 0.06 | 0.04 | 0.06 |
| 1480 | 415.5 | 18.490 | 0.46 | 0.79 | 0.86 | 0.78 | 0.78 | 0.59 | 0.72 | 0.05 | 0.10 | 0.03 | 0.05 |
| 1520 | 415.9 | 18.637 | 0.42 | 0.77 | 0.85 | 0.77 | 0.78 | 0.56 | 1.05 | 0.07 | 0.09 | 0.05 | 0.07 |
| 1560 | 428.1 | 18.891 | 0.41 | 0.77 | 0.87 | 0.78 | 0.76 | 0.56 | 1.33 | 0.08 | 0.13 | 0.07 | 0.11 |
| 1600 | 455.0 | 18.981 | 0.38 | 0.74 | 0.84 | 0.75 | 0.74 | 0.53 | 1.15 | 0.10 | 0.19 | 0.08 | 0.11 |
| 1640 | 473.3 | 18.897 | 0.36 | 0.72 | 0.83 | 0.73 | 0.73 | 0.51 | 1.65 | 0.10 | 0.20 | 0.08 | 0.12 |
| 1680 | 493.2 | 19.264 | 0.26 | 0.63 | 0.76 | 0.64 | 0.66 | 0.42 | 1.64 | 0.18 | 0.35 | 0.15 | 0.20 |
| 1720 | 530.6 | 19.744 | 0.19 | 0.54 | 0.71 | 0.56 | 0.54 | 0.34 | 2.31 | 0.30 | 0.65 | 0.28 | 0.41 |
| 1760 | 535.3 | 19.608 | 0.18 | 0.53 | 0.73 | 0.55 | 0.56 | 0.33 | 2.77 | 0.35 | 0.53 | 0.43 | 0.42 |
| 1800 | 555.2 | 20.040 | 0.16 | 0.50 | 0.68 | 0.52 | 0.52 | 0.30 | 2.90 | 0.40 | 0.81 | 0.47 | 0.60 |
| 1840 | 567.5 | 20.111 | 0.16 | 0.50 | 0.71 | 0.51 | 0.54 | 0.31 | 2.76 | 0.55 | 0.51 | 0.68 | 0.65 |
| 1880 | 577.2 | 20.124 | 0.13 | 0.50 | 0.71 | 0.54 | 0.54 | 0.29 | 2.87 | 0.51 | 0.90 | 0.59 | 0.59 |
| 1920 | 596.8 | 20.549 | 0.10 | 0.39 | 0.65 | 0.42 | 0.44 | 0.23 | 2.80 | 0.63 | 0.74 | 0.78 | 0.89 |
| 1960 | 616.3 | 20.682 | 0.09 | 0.38 | 0.58 | 0.42 | 0.43 | 0.22 | 3.04 | 0.51 | 0.90 | 0.56 | 0.62 |
| 2000 | 655.7 | 21.102 | 0.06 | 0.29 | 0.55 | 0.34 | 0.34 | 0.17 | 3.25 | 0.84 | 1.48 | 0.89 | 1.21 |
| 2040 | 666.2 | 21.245 | 0.04 | 0.27 | 0.44 | 0.26 | 0.30 | 0.14 | 3.85 | 1.27 | 2.40 | 1.25 | 3.04 |
| 2080 | 686.7 | 22.531 | 0.01 | 0.11 | 0.29 | 0.12 | 0.19 | 0.06 | 5.34 | 3.03 | 3.92 | 4.55 | 4.67 |
| 2120 | 725.8 | 23.197 | 0.00 | 0.06 | 0.10 | 0.07 | 0.05 | 0.02 | 7.61 | 5.44 | 8.58 | 8.73 | 8.17 |
| 2160 | 711.8 | 22.965 | 0.00 | 0.03 | 0.09 | 0.04 | 0.05 | 0.02 | 10.58 | 8.32 | 14.33 | 9.02 | 8.84 |
| 2200 | 719.6 | 23.230 | 0.00 | 0.00 | 0.03 | 0.00 | 0.05 | 0.01 | 10.11 | 7.82 | 12.98 | 9.06 | 8.34 |
| 2240 | 764.3 | 23.069 | 0.00 | 0.03 | 0.01 | 0.04 | 0.01 | 0.01 | 12.79 | 9.98 | 14.81 | 11.30 | 12.20 |
| 2280 | 762.0 | 23.286 | 0.00 | 0.00 | -0.07 | 0.01 | 0.01 | 0.00 | 12.28 | 9.25 | 16.39 | 10.96 | 13.27 |

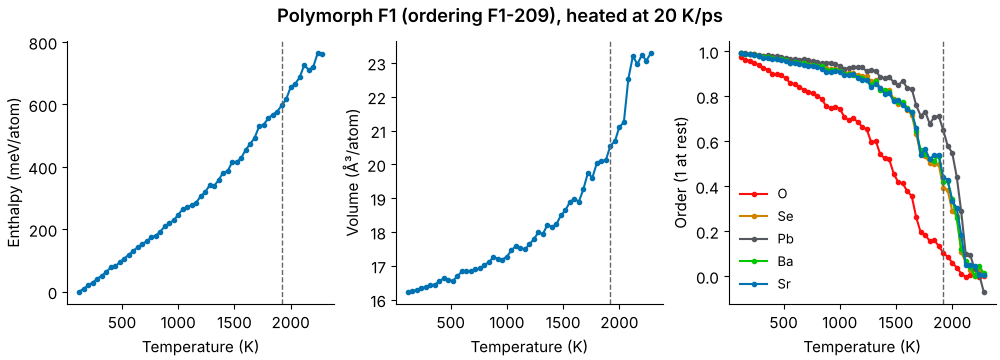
The enthalpy (from the first point), volume and each element's order as polymorph F1 (ordering F1-209) is heated at 20 K/ps in the learned potential. The dashed line, at 1920 K, is where the order's mean over the atoms falls under 0.25 for good.

Heated at 20 K/ps, the crystal lost its order at about 1920 K, and all its atoms flowed from about 2080 K. A perfect crystal with no surface superheats at this rate, so it would melt below where it flowed.

Another run, with the order's mean over the atoms, and the least move among the elements:

| T (K) | Enthalpy (meV/atom) | V (Å³/atom) | Mean order | Move |
| --- | --- | --- | --- | --- |
| 120 | 0.0 | 16.235 | 0.98 | 0.00 |
| 160 | 11.0 | 16.200 | 0.98 | 0.00 |
| 200 | 21.2 | 16.296 | 0.97 | 0.00 |
| 240 | 31.0 | 16.365 | 0.96 | 0.00 |
| 280 | 42.6 | 16.383 | 0.95 | 0.00 |
| 320 | 52.8 | 16.427 | 0.95 | 0.00 |
| 360 | 63.3 | 16.473 | 0.94 | 0.00 |
| 400 | 70.9 | 16.489 | 0.94 | 0.00 |
| 440 | 84.5 | 16.545 | 0.93 | 0.00 |
| 480 | 96.2 | 16.525 | 0.92 | 0.00 |
| 520 | 107.3 | 16.654 | 0.91 | 0.00 |
| 560 | 117.1 | 16.710 | 0.90 | 0.00 |
| 600 | 128.6 | 16.743 | 0.90 | 0.00 |
| 640 | 141.9 | 16.852 | 0.88 | 0.00 |
| 680 | 148.8 | 16.899 | 0.88 | 0.00 |
| 720 | 157.2 | 16.892 | 0.87 | 0.00 |
| 760 | 170.9 | 17.051 | 0.85 | 0.00 |
| 800 | 182.6 | 16.965 | 0.85 | 0.00 |
| 840 | 190.3 | 17.063 | 0.84 | 0.00 |
| 880 | 203.9 | 17.162 | 0.83 | 0.00 |
| 920 | 213.4 | 17.051 | 0.84 | 0.00 |
| 960 | 230.4 | 17.176 | 0.82 | 0.00 |
| 1000 | 245.5 | 17.318 | 0.80 | 0.00 |
| 1040 | 255.3 | 17.344 | 0.80 | 0.00 |
| 1080 | 263.3 | 17.350 | 0.78 | 0.00 |
| 1120 | 283.3 | 17.546 | 0.77 | 0.00 |
| 1160 | 281.5 | 17.619 | 0.76 | 0.01 |
| 1200 | 303.0 | 17.721 | 0.75 | 0.01 |
| 1240 | 318.8 | 17.772 | 0.73 | 0.01 |
| 1280 | 335.7 | 17.890 | 0.71 | 0.01 |
| 1320 | 350.5 | 18.042 | 0.70 | 0.01 |
| 1360 | 364.5 | 18.167 | 0.67 | 0.02 |
| 1400 | 385.0 | 18.470 | 0.62 | 0.03 |
| 1440 | 388.9 | 18.369 | 0.61 | 0.05 |
| 1480 | 413.7 | 18.442 | 0.57 | 0.06 |
| 1520 | 410.9 | 18.612 | 0.59 | 0.04 |
| 1560 | 412.8 | 18.490 | 0.59 | 0.06 |
| 1600 | 445.6 | 18.723 | 0.54 | 0.08 |
| 1640 | 459.4 | 19.013 | 0.53 | 0.08 |
| 1680 | 475.2 | 19.085 | 0.50 | 0.11 |
| 1720 | 505.7 | 19.294 | 0.44 | 0.16 |
| 1760 | 516.8 | 19.292 | 0.41 | 0.19 |
| 1800 | 537.5 | 19.558 | 0.35 | 0.25 |
| 1840 | 549.0 | 19.813 | 0.31 | 0.28 |
| 1880 | 580.0 | 20.314 | 0.30 | 0.43 |
| 1920 | 581.9 | 20.385 | 0.23 | 0.79 |
| 1960 | 616.1 | 20.372 | 0.16 | 1.00 |
| 2000 | 666.6 | 21.255 | 0.12 | 1.80 |
| 2040 | 680.4 | 21.432 | 0.07 | 2.78 |
| 2080 | 691.7 | 22.058 | 0.03 | 5.03 |
| 2120 | 701.7 | 22.325 | 0.00 | 8.31 |
| 2160 | 712.2 | 23.202 | 0.00 | 7.78 |
| 2200 | 729.7 | 22.685 | 0.00 | 8.74 |
| 2240 | 745.4 | 22.503 | 0.00 | 6.37 |

Another run, with the order's mean over the atoms, and the least move among the elements:

| T (K) | Enthalpy (meV/atom) | V (Å³/atom) | Mean order | Move |
| --- | --- | --- | --- | --- |
| 120 | 0.0 | 16.196 | 0.98 | 0.00 |
| 160 | 10.3 | 16.237 | 0.98 | 0.00 |
| 200 | 20.5 | 16.288 | 0.97 | 0.00 |
| 240 | 31.0 | 16.349 | 0.96 | 0.00 |
| 280 | 40.6 | 16.339 | 0.96 | 0.00 |
| 320 | 51.6 | 16.469 | 0.95 | 0.00 |
| 360 | 61.7 | 16.455 | 0.94 | 0.00 |
| 400 | 71.8 | 16.427 | 0.94 | 0.00 |
| 440 | 86.4 | 16.570 | 0.93 | 0.00 |
| 480 | 96.8 | 16.618 | 0.92 | 0.00 |
| 520 | 105.5 | 16.615 | 0.91 | 0.00 |
| 560 | 116.6 | 16.740 | 0.90 | 0.00 |
| 600 | 124.9 | 16.719 | 0.90 | 0.00 |
| 640 | 135.1 | 16.765 | 0.89 | 0.00 |
| 680 | 154.6 | 16.907 | 0.87 | 0.00 |
| 720 | 160.8 | 16.904 | 0.87 | 0.00 |
| 760 | 173.7 | 16.915 | 0.86 | 0.00 |
| 800 | 180.9 | 16.943 | 0.86 | 0.00 |
| 840 | 193.4 | 17.057 | 0.84 | 0.00 |
| 880 | 207.7 | 17.151 | 0.83 | 0.00 |
| 920 | 213.5 | 17.061 | 0.84 | 0.00 |
| 960 | 227.7 | 17.126 | 0.82 | 0.00 |
| 1000 | 237.1 | 17.265 | 0.82 | 0.00 |
| 1040 | 250.6 | 17.373 | 0.80 | 0.00 |
| 1080 | 262.1 | 17.412 | 0.78 | 0.00 |
| 1120 | 271.9 | 17.594 | 0.77 | 0.01 |
| 1160 | 282.0 | 17.473 | 0.77 | 0.01 |
| 1200 | 293.5 | 17.592 | 0.75 | 0.01 |
| 1240 | 320.0 | 17.767 | 0.73 | 0.01 |
| 1280 | 329.1 | 17.871 | 0.71 | 0.01 |
| 1320 | 329.1 | 17.856 | 0.71 | 0.01 |
| 1360 | 358.2 | 17.829 | 0.71 | 0.01 |
| 1400 | 363.3 | 18.104 | 0.67 | 0.01 |
| 1440 | 373.9 | 18.213 | 0.65 | 0.02 |
| 1480 | 387.0 | 18.258 | 0.63 | 0.03 |
| 1520 | 412.9 | 18.601 | 0.61 | 0.04 |
| 1560 | 428.9 | 18.727 | 0.59 | 0.03 |
| 1600 | 440.7 | 18.422 | 0.59 | 0.04 |
| 1640 | 466.2 | 18.750 | 0.53 | 0.05 |
| 1680 | 479.5 | 18.959 | 0.50 | 0.08 |
| 1720 | 498.0 | 19.038 | 0.44 | 0.10 |
| 1760 | 523.2 | 19.212 | 0.37 | 0.19 |
| 1800 | 543.6 | 19.429 | 0.39 | 0.14 |
| 1840 | 553.5 | 19.589 | 0.35 | 0.28 |
| 1880 | 564.0 | 19.737 | 0.37 | 0.24 |
| 1920 | 572.1 | 19.941 | 0.31 | 0.67 |
| 1960 | 610.8 | 20.286 | 0.24 | 0.63 |
| 2000 | 642.9 | 20.910 | 0.17 | 0.76 |
| 2040 | 658.0 | 21.202 | 0.14 | 1.23 |
| 2080 | 667.1 | 21.320 | 0.09 | 1.63 |
| 2120 | 704.6 | 21.849 | 0.03 | 3.59 |
| 2160 | 726.8 | 22.510 | 0.01 | 7.01 |
| 2200 | 724.5 | 23.113 | 0.01 | 7.86 |
| 2240 | 750.8 | 23.466 | 0.00 | 7.81 |
| 2280 | 777.9 | 24.050 | 0.00 | 8.81 |

Read in the same way, the runs give:

| Run | Order lost (K) | Flows (K) |
| --- | --- | --- |
| 1 | 1920 | 2080 |
| 2 | 1920 | 2000 |
| 3 | 1960 | 2080 |

Over 3 independent heating runs the order was lost at 1933 ± 20 K. That error is the runs' scatter, and leaves out the potential's own. It is the standard error of the mean, or half the step between rows if that is larger.

#### The crystal beside its own melt

A second copy of the box was melted, and cooled to 1480 K. That melt and the crystal were each followed there for 8 ps at zero pressure. The enthalpy is from the crystal at rest. Errors are from five blocks, and are doubled, since blocks so short are correlated.

|  | Enthalpy (meV/atom) | V (Å³/atom) |
| --- | --- | --- |
| Crystal | 431.5 ± 7.8 | 18.393 ± 0.148 |
| Melt | 540.5 ± 7.0 | 21.030 ± 0.141 |

So the heat of melting at that temperature is 540.5 − 431.5 = 109 ± 10 meV per atom, and the volume changes by 21.030/18.393 − 1 = 14%. A melt that is thick at that temperature may not have had time to settle, which those errors leave out.

A surface takes away the barrier to melting, so such a melt was stacked on a slab of the crystal 43.7 Å thick, cut across the c axis where that leaves the least dipole. That gave 1440 atoms, 70.0 Å long, with two interfaces of 406 Å². Copies settled for 4 ps at each temperature and then ran for 40 ps at zero pressure. Melting takes up heat and freezing gives it out, so the enthalpy shows which side grows. The table has it in meV per atom, from the mean of each run's first three values.

| Time (ps) | 1190 K | 1340 K | 1480 K | 1630 K | 1780 K | 1930 K |
| --- | --- | --- | --- | --- | --- | --- |
| 1 | 5.7 | -1.8 | -2.3 | -1.3 | -10.3 | -7.0 |
| 3 | -2.1 | 0.2 | 2.7 | -0.7 | 0.2 | 2.2 |
| 5 | -3.6 | 1.6 | -0.4 | 2.0 | 10.0 | 4.8 |
| 7 | -2.7 | -1.9 | 0.7 | -2.0 | -6.7 | 2.1 |
| 9 | -0.7 | -3.6 | 2.4 | 7.1 | 8.4 | 9.3 |
| 11 | -5.5 | -2.1 | 5.1 | 11.3 | 18.5 | 2.5 |
| 13 | -6.4 | -0.3 | 6.0 | 11.1 | 21.4 | 2.7 |
| 15 | -2.2 | -4.2 | 16.5 | 12.3 | 18.8 | 8.6 |
| 17 | -4.0 | -3.4 | 16.2 | 16.5 | 15.6 | 23.8 |
| 19 | -3.3 | 1.0 | 15.1 | 16.2 | 24.2 | 22.4 |
| 21 | -9.1 | 0.7 | 9.8 | 12.1 | 29.2 | 14.3 |
| 23 | -6.2 | -1.1 | 10.1 | 8.8 | 30.6 | 13.2 |
| 25 | -2.1 | -2.2 | 13.9 | 14.0 | 27.0 | 9.3 |
| 27 | -7.1 | 4.4 | 10.3 | 14.3 | 19.4 | 9.0 |
| 29 | -6.8 | -3.6 | 2.4 | 19.7 | 24.2 | 10.7 |
| 31 | -9.2 | -8.2 | 9.9 | 16.3 | 21.1 | 12.1 |
| 33 | -6.6 | 4.6 | 17.7 | 16.3 | 18.3 | 12.9 |
| 35 | -9.3 | -6.2 | 13.0 | 19.6 | 19.9 | 15.0 |
| 37 | -8.7 | -0.1 | 6.7 | 21.4 | 18.5 | 23.8 |
| 39 | -11.5 | -0.2 | 7.1 | 18.7 | 28.8 | 23.2 |

The mean of the last three values, over the heat of melting of 109 meV per atom, is the run's rise, which is about the share of the box that melted between those times. It misses what melted sooner, so it can be small in a hot run whose slab has gone. Its error is from the scatter between successive values, taken 1.6 times since they are correlated. The table also gives the share of each element's atoms in the slab that ended within 1.5 Å of where they began, and the share of the melt's atoms within 0.7 Å of the crystal's lattice, carried on beyond its faces, at the start and at the end. A run melts if its rise is over 6% and over twice its error. If instead no element kept 30% of its places, its slab counts as gone, by melting while it settled, provided that a colder run melted. Otherwise it has only left its places, as sliding would do too. It grows if half the melt ends on the lattice, or if the enthalpy fell by 6% and the share on the lattice rose by 10 points, since a cold melt also gives out heat by relaxing.

| T (K) | Rise (%) | O kept (%) | Se kept (%) | Pb kept (%) | Ba kept (%) | Sr kept (%) | Melt on the lattice (%) | Verdict |
| --- | --- | --- | --- | --- | --- | --- | --- | --- |
| 1190 | -9 ± 3 | 73 | 96 | 88 | 97 | 100 | 4 to 4 | steady |
| 1340 | -2 ± 4 | 46 | 89 | 88 | 89 | 92 | 4 to 3 | steady |
| 1480 | 8 ± 4 | 28 | 85 | 78 | 83 | 83 | 3 to 5 | steady |
| 1630 | 18 ± 3 | 18 | 49 | 47 | 55 | 48 | 5 to 4 | melts |
| 1780 | 21 ± 6 | 2 | 2 | 3 | 1 | 2 | 3 to 3 | melts |
| 1930 | 19 ± 5 | 1 | 1 | 3 | 1 | 0 | 2 to 3 | melts |

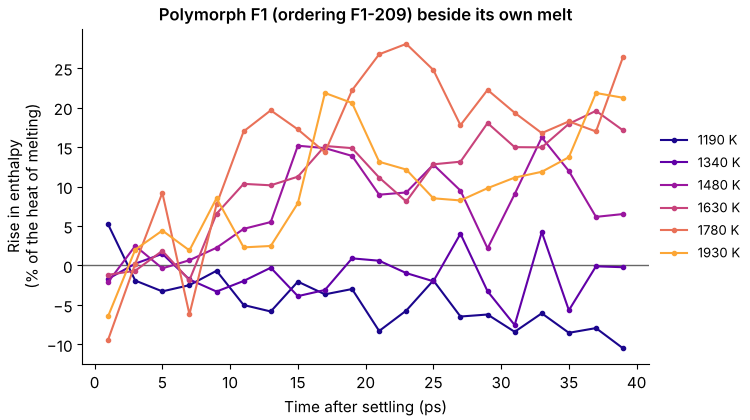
The enthalpy of a box of polymorph F1 (ordering F1-209) and its melt against time, at 6 temperatures, from each run's start and as a share of the heat of melting. A rising line is melting, and a falling one is growth or a relaxing melt. A level line is a slab that neither melts nor grows, or one that has already gone.

Beside its own melt it melted from 1630 K, and at 1480 K did not clearly melt in 40 ps. It was never seen to grow, so the melting point may be well below 1630 K, and below runs in which the slab stood. A complex crystal grows far more slowly than it melts, and a slab this thin can melt a little below the bulk. This is melting to a liquid of the same composition, and a real sample may first split into other compounds, which takes longer than any of these runs.

#### Runs at fixed temperatures

Independent runs began from the crystal at rest. Each settled for 10 ps and was measured for 20 ps at zero pressure, and then ran for 20 ps in its mean cell with a weak thermostat, so that the vibrations are undisturbed. The temperatures were chosen from the runs above. The enthalpy is measured from the crystal at rest, and errors are from five blocks.

| T set (K) | T found (K) | Enthalpy (meV/atom) | V (Å³/atom) | a (Å) | b (Å) | c (Å) | α (°) | β (°) | γ (°) |
| --- | --- | --- | --- | --- | --- | --- | --- | --- | --- |
| 300 | 302 | 79.4 ± 0.7 | 16.421 ± 0.016 | 8.725 ± 0.015 | 10.732 ± 0.007 | 11.115 ± 0.006 | 106.52 ± 0.07 | 92.29 ± 0.04 | 97.73 ± 0.06 |
| 550 | 552 | 146.4 ± 0.9 | 16.679 ± 0.009 | 8.803 ± 0.007 | 10.761 ± 0.010 | 11.164 ± 0.008 | 106.59 ± 0.08 | 92.29 ± 0.07 | 97.79 ± 0.07 |
| 825 | 829 | 224.5 ± 2.0 | 17.113 ± 0.035 | 8.892 ± 0.020 | 10.844 ± 0.009 | 11.193 ± 0.016 | 105.97 ± 0.11 | 92.10 ± 0.08 | 97.10 ± 0.12 |
| 1100 | 1105 | 303.8 ± 2.6 | 17.460 ± 0.032 | 8.985 ± 0.013 | 10.902 ± 0.015 | 11.235 ± 0.008 | 105.86 ± 0.11 | 91.91 ± 0.07 | 97.18 ± 0.09 |
| 1350 | 1336 | 383.9 ± 1.8 | 18.075 ± 0.040 | 9.175 ± 0.021 | 10.981 ± 0.016 | 11.260 ± 0.027 | 105.89 ± 0.15 | 91.29 ± 0.19 | 95.46 ± 0.22 |

A run that is still changing shows a drift. These are successive tenths of each measured stretch, as the enthalpy in meV per atom and V in Å³ per atom.

| Tenth | 300 K | 550 K | 825 K | 1100 K | 1350 K |
| --- | --- | --- | --- | --- | --- |
| 1 | 76.7, 16.401 | 142.9, 16.643 | 222.4, 16.995 | 311.8, 17.538 | 392.0, 17.983 |
| 2 | 76.3, 16.455 | 143.9, 16.650 | 219.0, 16.968 | 298.7, 17.381 | 383.1, 17.949 |
| 3 | 79.7, 16.469 | 145.7, 16.745 | 219.3, 17.042 | 294.3, 17.285 | 383.2, 18.096 |
| 4 | 80.1, 16.470 | 146.4, 16.636 | 223.2, 17.177 | 297.1, 17.450 | 376.7, 17.942 |
| 5 | 79.7, 16.384 | 145.8, 16.702 | 220.3, 17.163 | 306.4, 17.355 | 374.3, 18.131 |
| 6 | 81.4, 16.360 | 146.8, 16.683 | 226.2, 17.178 | 306.7, 17.555 | 383.7, 18.101 |
| 7 | 80.8, 16.419 | 150.7, 16.676 | 219.9, 17.168 | 316.5, 17.579 | 394.6, 18.150 |
| 8 | 80.1, 16.405 | 147.4, 16.716 | 230.8, 17.178 | 305.6, 17.554 | 380.2, 17.996 |
| 9 | 79.8, 16.422 | 148.5, 16.698 | 235.0, 17.171 | 298.4, 17.433 | 386.8, 18.115 |
| 10 | 78.9, 16.430 | 146.3, 16.641 | 228.8, 17.094 | 302.6, 17.471 | 384.7, 18.284 |

Straight lines were put through the runs at 300, 550, 825, 1100 and 1350 K. They take the two coldest runs, and further ones for as long as the framework stands, no element diffuses and the relaxed frame stays within 3 meV per atom of the coldest's (below). A line's slope is Σ (T − T̄) y / Σ (T − T̄)², where T is the temperature found and Σ (T − T̄)² = 687595 K². With y = ln V, the volume's expansion is 62.144/687595 = 90 ± 8 × 10⁻⁶/K. The same for a, b and c gives 46 ± 6, 22 ± 2 and 12 ± 2 × 10⁻⁶/K. With y the enthalpy in meV, the heat capacity is 200909/687595 = 0.2922 meV/K per atom, or 3.39 ± 0.09 k. The errors are from the blocks' errors, or from the points' scatter about the line where that is larger. These are means over that range with classical nuclei, and a classical harmonic crystal has exactly 3 k.

#### Whether it survives

The last frame of each run was relaxed at 0 K, cell and all. A crystal that only vibrated returns to its starting energy, one that gathered defects ends above it, and an end below it is a lower structure or distortion that this box can hold. The framework counts as standing if the order's mean over the atoms is over 0.2 and some element's is over 0.3.

| T (K) | O order | Se order | Pb order | Ba order | Sr order | Mean order | Relaxed energy (meV/atom) | Relaxed V (Å³/atom) | Atoms off their sites |
| --- | --- | --- | --- | --- | --- | --- | --- | --- | --- |
| 300 | 0.93 | 0.98 | 0.98 | 0.97 | 0.97 | 0.95 | 0.0 | 16.097 | 0 |
| 550 | 0.86 | 0.96 | 0.97 | 0.95 | 0.95 | 0.90 | 0.0 | 16.098 | 0 |
| 825 | 0.78 | 0.93 | 0.95 | 0.92 | 0.92 | 0.84 | 0.0 | 16.098 | 0 |
| 1100 | 0.70 | 0.91 | 0.93 | 0.89 | 0.89 | 0.78 | 0.0 | 16.097 | 0 |
| 1350 | 0.58 | 0.86 | 0.90 | 0.85 | 0.85 | 0.69 | 1.6 | 16.120 | 1 O, 1 Se |

The framework stood for 50 ps at 300, 550, 825, 1100 and 1350 K. Relaxed at 0 K, the last frame from 300, 550, 825 and 1100 K returned to the starting structure. That from 1350 K ended 1.6 meV per atom above the starting structure, with 2 atoms more than 0.7 Å from any starting site of their element. O changed place at 1350 K without travelling far, whether by hops, by groups that turn or by a part that slid.

#### Thermal motion

The atoms' paths were followed over the last 40 ps of each run.

The mean squared displacement of O, in Å²:

| Time (ps) | 300 K | 550 K | 825 K | 1100 K | 1350 K |
| --- | --- | --- | --- | --- | --- |
| 0.05 | 0.049 | 0.093 | 0.141 | 0.186 | 0.229 |
| 0.10 | 0.094 | 0.182 | 0.287 | 0.388 | 0.502 |
| 0.15 | 0.096 | 0.195 | 0.331 | 0.472 | 0.668 |
| 0.25 | 0.103 | 0.200 | 0.337 | 0.476 | 0.749 |
| 0.45 | 0.089 | 0.180 | 0.324 | 0.459 | 0.801 |
| 0.75 | 0.084 | 0.168 | 0.301 | 0.442 | 0.813 |
| 1.35 | 0.088 | 0.175 | 0.306 | 0.445 | 0.856 |
| 2.30 | 0.085 | 0.171 | 0.300 | 0.449 | 0.954 |
| 4.00 | 0.088 | 0.175 | 0.309 | 0.462 | 1.064 |
| 6.00 | 0.086 | 0.175 | 0.307 | 0.468 | 1.189 |
| 8.00 | 0.089 | 0.170 | 0.309 | 0.479 | 1.293 |
| 10.00 | 0.086 | 0.172 | 0.309 | 0.506 | 1.390 |
| 12.00 | 0.089 | 0.176 | 0.308 | 0.506 | 1.478 |
| 14.00 | 0.087 | 0.174 | 0.304 | 0.521 | 1.553 |
| 16.00 | 0.087 | 0.175 | 0.309 | 0.517 | 1.648 |

The mean squared displacement of Se, in Å²:

| Time (ps) | 300 K | 550 K | 825 K | 1100 K | 1350 K |
| --- | --- | --- | --- | --- | --- |
| 0.05 | 0.016 | 0.030 | 0.045 | 0.058 | 0.071 |
| 0.10 | 0.044 | 0.083 | 0.127 | 0.167 | 0.206 |
| 0.15 | 0.060 | 0.117 | 0.184 | 0.247 | 0.318 |
| 0.25 | 0.054 | 0.108 | 0.186 | 0.259 | 0.378 |
| 0.45 | 0.047 | 0.095 | 0.173 | 0.234 | 0.374 |
| 0.75 | 0.043 | 0.086 | 0.154 | 0.217 | 0.352 |
| 1.35 | 0.047 | 0.091 | 0.156 | 0.214 | 0.334 |
| 2.30 | 0.044 | 0.087 | 0.152 | 0.210 | 0.352 |
| 4.00 | 0.046 | 0.092 | 0.160 | 0.215 | 0.355 |
| 6.00 | 0.046 | 0.092 | 0.160 | 0.216 | 0.359 |
| 8.00 | 0.046 | 0.089 | 0.161 | 0.217 | 0.361 |
| 10.00 | 0.045 | 0.088 | 0.156 | 0.224 | 0.363 |
| 12.00 | 0.047 | 0.092 | 0.154 | 0.222 | 0.374 |
| 14.00 | 0.045 | 0.093 | 0.154 | 0.228 | 0.358 |
| 16.00 | 0.045 | 0.089 | 0.165 | 0.221 | 0.368 |

The mean squared displacement of Pb, in Å²:

| Time (ps) | 300 K | 550 K | 825 K | 1100 K | 1350 K |
| --- | --- | --- | --- | --- | --- |
| 0.05 | 0.009 | 0.016 | 0.025 | 0.032 | 0.040 |
| 0.10 | 0.031 | 0.057 | 0.090 | 0.115 | 0.143 |
| 0.15 | 0.061 | 0.111 | 0.177 | 0.224 | 0.280 |
| 0.25 | 0.114 | 0.213 | 0.347 | 0.437 | 0.559 |
| 0.45 | 0.120 | 0.235 | 0.421 | 0.540 | 0.788 |
| 0.75 | 0.060 | 0.114 | 0.212 | 0.301 | 0.544 |
| 1.35 | 0.088 | 0.170 | 0.290 | 0.372 | 0.584 |
| 2.30 | 0.085 | 0.163 | 0.272 | 0.356 | 0.577 |
| 4.00 | 0.077 | 0.162 | 0.296 | 0.364 | 0.580 |
| 6.00 | 0.087 | 0.159 | 0.283 | 0.350 | 0.555 |
| 8.00 | 0.081 | 0.152 | 0.296 | 0.381 | 0.567 |
| 10.00 | 0.079 | 0.158 | 0.267 | 0.380 | 0.575 |
| 12.00 | 0.089 | 0.164 | 0.276 | 0.365 | 0.557 |
| 14.00 | 0.085 | 0.156 | 0.273 | 0.360 | 0.553 |
| 16.00 | 0.080 | 0.174 | 0.309 | 0.390 | 0.593 |

The mean squared displacement of Ba, in Å²:

| Time (ps) | 300 K | 550 K | 825 K | 1100 K | 1350 K |
| --- | --- | --- | --- | --- | --- |
| 0.05 | 0.013 | 0.024 | 0.036 | 0.047 | 0.057 |
| 0.10 | 0.039 | 0.075 | 0.114 | 0.150 | 0.186 |
| 0.15 | 0.061 | 0.119 | 0.186 | 0.248 | 0.317 |
| 0.25 | 0.067 | 0.136 | 0.229 | 0.316 | 0.447 |
| 0.45 | 0.045 | 0.092 | 0.168 | 0.229 | 0.381 |
| 0.75 | 0.048 | 0.096 | 0.173 | 0.240 | 0.371 |
| 1.35 | 0.047 | 0.096 | 0.165 | 0.230 | 0.347 |
| 2.30 | 0.046 | 0.091 | 0.159 | 0.223 | 0.365 |
| 4.00 | 0.048 | 0.099 | 0.173 | 0.231 | 0.356 |
| 6.00 | 0.048 | 0.098 | 0.173 | 0.228 | 0.373 |
| 8.00 | 0.049 | 0.093 | 0.174 | 0.233 | 0.377 |
| 10.00 | 0.046 | 0.094 | 0.167 | 0.238 | 0.366 |
| 12.00 | 0.048 | 0.098 | 0.162 | 0.237 | 0.363 |
| 14.00 | 0.048 | 0.095 | 0.163 | 0.225 | 0.347 |
| 16.00 | 0.049 | 0.095 | 0.182 | 0.221 | 0.376 |

The mean squared displacement of Sr, in Å²:

| Time (ps) | 300 K | 550 K | 825 K | 1100 K | 1350 K |
| --- | --- | --- | --- | --- | --- |
| 0.05 | 0.019 | 0.035 | 0.053 | 0.070 | 0.085 |
| 0.10 | 0.054 | 0.103 | 0.156 | 0.207 | 0.252 |
| 0.15 | 0.076 | 0.148 | 0.229 | 0.309 | 0.382 |
| 0.25 | 0.072 | 0.145 | 0.243 | 0.337 | 0.460 |
| 0.45 | 0.057 | 0.119 | 0.207 | 0.285 | 0.443 |
| 0.75 | 0.058 | 0.114 | 0.199 | 0.279 | 0.429 |
| 1.35 | 0.060 | 0.118 | 0.197 | 0.272 | 0.406 |
| 2.30 | 0.056 | 0.114 | 0.189 | 0.270 | 0.426 |
| 4.00 | 0.057 | 0.119 | 0.203 | 0.278 | 0.422 |
| 6.00 | 0.058 | 0.122 | 0.210 | 0.269 | 0.433 |
| 8.00 | 0.058 | 0.116 | 0.209 | 0.284 | 0.417 |
| 10.00 | 0.057 | 0.111 | 0.196 | 0.286 | 0.452 |
| 12.00 | 0.058 | 0.116 | 0.182 | 0.290 | 0.429 |
| 14.00 | 0.058 | 0.124 | 0.195 | 0.275 | 0.442 |
| 16.00 | 0.051 | 0.121 | 0.212 | 0.295 | 0.427 |

U is the variance of an atom's position along one direction, for the atoms that kept to one site, with their mean position over each picosecond within 1 Å of it, and B = 8π²U is the thermal factor that diffraction would measure. Their errors are from the scatter among copies of one site, and from how far the run was off its temperature, and are doubled, since the copies don't move independently. The counts and the furthest move compare an atom's mean position in the last picosecond with that in the first, so they leave out vibration and fast turning. D is a sixth of the slope of the mean squared displacement, between a tenth and four tenths of the run. It is resolved if it's over three times its error, from resampling the atoms, and ten atoms went beyond 2 Å, or if it's over twice its error and five went beyond 6 Å. The element then diffuses if two went beyond 6 Å, and otherwise D is an upper limit. Short of that, it changes place if any atom went beyond 2 Å, and strays if over a quarter of its atoms didn't keep to one site. Otherwise it vibrates, off its site if half its atoms ended over 0.5 Å from any.

| T (K) | Element | Atoms | Kept one site | Median from a site (Å) | U (Å²) | B (Å²) | Over 2 Å | Over 6 Å | Furthest (Å) | D (cm²/s) | Verdict |
| --- | --- | --- | --- | --- | --- | --- | --- | --- | --- | --- | --- |
| 300 | O | 288 | 288 | 0.03 | 0.0144 ± 0.0002 | 1.14 ± 0.01 | 0 | 0 | 0.2 | not resolved | vibrates |
| 300 | Se | 96 | 96 | 0.02 | 0.0076 ± 0.0001 | 0.60 ± 0.01 | 0 | 0 | 0.1 | not resolved | vibrates |
| 300 | Pb | 16 | 16 | 0.05 | 0.0137 ± 0.0005 | 1.08 ± 0.04 | 0 | 0 | 0.1 | not resolved | vibrates |
| 300 | Ba | 48 | 48 | 0.02 | 0.0079 ± 0.0001 | 0.63 ± 0.01 | 0 | 0 | 0.1 | not resolved | vibrates |
| 300 | Sr | 32 | 32 | 0.04 | 0.0097 ± 0.0002 | 0.76 ± 0.01 | 0 | 0 | 0.1 | not resolved | vibrates |
| 550 | O | 288 | 288 | 0.05 | 0.0288 ± 0.0003 | 2.28 ± 0.02 | 0 | 0 | 0.3 | not resolved | vibrates |
| 550 | Se | 96 | 96 | 0.03 | 0.0150 ± 0.0002 | 1.19 ± 0.01 | 0 | 0 | 0.1 | not resolved | vibrates |
| 550 | Pb | 16 | 16 | 0.07 | 0.0264 ± 0.0008 | 2.08 ± 0.07 | 0 | 0 | 0.2 | not resolved | vibrates |
| 550 | Ba | 48 | 48 | 0.03 | 0.0160 ± 0.0003 | 1.26 ± 0.02 | 0 | 0 | 0.1 | not resolved | vibrates |
| 550 | Sr | 32 | 32 | 0.04 | 0.0195 ± 0.0003 | 1.54 ± 0.02 | 0 | 0 | 0.2 | not resolved | vibrates |
| 825 | O | 288 | 288 | 0.09 | 0.0507 ± 0.0006 | 4.01 ± 0.05 | 0 | 0 | 0.4 | not resolved | vibrates |
| 825 | Se | 96 | 96 | 0.07 | 0.0261 ± 0.0004 | 2.06 ± 0.03 | 0 | 0 | 0.2 | not resolved | vibrates |
| 825 | Pb | 16 | 16 | 0.08 | 0.0464 ± 0.0014 | 3.67 ± 0.11 | 0 | 0 | 0.2 | not resolved | vibrates |
| 825 | Ba | 48 | 48 | 0.06 | 0.0277 ± 0.0005 | 2.19 ± 0.04 | 0 | 0 | 0.2 | not resolved | vibrates |
| 825 | Sr | 32 | 32 | 0.08 | 0.0330 ± 0.0007 | 2.60 ± 0.05 | 0 | 0 | 0.2 | not resolved | vibrates |
| 1100 | O | 288 | 274 | 0.11 | 0.0719 ± 0.0009 | 5.68 ± 0.07 | 9 | 0 | 2.8 | not resolved | changes place |
| 1100 | Se | 96 | 96 | 0.08 | 0.0362 ± 0.0008 | 2.86 ± 0.06 | 0 | 0 | 0.2 | not resolved | vibrates |
| 1100 | Pb | 16 | 16 | 0.12 | 0.0614 ± 0.0018 | 4.85 ± 0.14 | 0 | 0 | 0.3 | not resolved | vibrates |
| 1100 | Ba | 48 | 48 | 0.08 | 0.0383 ± 0.0007 | 3.02 ± 0.05 | 0 | 0 | 0.2 | not resolved | vibrates |
| 1100 | Sr | 32 | 32 | 0.09 | 0.0459 ± 0.0009 | 3.63 ± 0.07 | 0 | 0 | 0.3 | not resolved | vibrates |
| 1350 | O | 288 | 169 | 0.18 | 0.1148 ± 0.0029 | 9.06 ± 0.23 | 68 | 0 | 2.9 | at most 7.92e-7 ± 1.03e-7 | changes place |
| 1350 | Se | 96 | 92 | 0.14 | 0.0577 ± 0.0017 | 4.55 ± 0.13 | 0 | 0 | 0.9 | not resolved | vibrates |
| 1350 | Pb | 16 | 16 | 0.19 | 0.0967 ± 0.0040 | 7.63 ± 0.32 | 0 | 0 | 0.5 | not resolved | vibrates |
| 1350 | Ba | 48 | 48 | 0.10 | 0.0604 ± 0.0018 | 4.77 ± 0.14 | 0 | 0 | 0.4 | not resolved | vibrates |
| 1350 | Sr | 32 | 32 | 0.13 | 0.0713 ± 0.0023 | 5.63 ± 0.18 | 0 | 0 | 0.6 | not resolved | vibrates |

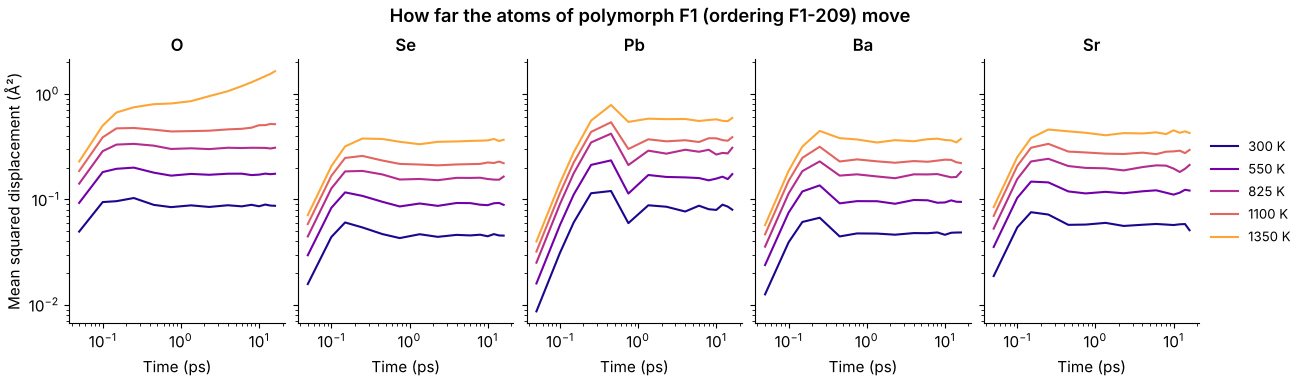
Each element's mean squared displacement against time in polymorph F1 (ordering F1-209), with no defects put in. A level line is bounded motion, such as vibration or a group's turning, and one that keeps rising is hopping, diffusion or the sliding of layers or chains.

#### Radial distributions

g(r) is the density of one element's atoms at a distance r from another's, over their mean density. It was gathered in the mean cell in steps of 0.05 Å, and is printed in steps of 0.1 Å from the first that isn't empty.

At 300 K:

| r (Å) | O–O | O–Se | O–Pb | O–Ba | O–Sr | Se–Se | Se–Pb | Se–Ba | Se–Sr | Pb–Pb | Pb–Ba | Pb–Sr | Ba–Ba | Ba–Sr | Sr–Sr |
| --- | --- | --- | --- | --- | --- | --- | --- | --- | --- | --- | --- | --- | --- | --- | --- |
| 1.55 | 0 | 0.01 | 0 | 0 | 0 | 0 | 0 | 0 | 0 | 0 | 0 | 0 | 0 | 0 | 0 |
| 1.65 | 0 | 13.17 | 0 | 0 | 0 | 0 | 0 | 0 | 0 | 0 | 0 | 0 | 0 | 0 | 0 |
| 1.75 | 0 | 9.53 | 0 | 0 | 0 | 0 | 0 | 0 | 0 | 0 | 0 | 0 | 0 | 0 | 0 |
| 1.85 | 0 | 0.03 | 0 | 0 | 0 | 0 | 0 | 0 | 0 | 0 | 0 | 0 | 0 | 0 | 0 |
| 1.95 | 0 | 0 | 0 | 0 | 0 | 0 | 0 | 0 | 0 | 0 | 0 | 0 | 0 | 0 | 0 |
| 2.05 | 0 | 0 | 0 | 0 | 0 | 0 | 0 | 0 | 0 | 0 | 0 | 0 | 0 | 0 | 0 |
| 2.15 | 0 | 0 | 0.01 | 0 | 0 | 0 | 0 | 0 | 0 | 0 | 0 | 0 | 0 | 0 | 0 |
| 2.25 | 0 | 0 | 0.12 | 0 | 0 | 0 | 0 | 0 | 0 | 0 | 0 | 0 | 0 | 0 | 0 |
| 2.35 | 0 | 0 | 1.12 | 0 | 0.13 | 0 | 0 | 0 | 0 | 0 | 0 | 0 | 0 | 0 | 0 |
| 2.45 | 0.11 | 0 | 2.74 | 0.02 | 1.57 | 0 | 0 | 0 | 0 | 0 | 0 | 0 | 0 | 0 | 0 |
| 2.55 | 1.95 | 0.01 | 4.01 | 0.60 | 4.85 | 0 | 0 | 0 | 0 | 0 | 0 | 0 | 0 | 0 | 0 |
| 2.65 | 3.46 | 0.07 | 3.85 | 3.59 | 6.94 | 0 | 0 | 0 | 0 | 0 | 0 | 0 | 0 | 0 | 0 |
| 2.75 | 0.93 | 0.28 | 3.64 | 6.85 | 5.21 | 0 | 0 | 0 | 0 | 0 | 0 | 0 | 0 | 0 | 0 |
| 2.85 | 0.49 | 0.62 | 3.09 | 6.26 | 2.96 | 0 | 0 | 0 | 0 | 0 | 0 | 0 | 0 | 0 | 0 |
| 2.95 | 0.83 | 0.77 | 2.10 | 3.54 | 1.47 | 0 | 0 | 0 | 0 | 0 | 0 | 0 | 0 | 0 | 0 |
| 3.05 | 1.13 | 0.57 | 1.42 | 1.75 | 0.92 | 0 | 0 | 0 | 0 | 0 | 0 | 0 | 0 | 0 | 0 |
| 3.15 | 1.38 | 0.36 | 1.15 | 0.90 | 0.68 | 0.14 | 0.08 | 0 | 0.01 | 0 | 0 | 0 | 0 | 0 | 0 |
| 3.25 | 1.61 | 0.49 | 0.80 | 0.44 | 0.46 | 0.83 | 0.58 | 0.01 | 0.46 | 0 | 0 | 0 | 0 | 0 | 0 |
| 3.35 | 1.60 | 0.90 | 0.56 | 0.19 | 0.32 | 2.33 | 1.69 | 0.32 | 2.15 | 0 | 0 | 0 | 0 | 0 | 0 |
| 3.45 | 1.37 | 1.24 | 0.39 | 0.08 | 0.22 | 3.39 | 2.94 | 2.64 | 4.20 | 0 | 0 | 0 | 0 | 0 | 0 |
| 3.55 | 1.07 | 1.24 | 0.18 | 0.02 | 0.13 | 2.55 | 5.18 | 6.56 | 5.72 | 0 | 0 | 0 | 0 | 0 | 0 |
| 3.65 | 0.75 | 1.08 | 0.12 | 0 | 0.08 | 1.29 | 7.60 | 7.96 | 7.44 | 0 | 0 | 0 | 0 | 0 | 0 |
| 3.75 | 0.61 | 0.79 | 0.05 | 0 | 0.03 | 0.28 | 7.38 | 7.38 | 7.87 | 0 | 0 | 0 | 0 | 0 | 0 |
| 3.85 | 0.63 | 0.55 | 0.03 | 0.01 | 0.03 | 0.06 | 4.94 | 5.47 | 4.46 | 0 | 0 | 0 | 0 | 0 | 0 |
| 3.95 | 0.74 | 0.42 | 0.10 | 0.05 | 0.11 | 0 | 2.34 | 2.54 | 1.56 | 0 | 0.01 | 0.08 | 0 | 0 | 0 |
| 4.05 | 0.92 | 0.61 | 0.23 | 0.14 | 0.27 | 0 | 0.78 | 0.50 | 0.32 | 0 | 0.05 | 0.30 | 0 | 0 | 0.04 |
| 4.15 | 1.16 | 1.25 | 0.34 | 0.29 | 0.38 | 0.01 | 0.17 | 0.05 | 0.05 | 0.11 | 0.46 | 1.43 | 0.03 | 0.22 | 0.44 |
| 4.25 | 1.29 | 1.90 | 0.35 | 0.37 | 0.35 | 0.09 | 0.04 | 0 | 0 | 0.92 | 1.69 | 3.40 | 0.54 | 1.15 | 1.42 |
| 4.35 | 1.30 | 2.17 | 0.50 | 0.44 | 0.39 | 0.47 | 0 | 0 | 0 | 3.15 | 3.62 | 4.75 | 2.28 | 3.50 | 3.96 |
| 4.45 | 1.26 | 1.91 | 0.86 | 0.78 | 0.78 | 1.26 | 0 | 0 | 0 | 5.00 | 4.55 | 5.41 | 5.15 | 5.67 | 6.06 |
| 4.55 | 1.15 | 1.34 | 1.33 | 1.44 | 1.68 | 1.84 | 0 | 0 | 0 | 5.50 | 4.34 | 4.19 | 7.48 | 5.91 | 5.02 |
| 4.65 | 0.98 | 0.92 | 1.87 | 2.21 | 2.43 | 1.59 | 0 | 0 | 0 | 3.13 | 4.07 | 3.31 | 5.61 | 4.27 | 2.90 |
| 4.75 | 0.79 | 0.66 | 2.32 | 2.32 | 2.48 | 0.74 | 0 | 0 | 0 | 1.31 | 3.02 | 2.56 | 2.82 | 2.67 | 1.57 |
| 4.85 | 0.75 | 0.59 | 2.55 | 2.00 | 2.13 | 0.21 | 0 | 0 | 0 | 0.17 | 1.87 | 1.85 | 0.92 | 1.27 | 1.21 |
| 4.95 | 0.86 | 0.70 | 2.23 | 1.71 | 1.77 | 0.03 | 0 | 0 | 0 | 0 | 1.06 | 1.12 | 0.17 | 0.46 | 0.70 |
| 5.05 | 1.02 | 0.88 | 1.60 | 1.50 | 1.34 | 0 | 0.02 | 0 | 0 | 0 | 0.25 | 0.40 | 0.05 | 0.11 | 0.36 |
| 5.15 | 1.19 | 0.95 | 1.12 | 1.19 | 0.91 | 0.03 | 0.02 | 0 | 0 | 0 | 0.09 | 0.07 | 0.01 | 0.04 | 0.16 |
| 5.25 | 1.25 | 0.78 | 0.76 | 0.92 | 0.84 | 0.17 | 0.15 | 0 | 0.01 | 0 | 0.15 | 0.24 | 0.06 | 0.13 | 0.11 |
| 5.35 | 1.29 | 0.70 | 0.61 | 0.80 | 0.80 | 0.74 | 0.42 | 0.04 | 0.08 | 0 | 0.30 | 0.59 | 0.32 | 0.38 | 0.28 |
| 5.45 | 1.29 | 0.82 | 0.41 | 0.64 | 0.58 | 1.99 | 0.64 | 0.17 | 0.29 | 0 | 0.73 | 1.19 | 0.71 | 0.80 | 0.55 |
| 5.55 | 1.28 | 1.13 | 0.30 | 0.41 | 0.32 | 3.61 | 0.62 | 0.47 | 0.58 | 0 | 1.12 | 1.50 | 1.39 | 1.10 | 0.78 |
| 5.65 | 1.07 | 1.43 | 0.30 | 0.31 | 0.22 | 4.74 | 0.36 | 0.68 | 0.75 | 0 | 1.01 | 1.53 | 1.13 | 0.99 | 0.82 |
| 5.75 | 0.79 | 1.64 | 0.38 | 0.41 | 0.31 | 4.34 | 0.40 | 0.81 | 0.81 | 0 | 0.56 | 0.83 | 0.49 | 0.56 | 0.44 |
| 5.85 | 0.57 | 1.61 | 0.56 | 0.64 | 0.52 | 3.00 | 0.55 | 0.77 | 0.73 | 0 | 0.23 | 0.33 | 0.10 | 0.17 | 0.15 |
| 5.95 | 0.45 | 1.51 | 0.73 | 0.86 | 0.79 | 1.26 | 0.84 | 0.60 | 0.65 | 0 | 0.07 | 0.07 | 0.02 | 0.05 | 0.05 |

At 550 K:

| r (Å) | O–O | O–Se | O–Pb | O–Ba | O–Sr | Se–Se | Se–Pb | Se–Ba | Se–Sr | Pb–Pb | Pb–Ba | Pb–Sr | Ba–Ba | Ba–Sr | Sr–Sr |
| --- | --- | --- | --- | --- | --- | --- | --- | --- | --- | --- | --- | --- | --- | --- | --- |
| 1.55 | 0 | 0.16 | 0 | 0 | 0 | 0 | 0 | 0 | 0 | 0 | 0 | 0 | 0 | 0 | 0 |
| 1.65 | 0 | 12.25 | 0 | 0 | 0 | 0 | 0 | 0 | 0 | 0 | 0 | 0 | 0 | 0 | 0 |
| 1.75 | 0 | 10.31 | 0 | 0 | 0 | 0 | 0 | 0 | 0 | 0 | 0 | 0 | 0 | 0 | 0 |
| 1.85 | 0 | 0.30 | 0 | 0 | 0 | 0 | 0 | 0 | 0 | 0 | 0 | 0 | 0 | 0 | 0 |
| 1.95 | 0 | 0 | 0 | 0 | 0 | 0 | 0 | 0 | 0 | 0 | 0 | 0 | 0 | 0 | 0 |
| 2.05 | 0 | 0 | 0 | 0 | 0 | 0 | 0 | 0 | 0 | 0 | 0 | 0 | 0 | 0 | 0 |
| 2.15 | 0 | 0 | 0.07 | 0 | 0 | 0 | 0 | 0 | 0 | 0 | 0 | 0 | 0 | 0 | 0 |
| 2.25 | 0 | 0 | 0.43 | 0 | 0.03 | 0 | 0 | 0 | 0 | 0 | 0 | 0 | 0 | 0 | 0 |
| 2.35 | 0.01 | 0 | 1.54 | 0.01 | 0.56 | 0 | 0 | 0 | 0 | 0 | 0 | 0 | 0 | 0 | 0 |
| 2.45 | 0.35 | 0 | 2.67 | 0.22 | 2.43 | 0 | 0 | 0 | 0 | 0 | 0 | 0 | 0 | 0 | 0 |
| 2.55 | 1.92 | 0.02 | 3.62 | 1.39 | 4.52 | 0 | 0 | 0 | 0 | 0 | 0 | 0 | 0 | 0 | 0 |
| 2.65 | 2.83 | 0.12 | 3.67 | 3.81 | 5.44 | 0 | 0 | 0 | 0 | 0 | 0 | 0 | 0 | 0 | 0 |
| 2.75 | 1.38 | 0.30 | 3.24 | 5.46 | 4.47 | 0 | 0 | 0 | 0 | 0 | 0 | 0 | 0 | 0 | 0 |
| 2.85 | 0.64 | 0.50 | 2.59 | 5.19 | 3.17 | 0 | 0 | 0 | 0 | 0 | 0 | 0 | 0 | 0 | 0 |
| 2.95 | 0.79 | 0.62 | 2.19 | 3.52 | 1.87 | 0.01 | 0 | 0 | 0 | 0 | 0 | 0 | 0 | 0 | 0 |
| 3.05 | 1.13 | 0.60 | 1.71 | 2.11 | 1.21 | 0.06 | 0.02 | 0 | 0.02 | 0 | 0 | 0 | 0 | 0 | 0 |
| 3.15 | 1.33 | 0.57 | 1.15 | 1.26 | 0.76 | 0.31 | 0.21 | 0.02 | 0.13 | 0 | 0 | 0 | 0 | 0 | 0 |
| 3.25 | 1.46 | 0.64 | 0.84 | 0.69 | 0.53 | 0.93 | 0.87 | 0.11 | 0.77 | 0 | 0 | 0 | 0 | 0 | 0 |
| 3.35 | 1.42 | 0.83 | 0.62 | 0.34 | 0.40 | 1.88 | 1.97 | 0.79 | 2.12 | 0 | 0 | 0 | 0 | 0 | 0 |
| 3.45 | 1.29 | 1.01 | 0.47 | 0.20 | 0.27 | 2.65 | 3.46 | 2.87 | 4.03 | 0 | 0 | 0 | 0 | 0 | 0 |
| 3.55 | 1.07 | 1.07 | 0.32 | 0.09 | 0.15 | 2.36 | 5.12 | 5.54 | 5.37 | 0 | 0 | 0 | 0 | 0 | 0 |
| 3.65 | 0.87 | 0.97 | 0.18 | 0.05 | 0.12 | 1.57 | 5.96 | 6.91 | 6.74 | 0 | 0 | 0 | 0 | 0 | 0 |
| 3.75 | 0.74 | 0.80 | 0.12 | 0.03 | 0.12 | 0.73 | 6.04 | 6.84 | 6.52 | 0 | 0 | 0 | 0 | 0 | 0 |
| 3.85 | 0.74 | 0.69 | 0.10 | 0.03 | 0.09 | 0.27 | 4.78 | 5.26 | 4.84 | 0 | 0.01 | 0.02 | 0 | 0 | 0.02 |
| 3.95 | 0.79 | 0.66 | 0.15 | 0.07 | 0.13 | 0.07 | 2.93 | 3.23 | 2.43 | 0 | 0.04 | 0.14 | 0 | 0.02 | 0.05 |
| 4.05 | 0.92 | 0.81 | 0.21 | 0.14 | 0.23 | 0.02 | 1.52 | 1.48 | 1.07 | 0.30 | 0.19 | 0.55 | 0.05 | 0.11 | 0.29 |
| 4.15 | 1.06 | 1.16 | 0.34 | 0.23 | 0.34 | 0.04 | 0.72 | 0.41 | 0.31 | 0.46 | 0.73 | 1.70 | 0.26 | 0.52 | 0.70 |
| 4.25 | 1.20 | 1.58 | 0.43 | 0.42 | 0.41 | 0.20 | 0.28 | 0.11 | 0.07 | 1.70 | 1.73 | 2.70 | 0.88 | 1.50 | 1.89 |
| 4.35 | 1.22 | 1.84 | 0.60 | 0.58 | 0.62 | 0.58 | 0.08 | 0.02 | 0.01 | 2.79 | 3.07 | 4.01 | 2.45 | 3.22 | 3.16 |
| 4.45 | 1.23 | 1.78 | 0.93 | 0.88 | 0.95 | 1.13 | 0.02 | 0 | 0 | 4.22 | 3.98 | 4.33 | 4.38 | 4.56 | 4.80 |
| 4.55 | 1.13 | 1.51 | 1.33 | 1.33 | 1.55 | 1.45 | 0 | 0 | 0 | 3.84 | 4.08 | 4.28 | 5.52 | 5.06 | 4.29 |
| 4.65 | 1.04 | 1.12 | 1.73 | 1.78 | 1.85 | 1.36 | 0 | 0 | 0 | 3.27 | 4.01 | 3.55 | 5.24 | 4.31 | 3.35 |
| 4.75 | 0.91 | 0.83 | 2.00 | 2.03 | 2.15 | 0.90 | 0 | 0 | 0 | 1.37 | 3.18 | 2.60 | 3.53 | 2.83 | 2.25 |
| 4.85 | 0.86 | 0.70 | 2.16 | 2.02 | 2.09 | 0.43 | 0 | 0 | 0 | 0.98 | 2.07 | 2.12 | 1.85 | 1.84 | 1.47 |
| 4.95 | 0.91 | 0.72 | 2.07 | 1.82 | 1.87 | 0.16 | 0 | 0 | 0 | 0.53 | 1.25 | 1.37 | 0.73 | 0.81 | 0.89 |
| 5.05 | 1.01 | 0.84 | 1.63 | 1.52 | 1.48 | 0.06 | 0.03 | 0 | 0 | 0.04 | 0.63 | 0.83 | 0.27 | 0.45 | 0.46 |
| 5.15 | 1.11 | 0.90 | 1.24 | 1.29 | 1.15 | 0.12 | 0.09 | 0.01 | 0.02 | 0 | 0.33 | 0.55 | 0.08 | 0.25 | 0.34 |
| 5.25 | 1.16 | 0.83 | 1.00 | 1.03 | 0.93 | 0.36 | 0.17 | 0.04 | 0.05 | 0 | 0.22 | 0.44 | 0.16 | 0.26 | 0.18 |
| 5.35 | 1.19 | 0.81 | 0.67 | 0.81 | 0.73 | 0.93 | 0.34 | 0.11 | 0.14 | 0 | 0.40 | 0.69 | 0.39 | 0.40 | 0.29 |
| 5.45 | 1.23 | 0.90 | 0.53 | 0.61 | 0.57 | 1.90 | 0.45 | 0.21 | 0.30 | 0 | 0.68 | 0.98 | 0.64 | 0.66 | 0.53 |
| 5.55 | 1.20 | 1.06 | 0.44 | 0.51 | 0.45 | 3.05 | 0.50 | 0.39 | 0.46 | 0 | 0.77 | 1.33 | 0.83 | 0.79 | 0.61 |
| 5.65 | 1.08 | 1.27 | 0.41 | 0.46 | 0.36 | 3.83 | 0.53 | 0.54 | 0.65 | 0 | 0.76 | 1.13 | 0.97 | 0.79 | 0.55 |
| 5.75 | 0.89 | 1.44 | 0.46 | 0.49 | 0.41 | 3.81 | 0.49 | 0.68 | 0.68 | 0 | 0.65 | 0.89 | 0.66 | 0.60 | 0.54 |
| 5.85 | 0.70 | 1.49 | 0.57 | 0.61 | 0.55 | 3.05 | 0.59 | 0.72 | 0.73 | 0 | 0.38 | 0.57 | 0.39 | 0.38 | 0.32 |
| 5.95 | 0.55 | 1.46 | 0.67 | 0.78 | 0.67 | 1.91 | 0.74 | 0.68 | 0.71 | 0 | 0.21 | 0.32 | 0.16 | 0.22 | 0.18 |

At 825 K:

| r (Å) | O–O | O–Se | O–Pb | O–Ba | O–Sr | Se–Se | Se–Pb | Se–Ba | Se–Sr | Pb–Pb | Pb–Ba | Pb–Sr | Ba–Ba | Ba–Sr | Sr–Sr |
| --- | --- | --- | --- | --- | --- | --- | --- | --- | --- | --- | --- | --- | --- | --- | --- |
| 1.55 | 0 | 0.50 | 0 | 0 | 0 | 0 | 0 | 0 | 0 | 0 | 0 | 0 | 0 | 0 | 0 |
| 1.65 | 0 | 11.63 | 0 | 0 | 0 | 0 | 0 | 0 | 0 | 0 | 0 | 0 | 0 | 0 | 0 |
| 1.75 | 0 | 10.40 | 0 | 0 | 0 | 0 | 0 | 0 | 0 | 0 | 0 | 0 | 0 | 0 | 0 |
| 1.85 | 0 | 0.96 | 0 | 0 | 0 | 0 | 0 | 0 | 0 | 0 | 0 | 0 | 0 | 0 | 0 |
| 1.95 | 0 | 0.03 | 0 | 0 | 0 | 0 | 0 | 0 | 0 | 0 | 0 | 0 | 0 | 0 | 0 |
| 2.05 | 0 | 0 | 0 | 0 | 0 | 0 | 0 | 0 | 0 | 0 | 0 | 0 | 0 | 0 | 0 |
| 2.15 | 0 | 0 | 0.17 | 0 | 0.01 | 0 | 0 | 0 | 0 | 0 | 0 | 0 | 0 | 0 | 0 |
| 2.25 | 0 | 0 | 0.73 | 0 | 0.19 | 0 | 0 | 0 | 0 | 0 | 0 | 0 | 0 | 0 | 0 |
| 2.35 | 0.06 | 0 | 1.92 | 0.07 | 1.00 | 0 | 0 | 0 | 0 | 0 | 0 | 0 | 0 | 0 | 0 |
| 2.45 | 0.58 | 0.01 | 2.88 | 0.53 | 2.77 | 0 | 0 | 0 | 0 | 0 | 0 | 0 | 0 | 0 | 0 |
| 2.55 | 1.82 | 0.05 | 3.17 | 1.99 | 4.55 | 0 | 0 | 0 | 0 | 0 | 0 | 0 | 0 | 0 | 0 |
| 2.65 | 2.45 | 0.12 | 3.30 | 3.55 | 4.43 | 0 | 0 | 0 | 0 | 0 | 0 | 0 | 0 | 0 | 0 |
| 2.75 | 1.59 | 0.26 | 2.76 | 4.61 | 3.99 | 0 | 0 | 0 | 0 | 0 | 0 | 0 | 0 | 0 | 0 |
| 2.85 | 0.85 | 0.40 | 2.32 | 4.40 | 2.91 | 0.01 | 0 | 0 | 0 | 0 | 0 | 0 | 0 | 0 | 0 |
| 2.95 | 0.80 | 0.55 | 1.91 | 3.38 | 2.00 | 0.01 | 0.02 | 0 | 0 | 0 | 0 | 0 | 0 | 0 | 0 |
| 3.05 | 1.01 | 0.59 | 1.59 | 2.37 | 1.37 | 0.12 | 0.03 | 0 | 0.02 | 0 | 0 | 0 | 0 | 0 | 0 |
| 3.15 | 1.19 | 0.62 | 1.34 | 1.48 | 0.89 | 0.37 | 0.37 | 0.03 | 0.21 | 0 | 0 | 0 | 0 | 0 | 0 |
| 3.25 | 1.30 | 0.67 | 0.92 | 0.91 | 0.66 | 0.87 | 1.26 | 0.23 | 0.88 | 0 | 0 | 0 | 0 | 0 | 0 |
| 3.35 | 1.25 | 0.77 | 0.80 | 0.56 | 0.46 | 1.44 | 2.20 | 1.04 | 2.22 | 0 | 0 | 0 | 0 | 0 | 0 |
| 3.45 | 1.22 | 0.86 | 0.61 | 0.36 | 0.35 | 1.97 | 3.41 | 2.81 | 3.56 | 0 | 0 | 0 | 0 | 0 | 0 |
| 3.55 | 1.05 | 0.91 | 0.44 | 0.20 | 0.30 | 2.04 | 4.57 | 4.75 | 4.88 | 0 | 0 | 0 | 0 | 0 | 0 |
| 3.65 | 0.97 | 0.89 | 0.33 | 0.13 | 0.20 | 1.71 | 4.79 | 5.89 | 5.88 | 0 | 0 | 0 | 0 | 0 | 0 |
| 3.75 | 0.89 | 0.83 | 0.23 | 0.09 | 0.15 | 1.22 | 5.08 | 6.18 | 5.72 | 0.07 | 0 | 0 | 0 | 0.01 | 0.02 |
| 3.85 | 0.85 | 0.77 | 0.21 | 0.07 | 0.17 | 0.65 | 4.12 | 5.16 | 4.89 | 0 | 0.02 | 0.07 | 0 | 0.01 | 0 |
| 3.95 | 0.86 | 0.80 | 0.26 | 0.12 | 0.19 | 0.28 | 3.31 | 3.83 | 3.21 | 0.13 | 0.10 | 0.51 | 0.05 | 0.06 | 0.15 |
| 4.05 | 0.93 | 0.92 | 0.27 | 0.17 | 0.23 | 0.12 | 2.13 | 2.32 | 1.81 | 0.25 | 0.42 | 0.96 | 0.13 | 0.26 | 0.26 |
| 4.15 | 1.06 | 1.20 | 0.32 | 0.25 | 0.32 | 0.14 | 1.43 | 1.04 | 0.82 | 0.71 | 0.88 | 1.66 | 0.43 | 0.80 | 1.15 |
| 4.25 | 1.15 | 1.45 | 0.47 | 0.40 | 0.45 | 0.31 | 0.88 | 0.42 | 0.39 | 1.93 | 1.80 | 2.06 | 1.13 | 1.65 | 1.92 |
| 4.35 | 1.14 | 1.69 | 0.73 | 0.57 | 0.62 | 0.62 | 0.35 | 0.14 | 0.13 | 2.80 | 2.75 | 3.32 | 2.28 | 2.75 | 2.70 |
| 4.45 | 1.21 | 1.65 | 0.97 | 0.86 | 0.98 | 0.94 | 0.22 | 0.04 | 0.06 | 2.88 | 3.62 | 3.93 | 3.61 | 3.74 | 3.89 |
| 4.55 | 1.16 | 1.50 | 1.22 | 1.18 | 1.29 | 1.14 | 0.07 | 0.01 | 0.02 | 2.86 | 3.57 | 3.19 | 4.49 | 4.16 | 4.13 |
| 4.65 | 1.07 | 1.24 | 1.47 | 1.51 | 1.63 | 1.19 | 0.03 | 0 | 0 | 2.50 | 3.32 | 3.40 | 4.46 | 4.09 | 2.96 |
| 4.75 | 1.00 | 1.01 | 1.78 | 1.78 | 1.90 | 0.93 | 0.01 | 0 | 0 | 2.27 | 2.93 | 3.01 | 3.61 | 3.04 | 2.52 |
| 4.85 | 0.95 | 0.82 | 1.83 | 1.92 | 1.97 | 0.61 | 0.01 | 0 | 0 | 1.57 | 2.19 | 2.26 | 2.47 | 2.20 | 1.76 |
| 4.95 | 0.94 | 0.81 | 1.74 | 1.81 | 1.88 | 0.34 | 0 | 0 | 0.01 | 0.79 | 1.66 | 1.72 | 1.62 | 1.42 | 1.12 |
| 5.05 | 0.99 | 0.80 | 1.65 | 1.69 | 1.65 | 0.20 | 0.02 | 0.01 | 0.01 | 0.64 | 1.05 | 1.36 | 0.72 | 0.86 | 0.69 |
| 5.15 | 1.04 | 0.83 | 1.35 | 1.42 | 1.33 | 0.22 | 0.07 | 0.01 | 0.02 | 0.23 | 0.87 | 1.15 | 0.38 | 0.50 | 0.60 |
| 5.25 | 1.10 | 0.85 | 1.12 | 1.14 | 1.03 | 0.50 | 0.16 | 0.05 | 0.06 | 0 | 0.56 | 0.78 | 0.30 | 0.42 | 0.44 |
| 5.35 | 1.14 | 0.86 | 0.92 | 0.89 | 0.79 | 0.92 | 0.26 | 0.11 | 0.14 | 0.04 | 0.51 | 0.75 | 0.38 | 0.55 | 0.53 |
| 5.45 | 1.17 | 0.92 | 0.71 | 0.70 | 0.61 | 1.66 | 0.40 | 0.18 | 0.24 | 0 | 0.57 | 0.92 | 0.56 | 0.53 | 0.38 |
| 5.55 | 1.14 | 1.00 | 0.64 | 0.60 | 0.57 | 2.54 | 0.41 | 0.33 | 0.41 | 0 | 0.64 | 0.98 | 0.74 | 0.66 | 0.65 |
| 5.65 | 1.07 | 1.16 | 0.55 | 0.52 | 0.48 | 3.16 | 0.52 | 0.49 | 0.54 | 0 | 0.64 | 0.85 | 0.73 | 0.60 | 0.41 |
| 5.75 | 0.95 | 1.27 | 0.53 | 0.58 | 0.45 | 3.46 | 0.67 | 0.63 | 0.63 | 0 | 0.55 | 0.93 | 0.64 | 0.60 | 0.40 |
| 5.85 | 0.81 | 1.38 | 0.58 | 0.62 | 0.54 | 3.01 | 0.61 | 0.69 | 0.66 | 0 | 0.52 | 0.60 | 0.49 | 0.48 | 0.48 |
| 5.95 | 0.67 | 1.37 | 0.62 | 0.70 | 0.64 | 2.24 | 0.68 | 0.69 | 0.78 | 0 | 0.35 | 0.59 | 0.32 | 0.30 | 0.22 |

At 1100 K:

| r (Å) | O–O | O–Se | O–Pb | O–Ba | O–Sr | Se–Se | Se–Pb | Se–Ba | Se–Sr | Pb–Pb | Pb–Ba | Pb–Sr | Ba–Ba | Ba–Sr | Sr–Sr |
| --- | --- | --- | --- | --- | --- | --- | --- | --- | --- | --- | --- | --- | --- | --- | --- |
| 1.55 | 0 | 0.78 | 0 | 0 | 0 | 0 | 0 | 0 | 0 | 0 | 0 | 0 | 0 | 0 | 0 |
| 1.65 | 0 | 11.12 | 0 | 0 | 0 | 0 | 0 | 0 | 0 | 0 | 0 | 0 | 0 | 0 | 0 |
| 1.75 | 0 | 10.35 | 0 | 0 | 0 | 0 | 0 | 0 | 0 | 0 | 0 | 0 | 0 | 0 | 0 |
| 1.85 | 0 | 1.53 | 0 | 0 | 0 | 0 | 0 | 0 | 0 | 0 | 0 | 0 | 0 | 0 | 0 |
| 1.95 | 0 | 0.09 | 0 | 0 | 0 | 0 | 0 | 0 | 0 | 0 | 0 | 0 | 0 | 0 | 0 |
| 2.05 | 0 | 0.01 | 0.05 | 0 | 0 | 0 | 0 | 0 | 0 | 0 | 0 | 0 | 0 | 0 | 0 |
| 2.15 | 0 | 0 | 0.30 | 0 | 0.02 | 0 | 0 | 0 | 0 | 0 | 0 | 0 | 0 | 0 | 0 |
| 2.25 | 0.01 | 0 | 0.99 | 0.02 | 0.42 | 0 | 0 | 0 | 0 | 0 | 0 | 0 | 0 | 0 | 0 |
| 2.35 | 0.11 | 0 | 2.12 | 0.19 | 1.54 | 0 | 0 | 0 | 0 | 0 | 0 | 0 | 0 | 0 | 0 |
| 2.45 | 0.66 | 0.02 | 2.80 | 0.86 | 3.08 | 0 | 0 | 0 | 0 | 0 | 0 | 0 | 0 | 0 | 0 |
| 2.55 | 1.75 | 0.05 | 2.91 | 2.18 | 3.95 | 0 | 0 | 0 | 0 | 0 | 0 | 0 | 0 | 0 | 0 |
| 2.65 | 2.25 | 0.13 | 3.00 | 3.47 | 3.91 | 0 | 0 | 0 | 0 | 0 | 0 | 0 | 0 | 0 | 0 |
| 2.75 | 1.67 | 0.25 | 2.62 | 4.01 | 3.62 | 0 | 0 | 0 | 0 | 0 | 0 | 0 | 0 | 0 | 0 |
| 2.85 | 1.00 | 0.39 | 2.30 | 3.86 | 2.66 | 0 | 0 | 0 | 0 | 0 | 0 | 0 | 0 | 0 | 0 |
| 2.95 | 0.84 | 0.48 | 1.86 | 3.18 | 2.00 | 0.03 | 0.01 | 0 | 0.01 | 0 | 0 | 0 | 0 | 0 | 0 |
| 3.05 | 0.96 | 0.58 | 1.53 | 2.28 | 1.46 | 0.13 | 0.14 | 0 | 0.06 | 0 | 0 | 0 | 0 | 0 | 0 |
| 3.15 | 1.08 | 0.62 | 1.21 | 1.62 | 1.04 | 0.36 | 0.63 | 0.05 | 0.40 | 0 | 0 | 0 | 0 | 0 | 0 |
| 3.25 | 1.19 | 0.69 | 1.05 | 1.07 | 0.78 | 0.70 | 1.35 | 0.36 | 1.09 | 0 | 0 | 0 | 0 | 0 | 0 |
| 3.35 | 1.19 | 0.70 | 0.78 | 0.72 | 0.56 | 1.26 | 2.22 | 1.14 | 2.31 | 0 | 0 | 0 | 0 | 0 | 0 |
| 3.45 | 1.17 | 0.78 | 0.68 | 0.51 | 0.44 | 1.70 | 3.41 | 2.70 | 3.70 | 0 | 0 | 0 | 0 | 0 | 0 |
| 3.55 | 1.09 | 0.83 | 0.54 | 0.34 | 0.35 | 1.84 | 4.28 | 4.46 | 4.25 | 0 | 0 | 0 | 0 | 0 | 0 |
| 3.65 | 1.00 | 0.82 | 0.43 | 0.22 | 0.26 | 1.61 | 4.63 | 5.29 | 5.07 | 0 | 0 | 0 | 0 | 0.01 | 0 |
| 3.75 | 0.91 | 0.84 | 0.29 | 0.15 | 0.23 | 1.30 | 4.45 | 5.64 | 5.27 | 0.08 | 0.01 | 0.02 | 0.01 | 0.01 | 0.04 |
| 3.85 | 0.93 | 0.87 | 0.31 | 0.15 | 0.20 | 0.88 | 3.94 | 5.11 | 4.40 | 0 | 0.09 | 0.19 | 0.02 | 0.08 | 0.11 |
| 3.95 | 0.93 | 0.91 | 0.31 | 0.15 | 0.25 | 0.49 | 3.20 | 3.81 | 3.48 | 0.33 | 0.30 | 0.57 | 0.07 | 0.12 | 0.30 |
| 4.05 | 0.97 | 1.01 | 0.31 | 0.19 | 0.26 | 0.34 | 2.24 | 2.62 | 2.09 | 0.63 | 0.56 | 0.90 | 0.19 | 0.45 | 0.64 |
| 4.15 | 1.01 | 1.19 | 0.41 | 0.29 | 0.39 | 0.29 | 1.69 | 1.50 | 1.35 | 0.96 | 1.03 | 1.51 | 0.59 | 0.77 | 1.22 |
| 4.25 | 1.08 | 1.36 | 0.55 | 0.43 | 0.50 | 0.39 | 1.09 | 0.81 | 0.84 | 1.56 | 1.74 | 2.13 | 1.15 | 1.60 | 1.94 |
| 4.35 | 1.12 | 1.52 | 0.70 | 0.62 | 0.70 | 0.63 | 0.60 | 0.37 | 0.33 | 2.21 | 2.08 | 2.65 | 2.09 | 2.47 | 2.37 |
| 4.45 | 1.13 | 1.54 | 0.94 | 0.85 | 0.97 | 0.86 | 0.40 | 0.17 | 0.18 | 2.42 | 2.93 | 3.28 | 3.06 | 3.38 | 3.43 |
| 4.55 | 1.14 | 1.43 | 1.11 | 1.13 | 1.23 | 1.05 | 0.19 | 0.07 | 0.10 | 2.57 | 3.18 | 3.54 | 3.76 | 3.74 | 2.92 |
| 4.65 | 1.10 | 1.26 | 1.50 | 1.33 | 1.45 | 1.04 | 0.08 | 0.01 | 0.03 | 2.80 | 3.53 | 3.50 | 4.18 | 3.48 | 3.17 |
| 4.75 | 1.04 | 1.12 | 1.62 | 1.66 | 1.69 | 0.87 | 0.08 | 0.01 | 0.01 | 1.80 | 2.92 | 2.69 | 3.66 | 2.98 | 2.32 |
| 4.85 | 1.00 | 1.00 | 1.65 | 1.75 | 1.84 | 0.66 | 0.03 | 0.01 | 0.01 | 1.42 | 2.52 | 2.32 | 2.92 | 2.45 | 1.97 |
| 4.95 | 0.99 | 0.89 | 1.63 | 1.76 | 1.81 | 0.47 | 0.04 | 0 | 0.01 | 1.19 | 1.86 | 1.77 | 1.83 | 1.75 | 1.53 |
| 5.05 | 0.98 | 0.88 | 1.60 | 1.68 | 1.60 | 0.32 | 0.04 | 0.01 | 0.03 | 0.70 | 1.29 | 1.46 | 1.12 | 1.15 | 1.08 |
| 5.15 | 1.02 | 0.86 | 1.36 | 1.46 | 1.39 | 0.38 | 0.10 | 0.02 | 0.05 | 0.67 | 0.95 | 1.41 | 0.67 | 0.92 | 0.60 |
| 5.25 | 1.06 | 0.87 | 1.21 | 1.16 | 1.11 | 0.62 | 0.14 | 0.06 | 0.08 | 0.38 | 0.61 | 1.11 | 0.47 | 0.61 | 0.60 |
| 5.35 | 1.12 | 0.90 | 1.04 | 1.01 | 0.90 | 1.00 | 0.25 | 0.12 | 0.16 | 0 | 0.65 | 0.97 | 0.47 | 0.50 | 0.47 |
| 5.45 | 1.13 | 0.95 | 0.83 | 0.79 | 0.74 | 1.63 | 0.30 | 0.19 | 0.27 | 0.04 | 0.64 | 0.93 | 0.56 | 0.60 | 0.57 |
| 5.55 | 1.08 | 0.98 | 0.69 | 0.66 | 0.62 | 2.15 | 0.39 | 0.32 | 0.37 | 0.03 | 0.62 | 0.81 | 0.59 | 0.62 | 0.51 |
| 5.65 | 1.03 | 1.08 | 0.68 | 0.60 | 0.57 | 2.70 | 0.47 | 0.41 | 0.47 | 0.03 | 0.55 | 0.95 | 0.60 | 0.64 | 0.50 |
| 5.75 | 0.97 | 1.18 | 0.63 | 0.62 | 0.54 | 3.07 | 0.57 | 0.55 | 0.56 | 0 | 0.57 | 0.76 | 0.60 | 0.56 | 0.40 |
| 5.85 | 0.86 | 1.24 | 0.57 | 0.63 | 0.57 | 2.73 | 0.59 | 0.60 | 0.67 | 0 | 0.51 | 0.71 | 0.55 | 0.50 | 0.40 |
| 5.95 | 0.78 | 1.28 | 0.60 | 0.67 | 0.62 | 2.32 | 0.70 | 0.66 | 0.68 | 0 | 0.43 | 0.61 | 0.36 | 0.37 | 0.32 |

At 1350 K:

| r (Å) | O–O | O–Se | O–Pb | O–Ba | O–Sr | Se–Se | Se–Pb | Se–Ba | Se–Sr | Pb–Pb | Pb–Ba | Pb–Sr | Ba–Ba | Ba–Sr | Sr–Sr |
| --- | --- | --- | --- | --- | --- | --- | --- | --- | --- | --- | --- | --- | --- | --- | --- |
| 1.55 | 0 | 1.10 | 0 | 0 | 0 | 0 | 0 | 0 | 0 | 0 | 0 | 0 | 0 | 0 | 0 |
| 1.65 | 0 | 11.20 | 0 | 0 | 0 | 0 | 0 | 0 | 0 | 0 | 0 | 0 | 0 | 0 | 0 |
| 1.75 | 0 | 10.08 | 0 | 0 | 0 | 0 | 0 | 0 | 0 | 0 | 0 | 0 | 0 | 0 | 0 |
| 1.85 | 0 | 2.08 | 0 | 0 | 0 | 0 | 0 | 0 | 0 | 0 | 0 | 0 | 0 | 0 | 0 |
| 1.95 | 0 | 0.20 | 0.01 | 0 | 0 | 0 | 0 | 0 | 0 | 0 | 0 | 0 | 0 | 0 | 0 |
| 2.05 | 0 | 0.01 | 0.11 | 0 | 0 | 0 | 0 | 0 | 0 | 0 | 0 | 0 | 0 | 0 | 0 |
| 2.15 | 0 | 0 | 0.61 | 0 | 0.11 | 0 | 0 | 0 | 0 | 0 | 0 | 0 | 0 | 0 | 0 |
| 2.25 | 0.03 | 0 | 1.49 | 0.06 | 0.77 | 0 | 0 | 0 | 0 | 0 | 0 | 0 | 0 | 0 | 0 |
| 2.35 | 0.18 | 0.01 | 2.38 | 0.28 | 1.97 | 0 | 0 | 0 | 0 | 0 | 0 | 0 | 0 | 0 | 0 |
| 2.45 | 0.82 | 0.03 | 2.99 | 1.11 | 3.23 | 0 | 0 | 0 | 0 | 0 | 0 | 0 | 0 | 0 | 0 |
| 2.55 | 1.73 | 0.05 | 2.75 | 2.28 | 3.77 | 0 | 0 | 0 | 0 | 0 | 0 | 0 | 0 | 0 | 0 |
| 2.65 | 2.12 | 0.11 | 2.49 | 3.36 | 3.62 | 0 | 0 | 0 | 0 | 0 | 0 | 0 | 0 | 0 | 0 |
| 2.75 | 1.76 | 0.20 | 2.27 | 3.65 | 3.07 | 0.01 | 0 | 0 | 0 | 0 | 0 | 0 | 0 | 0 | 0 |
| 2.85 | 1.15 | 0.32 | 1.88 | 3.54 | 2.36 | 0 | 0 | 0 | 0 | 0 | 0 | 0 | 0 | 0 | 0 |
| 2.95 | 0.86 | 0.39 | 1.55 | 2.77 | 1.92 | 0.05 | 0.05 | 0.01 | 0.05 | 0 | 0 | 0 | 0 | 0 | 0 |
| 3.05 | 0.89 | 0.50 | 1.42 | 2.21 | 1.43 | 0.14 | 0.31 | 0.04 | 0.18 | 0 | 0 | 0 | 0 | 0 | 0 |
| 3.15 | 0.97 | 0.58 | 1.18 | 1.65 | 1.06 | 0.27 | 0.90 | 0.17 | 0.67 | 0 | 0 | 0 | 0 | 0 | 0 |
| 3.25 | 1.07 | 0.62 | 0.97 | 1.23 | 0.81 | 0.65 | 1.51 | 0.49 | 1.25 | 0 | 0 | 0 | 0 | 0 | 0 |
| 3.35 | 1.06 | 0.67 | 0.79 | 0.87 | 0.68 | 0.96 | 2.69 | 1.39 | 2.14 | 0 | 0 | 0 | 0 | 0 | 0 |
| 3.45 | 1.05 | 0.72 | 0.81 | 0.67 | 0.50 | 1.27 | 3.24 | 2.61 | 3.38 | 0 | 0 | 0 | 0 | 0 | 0 |
| 3.55 | 1.02 | 0.75 | 0.61 | 0.49 | 0.47 | 1.38 | 3.78 | 3.78 | 4.01 | 0 | 0 | 0 | 0 | 0.01 | 0 |
| 3.65 | 0.99 | 0.77 | 0.51 | 0.38 | 0.33 | 1.53 | 3.86 | 4.46 | 4.33 | 0 | 0.01 | 0.04 | 0 | 0.01 | 0.02 |
| 3.75 | 0.97 | 0.83 | 0.46 | 0.30 | 0.35 | 1.26 | 3.73 | 4.90 | 4.67 | 0.23 | 0.10 | 0.08 | 0.01 | 0.03 | 0.12 |
| 3.85 | 0.95 | 0.89 | 0.47 | 0.26 | 0.31 | 1.09 | 3.24 | 4.52 | 4.01 | 0.29 | 0.23 | 0.38 | 0.02 | 0.09 | 0.14 |
| 3.95 | 0.96 | 0.96 | 0.46 | 0.27 | 0.32 | 0.81 | 3.06 | 3.96 | 3.28 | 0.34 | 0.33 | 0.67 | 0.14 | 0.23 | 0.38 |
| 4.05 | 0.96 | 1.03 | 0.48 | 0.30 | 0.40 | 0.64 | 2.39 | 2.88 | 2.47 | 0.72 | 0.87 | 1.33 | 0.28 | 0.52 | 1.00 |
| 4.15 | 0.99 | 1.22 | 0.55 | 0.35 | 0.48 | 0.47 | 2.06 | 2.09 | 1.73 | 0.75 | 1.15 | 1.44 | 0.55 | 0.89 | 1.28 |
| 4.25 | 1.05 | 1.37 | 0.69 | 0.44 | 0.56 | 0.56 | 1.38 | 1.38 | 1.15 | 0.90 | 1.81 | 2.00 | 1.26 | 1.58 | 1.78 |
| 4.35 | 1.09 | 1.45 | 0.79 | 0.60 | 0.78 | 0.67 | 1.07 | 0.81 | 0.75 | 1.65 | 2.26 | 2.32 | 1.93 | 2.29 | 2.32 |
| 4.45 | 1.13 | 1.48 | 0.94 | 0.79 | 0.96 | 0.73 | 0.66 | 0.47 | 0.52 | 1.90 | 2.71 | 2.31 | 2.49 | 2.69 | 2.62 |
| 4.55 | 1.11 | 1.42 | 1.12 | 1.02 | 1.15 | 0.83 | 0.45 | 0.25 | 0.29 | 1.83 | 2.88 | 2.68 | 3.18 | 3.17 | 2.76 |
| 4.65 | 1.09 | 1.29 | 1.30 | 1.28 | 1.30 | 0.92 | 0.33 | 0.15 | 0.19 | 2.04 | 2.52 | 2.34 | 3.35 | 3.05 | 2.70 |
| 4.75 | 1.10 | 1.17 | 1.31 | 1.42 | 1.49 | 0.88 | 0.21 | 0.07 | 0.13 | 1.77 | 2.61 | 2.75 | 3.37 | 2.89 | 2.42 |
| 4.85 | 1.06 | 1.08 | 1.46 | 1.54 | 1.57 | 0.72 | 0.14 | 0.05 | 0.08 | 1.52 | 2.22 | 2.49 | 2.73 | 2.45 | 2.26 |
| 4.95 | 1.04 | 0.99 | 1.46 | 1.55 | 1.65 | 0.65 | 0.10 | 0.03 | 0.05 | 2.07 | 2.11 | 1.97 | 2.51 | 2.00 | 1.50 |
| 5.05 | 1.05 | 0.94 | 1.47 | 1.52 | 1.48 | 0.63 | 0.08 | 0.05 | 0.06 | 1.01 | 1.50 | 1.90 | 1.66 | 1.65 | 1.11 |
| 5.15 | 1.05 | 0.93 | 1.28 | 1.45 | 1.32 | 0.65 | 0.09 | 0.05 | 0.06 | 0.86 | 1.16 | 1.63 | 1.26 | 1.34 | 1.06 |
| 5.25 | 1.08 | 0.94 | 1.17 | 1.28 | 1.15 | 0.85 | 0.14 | 0.07 | 0.08 | 0.39 | 1.24 | 1.47 | 0.99 | 0.97 | 0.81 |
| 5.35 | 1.11 | 0.94 | 1.04 | 1.08 | 1.04 | 1.11 | 0.20 | 0.11 | 0.15 | 0.49 | 0.80 | 1.50 | 0.83 | 0.81 | 0.70 |
| 5.45 | 1.11 | 0.96 | 0.95 | 0.89 | 0.88 | 1.55 | 0.24 | 0.17 | 0.25 | 0.29 | 0.85 | 1.33 | 0.76 | 0.70 | 0.69 |
| 5.55 | 1.08 | 0.99 | 0.84 | 0.83 | 0.75 | 1.96 | 0.34 | 0.22 | 0.31 | 0.14 | 0.77 | 1.15 | 0.61 | 0.62 | 0.51 |
| 5.65 | 1.03 | 1.02 | 0.79 | 0.72 | 0.67 | 2.30 | 0.41 | 0.34 | 0.40 | 0.27 | 0.59 | 1.03 | 0.50 | 0.60 | 0.52 |
| 5.75 | 0.99 | 1.07 | 0.72 | 0.68 | 0.61 | 2.39 | 0.52 | 0.42 | 0.45 | 0.03 | 0.56 | 0.91 | 0.53 | 0.58 | 0.44 |
| 5.85 | 0.93 | 1.15 | 0.68 | 0.70 | 0.66 | 2.43 | 0.58 | 0.51 | 0.58 | 0 | 0.44 | 0.84 | 0.51 | 0.46 | 0.35 |
| 5.95 | 0.83 | 1.18 | 0.67 | 0.68 | 0.62 | 2.08 | 0.59 | 0.62 | 0.62 | 0.06 | 0.43 | 0.53 | 0.30 | 0.36 | 0.37 |

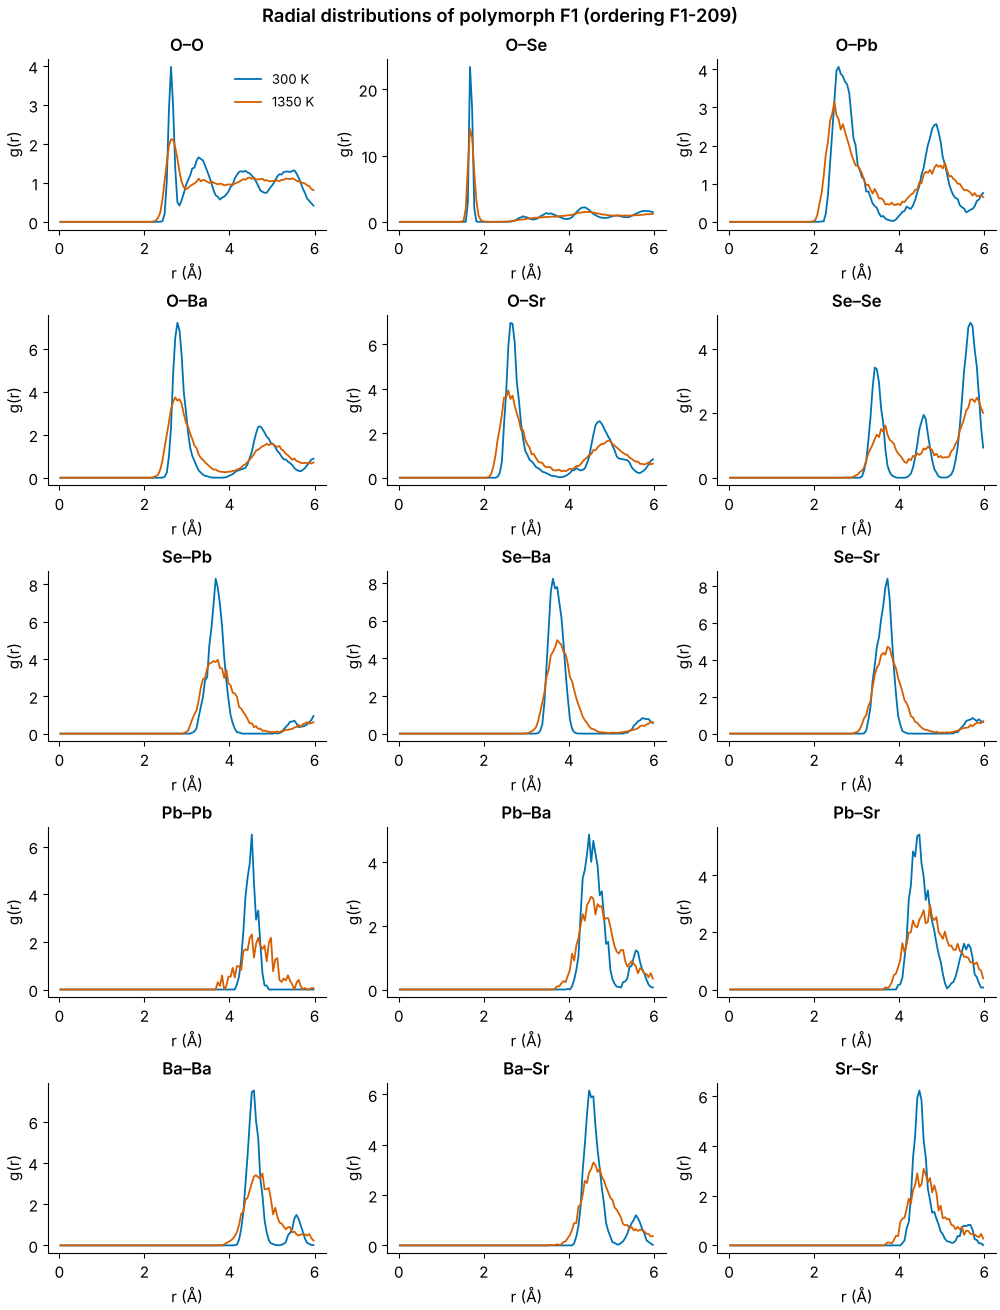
The radial distribution of each pair of elements in polymorph F1 (ordering F1-209), at 300 and 1350 K.

The number of neighbours is the integral of 4πr²ρ g(r) out to the minimum after the first peak, on the finer steps. A peak under 0.8 doesn't count, and a pair is left out unless g(r), smoothed, then falls to under 1 and under 0.6 of the peak within the range gathered.

| T (K) | Pair | Peak (Å) | Height | Minimum (Å) | Of the second round the first | Of the first round the second |
| --- | --- | --- | --- | --- | --- | --- |
| 300 | O–O | 2.62 | 4.0 | 2.90 | 2.23 | 2.23 |
| 550 | O–O | 2.62 | 3.0 | 2.90 | 2.27 | 2.27 |
| 825 | O–O | 2.68 | 2.5 | 2.95 | 2.43 | 2.43 |
| 1100 | O–O | 2.62 | 2.3 | 3.00 | 2.59 | 2.59 |
| 1350 | O–O | 2.62 | 2.1 | 3.05 | 2.77 | 2.77 |
| 300 | O–Se | 1.68 | 23.4 | 2.00 | 1.00 | 3.00 |
| 550 | O–Se | 1.68 | 18.9 | 2.10 | 1.00 | 3.00 |
| 825 | O–Se | 1.68 | 15.8 | 2.20 | 1.00 | 3.00 |
| 1100 | O–Se | 1.68 | 14.8 | 2.20 | 1.00 | 3.00 |
| 1350 | O–Se | 1.68 | 14.0 | 2.20 | 1.00 | 3.00 |
| 300 | O–Pb | 2.58 | 4.1 | 3.85 | 0.50 | 9.00 |
| 550 | O–Pb | 2.62 | 3.9 | 3.85 | 0.50 | 8.98 |
| 825 | O–Pb | 2.62 | 3.5 | 3.85 | 0.49 | 8.87 |
| 1100 | O–Pb | 2.68 | 3.0 | 4.00 | 0.50 | 9.07 |
| 1350 | O–Pb | 2.48 | 3.2 | 3.95 | 0.48 | 8.69 |
| 300 | O–Ba | 2.78 | 7.2 | 3.75 | 1.50 | 9.00 |
| 550 | O–Ba | 2.78 | 5.5 | 3.80 | 1.50 | 9.00 |
| 825 | O–Ba | 2.78 | 4.6 | 3.85 | 1.50 | 9.00 |
| 1100 | O–Ba | 2.73 | 4.2 | 3.90 | 1.50 | 9.00 |
| 1350 | O–Ba | 2.73 | 3.7 | 3.90 | 1.49 | 8.94 |
| 300 | O–Sr | 2.62 | 7.0 | 3.80 | 1.00 | 9.00 |
| 550 | O–Sr | 2.62 | 5.6 | 3.85 | 1.00 | 9.01 |
| 825 | O–Sr | 2.58 | 4.8 | 3.80 | 0.99 | 8.88 |
| 1100 | O–Sr | 2.58 | 4.1 | 3.85 | 0.98 | 8.85 |
| 1350 | O–Sr | 2.58 | 3.9 | 3.90 | 0.97 | 8.74 |
| 300 | Se–Se | 3.43 | 3.4 | 4.05 | 2.00 | 2.00 |
| 550 | Se–Se | 3.43 | 2.7 | 4.10 | 2.00 | 2.00 |
| 825 | Se–Se | 3.58 | 2.1 | 4.10 | 1.99 | 1.99 |
| 1100 | Se–Se | 3.58 | 1.9 | 4.15 | 2.00 | 2.00 |
| 1350 | Se–Se | 3.68 | 1.6 | 4.20 | 1.95 | 1.95 |
| 300 | Se–Pb | 3.68 | 8.3 | 4.45 | 1.17 | 7.00 |
| 550 | Se–Pb | 3.73 | 6.4 | 4.80 | 1.17 | 7.00 |
| 825 | Se–Pb | 3.73 | 5.4 | 4.95 | 1.17 | 7.00 |
| 1100 | Se–Pb | 3.68 | 4.7 | 4.95 | 1.17 | 7.01 |
| 1350 | Se–Pb | 3.73 | 4.0 | 5.10 | 1.17 | 7.04 |
| 300 | Se–Ba | 3.62 | 8.2 | 4.50 | 3.50 | 7.00 |
| 550 | Se–Ba | 3.68 | 7.2 | 4.65 | 3.50 | 7.00 |
| 825 | Se–Ba | 3.73 | 6.3 | 4.80 | 3.50 | 7.00 |
| 1100 | Se–Ba | 3.73 | 5.7 | 4.95 | 3.50 | 7.00 |
| 1350 | Se–Ba | 3.73 | 5.0 | 5.00 | 3.50 | 7.00 |
| 300 | Se–Sr | 3.73 | 8.4 | 4.45 | 2.33 | 7.00 |
| 550 | Se–Sr | 3.68 | 7.0 | 4.65 | 2.33 | 7.00 |
| 825 | Se–Sr | 3.68 | 6.1 | 4.80 | 2.33 | 7.00 |
| 1100 | Se–Sr | 3.73 | 5.5 | 4.90 | 2.33 | 7.00 |
| 1350 | Se–Sr | 3.73 | 4.7 | 5.05 | 2.33 | 7.00 |
| 300 | Pb–Pb | 4.53 | 6.5 | 5.05 | 1.00 | 1.00 |
| 550 | Pb–Pb | 4.58 | 4.4 | 5.20 | 1.00 | 1.00 |
| 825 | Pb–Pb | 4.48 | 3.6 | 5.50 | 1.00 | 1.00 |
| 1100 | Pb–Pb | 4.62 | 3.1 | 5.80 | 1.00 | 1.00 |
| 1350 | Pb–Pb | 4.53 | 2.3 | 5.85 | 0.99 | 0.99 |
| 300 | Pb–Ba | 4.48 | 4.9 | 5.20 | 4.00 | 1.33 |
| 550 | Pb–Ba | 4.48 | 4.3 | 5.25 | 4.03 | 1.34 |
| 300 | Pb–Sr | 4.48 | 5.4 | 5.20 | 3.00 | 1.50 |
| 550 | Pb–Sr | 4.42 | 4.6 | 5.25 | 3.02 | 1.51 |
| 300 | Ba–Ba | 4.58 | 7.5 | 5.15 | 4.00 | 4.00 |
| 550 | Ba–Ba | 4.62 | 5.6 | 5.20 | 4.00 | 4.00 |
| 825 | Ba–Ba | 4.67 | 4.6 | 5.30 | 4.05 | 4.05 |
| 1100 | Ba–Ba | 4.62 | 4.3 | 5.35 | 4.07 | 4.07 |
| 300 | Ba–Sr | 4.48 | 6.2 | 5.15 | 2.67 | 4.00 |
| 550 | Ba–Sr | 4.53 | 5.1 | 5.20 | 2.67 | 4.01 |
| 300 | Sr–Sr | 4.48 | 6.2 | 5.25 | 2.50 | 2.50 |
| 550 | Sr–Sr | 4.42 | 5.1 | 5.30 | 2.52 | 2.52 |

#### Vibrational spectra

Each element's spectrum is the power of the Fourier transform of its velocities, in overlapping windows of 4 ps, with the frequencies corrected for the time step. For comparison the 1440 harmonic modes of the same box were found at 0 K by finite displacements, up to 25.1 THz, and none is imaginary beyond 0.3i THz. The difference between the two is from expansion and anharmonic motion.

The spectrum of O in 1/THz, smoothed by a Gaussian of σ = 0.30 THz, up to 28.8 THz and without the empty rows:

| THz | Harmonic | 300 K | 550 K | 825 K | 1100 K | 1350 K |
| --- | --- | --- | --- | --- | --- | --- |
| 0.25 | 0.001 | 0.001 | 0.001 | 0.001 | 0.002 | 0.004 |
| 0.75 | 0.003 | 0.004 | 0.005 | 0.008 | 0.009 | 0.016 |
| 1.25 | 0.012 | 0.015 | 0.016 | 0.020 | 0.022 | 0.033 |
| 1.75 | 0.024 | 0.028 | 0.030 | 0.034 | 0.039 | 0.051 |
| 2.25 | 0.037 | 0.040 | 0.044 | 0.048 | 0.055 | 0.066 |
| 2.75 | 0.046 | 0.050 | 0.054 | 0.059 | 0.070 | 0.079 |
| 3.25 | 0.051 | 0.056 | 0.062 | 0.069 | 0.082 | 0.088 |
| 3.75 | 0.055 | 0.066 | 0.073 | 0.082 | 0.090 | 0.089 |
| 4.25 | 0.067 | 0.078 | 0.084 | 0.090 | 0.093 | 0.087 |
| 4.75 | 0.080 | 0.090 | 0.096 | 0.095 | 0.091 | 0.079 |
| 5.25 | 0.097 | 0.104 | 0.107 | 0.095 | 0.083 | 0.067 |
| 5.75 | 0.117 | 0.116 | 0.101 | 0.081 | 0.067 | 0.053 |
| 6.25 | 0.127 | 0.101 | 0.079 | 0.058 | 0.049 | 0.040 |
| 6.75 | 0.097 | 0.063 | 0.048 | 0.036 | 0.033 | 0.030 |
| 7.25 | 0.043 | 0.026 | 0.025 | 0.023 | 0.024 | 0.023 |
| 7.75 | 0.004 | 0.011 | 0.015 | 0.016 | 0.018 | 0.019 |
| 8.25 | 0.000 | 0.007 | 0.010 | 0.014 | 0.016 | 0.017 |
| 8.75 | 0.000 | 0.005 | 0.009 | 0.012 | 0.015 | 0.017 |
| 9.25 | 0.000 | 0.005 | 0.009 | 0.013 | 0.016 | 0.019 |
| 9.75 | 0.000 | 0.007 | 0.012 | 0.017 | 0.021 | 0.025 |
| 10.25 | 0.004 | 0.017 | 0.023 | 0.029 | 0.034 | 0.042 |
| 10.75 | 0.043 | 0.054 | 0.055 | 0.059 | 0.061 | 0.068 |
| 11.25 | 0.104 | 0.101 | 0.097 | 0.094 | 0.090 | 0.086 |
| 11.75 | 0.133 | 0.114 | 0.109 | 0.097 | 0.088 | 0.077 |
| 12.25 | 0.087 | 0.079 | 0.072 | 0.065 | 0.060 | 0.060 |
| 12.75 | 0.031 | 0.037 | 0.040 | 0.050 | 0.055 | 0.060 |
| 13.25 | 0.026 | 0.047 | 0.060 | 0.068 | 0.064 | 0.057 |
| 13.75 | 0.080 | 0.068 | 0.061 | 0.051 | 0.042 | 0.035 |
| 14.25 | 0.054 | 0.035 | 0.027 | 0.021 | 0.019 | 0.018 |
| 14.75 | 0.016 | 0.010 | 0.009 | 0.009 | 0.010 | 0.011 |
| 15.25 | 0.001 | 0.003 | 0.004 | 0.006 | 0.007 | 0.009 |
| 15.75 | 0.000 | 0.002 | 0.003 | 0.005 | 0.006 | 0.007 |
| 16.25 | 0.000 | 0.002 | 0.003 | 0.005 | 0.006 | 0.007 |
| 16.75 | 0.000 | 0.002 | 0.003 | 0.005 | 0.006 | 0.006 |
| 17.25 | 0.000 | 0.002 | 0.003 | 0.004 | 0.006 | 0.007 |
| 17.75 | 0.000 | 0.002 | 0.003 | 0.004 | 0.006 | 0.007 |
| 18.25 | 0.000 | 0.002 | 0.003 | 0.005 | 0.006 | 0.008 |
| 18.75 | 0.000 | 0.002 | 0.003 | 0.005 | 0.007 | 0.010 |
| 19.25 | 0.000 | 0.002 | 0.004 | 0.006 | 0.009 | 0.012 |
| 19.75 | 0.000 | 0.002 | 0.005 | 0.009 | 0.013 | 0.017 |
| 20.25 | 0.000 | 0.003 | 0.007 | 0.013 | 0.018 | 0.023 |
| 20.75 | 0.001 | 0.008 | 0.014 | 0.022 | 0.029 | 0.033 |
| 21.25 | 0.012 | 0.021 | 0.028 | 0.040 | 0.044 | 0.044 |
| 21.75 | 0.030 | 0.045 | 0.055 | 0.059 | 0.059 | 0.053 |
| 22.25 | 0.073 | 0.079 | 0.077 | 0.069 | 0.064 | 0.055 |
| 22.75 | 0.093 | 0.081 | 0.071 | 0.063 | 0.058 | 0.053 |
| 23.25 | 0.075 | 0.064 | 0.059 | 0.059 | 0.059 | 0.056 |
| 23.75 | 0.060 | 0.061 | 0.067 | 0.073 | 0.065 | 0.058 |
| 24.25 | 0.079 | 0.093 | 0.082 | 0.068 | 0.050 | 0.045 |
| 24.75 | 0.107 | 0.067 | 0.044 | 0.031 | 0.025 | 0.025 |
| 25.25 | 0.027 | 0.014 | 0.012 | 0.011 | 0.011 | 0.013 |
| 25.75 | 0.001 | 0.003 | 0.004 | 0.005 | 0.006 | 0.008 |
| 26.25 | 0.000 | 0.001 | 0.002 | 0.003 | 0.004 | 0.005 |
| 26.75 | 0.000 | 0.001 | 0.002 | 0.002 | 0.003 | 0.003 |
| 27.25 | 0.000 | 0.001 | 0.001 | 0.002 | 0.002 | 0.002 |
| 27.75 | 0.000 | 0.000 | 0.001 | 0.001 | 0.001 | 0.002 |
| 28.25 | 0.000 | 0.000 | 0.001 | 0.001 | 0.001 | 0.001 |
| 28.75 | 0.000 | 0.000 | 0.001 | 0.001 | 0.001 | 0.001 |

The spectrum of Se in 1/THz, smoothed by a Gaussian of σ = 0.30 THz, up to 28.8 THz and without the empty rows:

| THz | Harmonic | 300 K | 550 K | 825 K | 1100 K | 1350 K |
| --- | --- | --- | --- | --- | --- | --- |
| 0.25 | 0.004 | 0.001 | 0.002 | 0.004 | 0.004 | 0.008 |
| 0.75 | 0.011 | 0.014 | 0.016 | 0.025 | 0.026 | 0.041 |
| 1.25 | 0.041 | 0.047 | 0.053 | 0.065 | 0.068 | 0.094 |
| 1.75 | 0.080 | 0.095 | 0.102 | 0.115 | 0.125 | 0.151 |
| 2.25 | 0.142 | 0.154 | 0.162 | 0.169 | 0.182 | 0.189 |
| 2.75 | 0.200 | 0.203 | 0.207 | 0.204 | 0.218 | 0.207 |
| 3.25 | 0.218 | 0.214 | 0.221 | 0.218 | 0.229 | 0.209 |
| 3.75 | 0.217 | 0.233 | 0.233 | 0.220 | 0.205 | 0.173 |
| 4.25 | 0.229 | 0.209 | 0.190 | 0.157 | 0.140 | 0.116 |
| 4.75 | 0.140 | 0.120 | 0.107 | 0.089 | 0.080 | 0.074 |
| 5.25 | 0.066 | 0.061 | 0.055 | 0.051 | 0.047 | 0.046 |
| 5.75 | 0.033 | 0.033 | 0.031 | 0.030 | 0.030 | 0.030 |
| 6.25 | 0.022 | 0.020 | 0.020 | 0.019 | 0.020 | 0.021 |
| 6.75 | 0.014 | 0.011 | 0.012 | 0.013 | 0.014 | 0.015 |
| 7.25 | 0.005 | 0.006 | 0.008 | 0.009 | 0.010 | 0.012 |
| 7.75 | 0.000 | 0.004 | 0.006 | 0.007 | 0.008 | 0.010 |
| 8.25 | 0.000 | 0.003 | 0.004 | 0.006 | 0.007 | 0.009 |
| 8.75 | 0.000 | 0.002 | 0.004 | 0.006 | 0.007 | 0.008 |
| 9.25 | 0.000 | 0.002 | 0.004 | 0.006 | 0.007 | 0.009 |
| 9.75 | 0.000 | 0.003 | 0.005 | 0.007 | 0.009 | 0.011 |
| 10.25 | 0.001 | 0.006 | 0.008 | 0.011 | 0.012 | 0.015 |
| 10.75 | 0.014 | 0.018 | 0.018 | 0.019 | 0.020 | 0.023 |
| 11.25 | 0.032 | 0.031 | 0.029 | 0.029 | 0.027 | 0.027 |
| 11.75 | 0.039 | 0.032 | 0.031 | 0.029 | 0.026 | 0.026 |
| 12.25 | 0.023 | 0.021 | 0.020 | 0.021 | 0.022 | 0.027 |
| 12.75 | 0.008 | 0.013 | 0.019 | 0.030 | 0.034 | 0.039 |
| 13.25 | 0.021 | 0.036 | 0.045 | 0.051 | 0.045 | 0.039 |
| 13.75 | 0.064 | 0.052 | 0.045 | 0.036 | 0.028 | 0.022 |
| 14.25 | 0.038 | 0.024 | 0.018 | 0.013 | 0.011 | 0.010 |
| 14.75 | 0.010 | 0.006 | 0.005 | 0.005 | 0.005 | 0.006 |
| 15.25 | 0.001 | 0.002 | 0.002 | 0.003 | 0.004 | 0.005 |
| 15.75 | 0.000 | 0.001 | 0.002 | 0.003 | 0.003 | 0.004 |
| 16.25 | 0.000 | 0.001 | 0.002 | 0.003 | 0.003 | 0.004 |
| 16.75 | 0.000 | 0.001 | 0.002 | 0.003 | 0.003 | 0.004 |
| 17.25 | 0.000 | 0.001 | 0.002 | 0.003 | 0.003 | 0.004 |
| 17.75 | 0.000 | 0.001 | 0.002 | 0.003 | 0.003 | 0.004 |
| 18.25 | 0.000 | 0.001 | 0.002 | 0.003 | 0.004 | 0.005 |
| 18.75 | 0.000 | 0.001 | 0.002 | 0.004 | 0.005 | 0.006 |
| 19.25 | 0.000 | 0.001 | 0.003 | 0.004 | 0.006 | 0.008 |
| 19.75 | 0.000 | 0.002 | 0.003 | 0.006 | 0.008 | 0.011 |
| 20.25 | 0.000 | 0.002 | 0.005 | 0.009 | 0.012 | 0.016 |
| 20.75 | 0.001 | 0.006 | 0.009 | 0.016 | 0.019 | 0.022 |
| 21.25 | 0.009 | 0.015 | 0.019 | 0.028 | 0.030 | 0.030 |
| 21.75 | 0.021 | 0.032 | 0.038 | 0.041 | 0.039 | 0.035 |
| 22.25 | 0.051 | 0.055 | 0.052 | 0.046 | 0.041 | 0.035 |
| 22.75 | 0.064 | 0.055 | 0.046 | 0.040 | 0.034 | 0.031 |
| 23.25 | 0.050 | 0.040 | 0.035 | 0.033 | 0.030 | 0.029 |
| 23.75 | 0.036 | 0.032 | 0.032 | 0.034 | 0.030 | 0.027 |
| 24.25 | 0.036 | 0.040 | 0.035 | 0.029 | 0.022 | 0.020 |
| 24.75 | 0.044 | 0.028 | 0.018 | 0.014 | 0.011 | 0.011 |
| 25.25 | 0.011 | 0.006 | 0.005 | 0.005 | 0.005 | 0.006 |
| 25.75 | 0.000 | 0.001 | 0.002 | 0.002 | 0.003 | 0.003 |
| 26.25 | 0.000 | 0.001 | 0.001 | 0.001 | 0.002 | 0.002 |
| 26.75 | 0.000 | 0.000 | 0.001 | 0.001 | 0.001 | 0.001 |
| 27.25 | 0.000 | 0.000 | 0.000 | 0.001 | 0.001 | 0.001 |
| 27.75 | 0.000 | 0.000 | 0.000 | 0.000 | 0.001 | 0.001 |
| 28.25 | 0.000 | 0.000 | 0.000 | 0.000 | 0.000 | 0.001 |

The spectrum of Pb in 1/THz, smoothed by a Gaussian of σ = 0.30 THz, up to 28.8 THz and without the empty rows:

| THz | Harmonic | 300 K | 550 K | 825 K | 1100 K | 1350 K |
| --- | --- | --- | --- | --- | --- | --- |
| 0.25 | 0.014 | 0.016 | 0.022 | 0.031 | 0.036 | 0.065 |
| 0.75 | 0.159 | 0.189 | 0.228 | 0.267 | 0.271 | 0.336 |
| 1.25 | 0.603 | 0.605 | 0.618 | 0.646 | 0.616 | 0.584 |
| 1.75 | 0.599 | 0.603 | 0.540 | 0.508 | 0.485 | 0.418 |
| 2.25 | 0.281 | 0.255 | 0.242 | 0.212 | 0.228 | 0.205 |
| 2.75 | 0.130 | 0.114 | 0.117 | 0.104 | 0.114 | 0.113 |
| 3.25 | 0.068 | 0.064 | 0.066 | 0.059 | 0.066 | 0.072 |
| 3.75 | 0.036 | 0.042 | 0.044 | 0.046 | 0.049 | 0.053 |
| 4.25 | 0.029 | 0.033 | 0.035 | 0.038 | 0.038 | 0.040 |
| 4.75 | 0.027 | 0.027 | 0.027 | 0.026 | 0.026 | 0.029 |
| 5.25 | 0.018 | 0.016 | 0.017 | 0.017 | 0.018 | 0.021 |
| 5.75 | 0.006 | 0.008 | 0.010 | 0.012 | 0.012 | 0.014 |
| 6.25 | 0.005 | 0.006 | 0.008 | 0.008 | 0.008 | 0.010 |
| 6.75 | 0.006 | 0.005 | 0.005 | 0.005 | 0.006 | 0.007 |
| 7.25 | 0.004 | 0.003 | 0.003 | 0.003 | 0.004 | 0.005 |
| 7.75 | 0.000 | 0.001 | 0.002 | 0.002 | 0.003 | 0.004 |
| 8.25 | 0.000 | 0.001 | 0.001 | 0.002 | 0.002 | 0.003 |
| 8.75 | 0.000 | 0.001 | 0.001 | 0.001 | 0.002 | 0.002 |
| 9.25 | 0.000 | 0.000 | 0.001 | 0.001 | 0.001 | 0.002 |
| 9.75 | 0.000 | 0.000 | 0.001 | 0.001 | 0.001 | 0.002 |
| 10.25 | 0.000 | 0.000 | 0.001 | 0.001 | 0.001 | 0.001 |
| 10.75 | 0.001 | 0.001 | 0.001 | 0.001 | 0.001 | 0.001 |
| 11.25 | 0.001 | 0.001 | 0.001 | 0.001 | 0.001 | 0.001 |
| 11.75 | 0.001 | 0.001 | 0.001 | 0.001 | 0.001 | 0.001 |
| 12.25 | 0.001 | 0.001 | 0.001 | 0.001 | 0.001 | 0.001 |
| 12.75 | 0.000 | 0.000 | 0.000 | 0.001 | 0.001 | 0.001 |
| 13.25 | 0.000 | 0.001 | 0.001 | 0.001 | 0.001 | 0.001 |
| 13.75 | 0.001 | 0.001 | 0.001 | 0.001 | 0.001 | 0.001 |
| 14.25 | 0.001 | 0.001 | 0.001 | 0.000 | 0.000 | 0.001 |

The spectrum of Ba in 1/THz, smoothed by a Gaussian of σ = 0.30 THz, up to 28.8 THz and without the empty rows:

| THz | Harmonic | 300 K | 550 K | 825 K | 1100 K | 1350 K |
| --- | --- | --- | --- | --- | --- | --- |
| 0.25 | 0.006 | 0.003 | 0.003 | 0.007 | 0.007 | 0.015 |
| 0.75 | 0.020 | 0.026 | 0.031 | 0.050 | 0.049 | 0.078 |
| 1.25 | 0.082 | 0.105 | 0.116 | 0.147 | 0.149 | 0.210 |
| 1.75 | 0.194 | 0.245 | 0.258 | 0.300 | 0.311 | 0.359 |
| 2.25 | 0.360 | 0.373 | 0.385 | 0.394 | 0.406 | 0.382 |
| 2.75 | 0.380 | 0.362 | 0.369 | 0.333 | 0.340 | 0.291 |
| 3.25 | 0.293 | 0.277 | 0.277 | 0.253 | 0.246 | 0.217 |
| 3.75 | 0.234 | 0.225 | 0.214 | 0.195 | 0.180 | 0.155 |
| 4.25 | 0.187 | 0.164 | 0.146 | 0.124 | 0.117 | 0.100 |
| 4.75 | 0.111 | 0.090 | 0.078 | 0.070 | 0.067 | 0.062 |
| 5.25 | 0.045 | 0.048 | 0.043 | 0.041 | 0.039 | 0.038 |
| 5.75 | 0.030 | 0.030 | 0.026 | 0.025 | 0.024 | 0.024 |
| 6.25 | 0.023 | 0.019 | 0.017 | 0.016 | 0.016 | 0.016 |
| 6.75 | 0.015 | 0.012 | 0.011 | 0.011 | 0.011 | 0.011 |
| 7.25 | 0.008 | 0.006 | 0.006 | 0.007 | 0.007 | 0.008 |
| 7.75 | 0.001 | 0.003 | 0.004 | 0.005 | 0.005 | 0.006 |
| 8.25 | 0.000 | 0.002 | 0.003 | 0.004 | 0.004 | 0.004 |
| 8.75 | 0.000 | 0.001 | 0.002 | 0.003 | 0.003 | 0.003 |
| 9.25 | 0.000 | 0.001 | 0.001 | 0.002 | 0.002 | 0.003 |
| 9.75 | 0.000 | 0.001 | 0.001 | 0.002 | 0.002 | 0.002 |
| 10.25 | 0.000 | 0.001 | 0.001 | 0.001 | 0.001 | 0.002 |
| 10.75 | 0.000 | 0.001 | 0.001 | 0.001 | 0.001 | 0.001 |
| 11.25 | 0.001 | 0.001 | 0.001 | 0.001 | 0.001 | 0.001 |
| 11.75 | 0.001 | 0.001 | 0.001 | 0.001 | 0.001 | 0.001 |
| 12.25 | 0.001 | 0.001 | 0.001 | 0.001 | 0.001 | 0.001 |
| 12.75 | 0.000 | 0.001 | 0.001 | 0.001 | 0.001 | 0.001 |
| 13.25 | 0.000 | 0.001 | 0.001 | 0.001 | 0.001 | 0.001 |
| 13.75 | 0.001 | 0.001 | 0.001 | 0.001 | 0.001 | 0.001 |
| 14.25 | 0.001 | 0.001 | 0.001 | 0.001 | 0.001 | 0.001 |

The spectrum of Sr in 1/THz, smoothed by a Gaussian of σ = 0.30 THz, up to 28.8 THz and without the empty rows:

| THz | Harmonic | 300 K | 550 K | 825 K | 1100 K | 1350 K |
| --- | --- | --- | --- | --- | --- | --- |
| 0.25 | 0.004 | 0.002 | 0.003 | 0.005 | 0.006 | 0.011 |
| 0.75 | 0.017 | 0.018 | 0.023 | 0.036 | 0.035 | 0.053 |
| 1.25 | 0.065 | 0.067 | 0.078 | 0.099 | 0.098 | 0.129 |
| 1.75 | 0.141 | 0.150 | 0.158 | 0.180 | 0.191 | 0.210 |
| 2.25 | 0.223 | 0.236 | 0.251 | 0.259 | 0.266 | 0.257 |
| 2.75 | 0.263 | 0.275 | 0.291 | 0.294 | 0.290 | 0.270 |
| 3.25 | 0.285 | 0.279 | 0.286 | 0.283 | 0.283 | 0.249 |
| 3.75 | 0.271 | 0.278 | 0.268 | 0.248 | 0.253 | 0.220 |
| 4.25 | 0.264 | 0.266 | 0.238 | 0.209 | 0.199 | 0.186 |
| 4.75 | 0.226 | 0.197 | 0.172 | 0.143 | 0.129 | 0.132 |
| 5.25 | 0.125 | 0.101 | 0.090 | 0.081 | 0.077 | 0.085 |
| 5.75 | 0.049 | 0.047 | 0.045 | 0.047 | 0.047 | 0.055 |
| 6.25 | 0.027 | 0.028 | 0.028 | 0.031 | 0.031 | 0.036 |
| 6.75 | 0.016 | 0.017 | 0.018 | 0.021 | 0.022 | 0.024 |
| 7.25 | 0.008 | 0.009 | 0.011 | 0.013 | 0.015 | 0.017 |
| 7.75 | 0.001 | 0.005 | 0.008 | 0.009 | 0.011 | 0.012 |
| 8.25 | 0.000 | 0.004 | 0.005 | 0.007 | 0.008 | 0.009 |
| 8.75 | 0.000 | 0.003 | 0.004 | 0.005 | 0.006 | 0.007 |
| 9.25 | 0.000 | 0.002 | 0.003 | 0.004 | 0.005 | 0.005 |
| 9.75 | 0.000 | 0.001 | 0.002 | 0.003 | 0.004 | 0.004 |
| 10.25 | 0.000 | 0.001 | 0.002 | 0.002 | 0.003 | 0.003 |
| 10.75 | 0.001 | 0.001 | 0.002 | 0.002 | 0.003 | 0.003 |
| 11.25 | 0.001 | 0.002 | 0.002 | 0.002 | 0.002 | 0.003 |
| 11.75 | 0.002 | 0.002 | 0.002 | 0.002 | 0.002 | 0.003 |
| 12.25 | 0.001 | 0.001 | 0.002 | 0.002 | 0.002 | 0.002 |
| 12.75 | 0.000 | 0.001 | 0.001 | 0.001 | 0.002 | 0.002 |
| 13.25 | 0.000 | 0.001 | 0.001 | 0.002 | 0.002 | 0.002 |
| 13.75 | 0.001 | 0.001 | 0.001 | 0.001 | 0.001 | 0.001 |
| 14.25 | 0.001 | 0.001 | 0.001 | 0.001 | 0.001 | 0.001 |
| 14.75 | 0.001 | 0.000 | 0.000 | 0.001 | 0.001 | 0.001 |
| 15.25 | 0.000 | 0.000 | 0.000 | 0.000 | 0.001 | 0.001 |
| 15.75 | 0.000 | 0.000 | 0.000 | 0.000 | 0.000 | 0.001 |
| 16.25 | 0.000 | 0.000 | 0.000 | 0.000 | 0.000 | 0.001 |

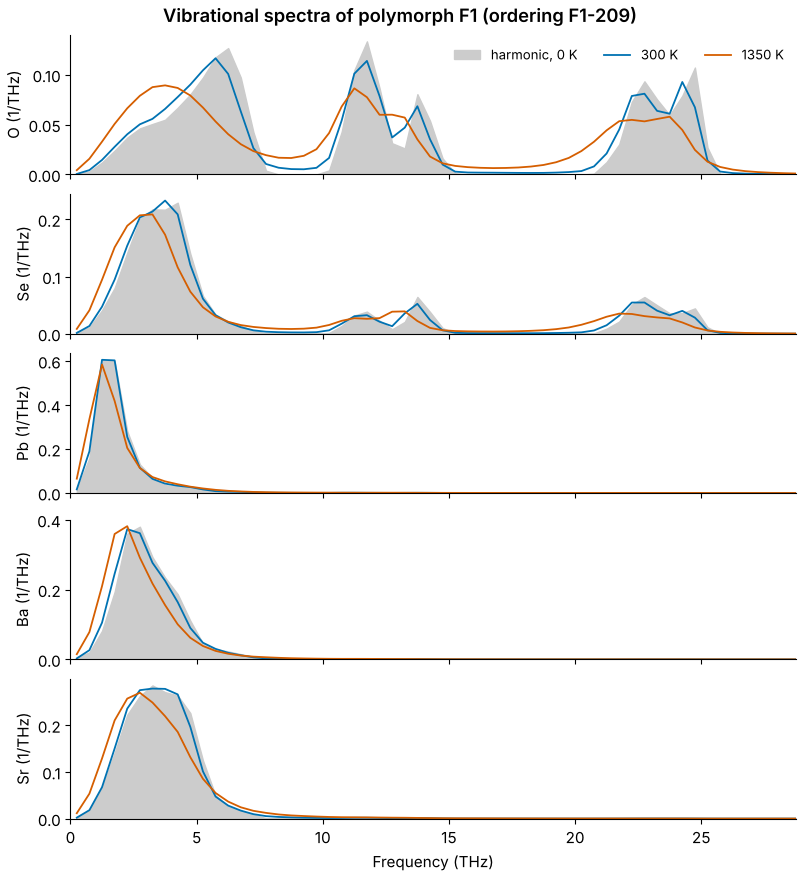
Each element's vibrational spectrum in polymorph F1 (ordering F1-209), from its velocities at 300 and 1350 K, over the harmonic spectrum of the same box at 0 K (grey). Each curve has an area of 1.

Each element's mean frequency is the first moment of its spectrum before smoothing, from 0.2 THz to a quarter above the highest harmonic mode. Broad tails count in it, so it can rise while the peaks fall. The table has it in THz, with the error from the scatter between parts of the run, and its change from the harmonic one.

| Element | Harmonic | 300 K | 550 K | 825 K | 1100 K | 1350 K |
| --- | --- | --- | --- | --- | --- | --- |
| O | 12.29 | 12.07 ± 0.12 (−1.7%) | 11.91 ± 0.04 (−3.0%) | 11.89 ± 0.04 (−3.2%) | 11.66 ± 0.11 (−5.1%) | 11.48 ± 0.07 (−6.5%) |
| Se | 7.90 | 7.76 ± 0.13 (−1.8%) | 7.63 ± 0.03 (−3.4%) | 7.68 ± 0.01 (−2.8%) | 7.48 ± 0.05 (−5.4%) | 7.39 ± 0.06 (−6.5%) |
| Pb | 1.93 | 1.93 ± 0.01 (−0.1%) | 1.93 ± 0.03 (+0.1%) | 1.89 ± 0.03 (−1.9%) | 1.93 ± 0.03 (+0.3%) | 1.93 ± 0.02 (−0.0%) |
| Ba | 3.14 | 3.06 ± 0.03 (−2.3%) | 3.01 ± 0.03 (−4.0%) | 2.92 ± 0.02 (−7.0%) | 2.90 ± 0.01 (−7.6%) | 2.77 ± 0.02 (−11.8%) |
| Sr | 3.57 | 3.57 ± 0.02 (+0.1%) | 3.53 ± 0.03 (−1.1%) | 3.47 ± 0.02 (−2.8%) | 3.47 ± 0.03 (−2.8%) | 3.45 ± 0.02 (−3.3%) |

### Over the orderings

Averaged over these orderings, with their spread and their mean error in quadrature, the volume at 300 K is 16.402 ± 0.020 Å³ per atom, the volume's expansion is 84 ± 7 × 10⁻⁶/K and the heat capacity is 3.28 ± 0.09 k per atom.

